# Simulated properties of SmMgScInF11, polymorph F1 (part 1 of 2)

The nominal charges in SmMgScInF11 are Sm +3, Mg +2, Sc +3, In +3 and F -1. A structure search gave the polymorphs and their orderings their names. “The learned potential” is the interatomic potential of that search. PET-MAD and PET-OMat are open learned potentials, and are named wherever they're used. Our DFT code, like VASP, is a plane-wave DFT code. These logs supplement a report on the compound, whose other calculations supply the inputs that aren't derived here.

F1-1, one ordering of polymorph F1, as relaxed in r²SCAN+rVV10 with no U, in fractional coordinates:
C2/c; a 26.459, b 6.689, c 8.979, α 90.0, β 103.4, γ 90.0
Sm 8f 0.392 0.740 0.916
Mg 4d 0.250 0.750 0.000
Mg 4e 0.000 0.218 0.750
Sc 8f 0.055 0.271 0.168
In 8f 0.309 0.805 0.445
F 8f 0.152 0.702 0.329
F 8f 0.028 0.270 0.382
F 8f 0.311 0.866 0.939
F 8f 0.114 0.416 0.083
F 8f 0.223 0.701 0.783
F 8f 0.238 0.936 0.491
F 8f 0.383 0.733 0.162
F 8f 0.043 0.575 0.184
F 8f 0.051 0.963 0.188
F 8f 0.352 0.450 0.907
F 8f 0.458 0.691 0.548
Sm has 8 F at 2.20–2.47 Å; Mg has 6 F at 1.90–2.13 Å; Sc has 7 F at 1.97–2.21 Å; In has 7 F at 2.03–2.23 Å.
By those neighbours, no two Sm share an anion; no two Mg share an anion; the Sc polyhedra share edges with one another and form isolated groups; the In polyhedra share edges with one another and form isolated groups. All the bonds between cations and anions together form a three-dimensional network.

A calculation below may use another cell or other axes, or relax the structure again.

## Magnetism of SmMgScInF11, polymorph F1

The report has this polymorph's magnetic study, which fixed its Hubbard U as follows.

Our DFT code, linear response in r²SCAN+U, polymorph F1, in a first state, with U in = Sm 4.0 eV, cell repeated 1×1×1
Crystal: 60 atoms, lattice volume = 772.976 Å³
The response gave no U.

Our DFT code, linear response in r²SCAN+U, polymorph F1, in the lowest state of that study, with U in = Sm 2.11 eV, cell repeated 1×1×1
Crystal: 60 atoms, lattice volume = 772.976 Å³
Sm (atom 56 and its equivalents): n₀ = 5.1012, χ₀ = -0.0411 eV⁻¹, χ = -0.0377 eV⁻¹, U = 2.215 eV
Sm (atom 57 and its equivalents): n₀ = 5.1012, χ₀ = -0.0411 eV⁻¹, χ = -0.0377 eV⁻¹, U = 2.215 eV
Sm (atom 58 and its equivalents): n₀ = 5.1012, χ₀ = -0.0411 eV⁻¹, χ = -0.0377 eV⁻¹, U = 2.215 eV
Sm (atom 59 and its equivalents): n₀ = 5.1012, χ₀ = -0.0411 eV⁻¹, χ = -0.0377 eV⁻¹, U = 2.215 eV

U by element, polymorph F1. The U used comes from the state before the last search, as the mean over that element's sites, and the last column is how far it moves when recalculated in that search's lowest state
element  U used (eV)  from              change (eV)
Sm       2.11         matched to HSE06  0.1
Sm's change is to a value by linear response, so it mixes two definitions of U

## Charges and bonding of SmMgScInF11 in polymorph F1

Values are for ordering F1-1 (C2/c) alone. It stands for 100% of this polymorph's weight at 300 K, which includes any orderings that have no DFT of their own.

Bader's analysis divides space at the surfaces across which the electron density has no gradient, so that each nucleus has a basin. The basins were found in the density of all electrons, rebuilt from the projector-augmented waves, with the weights of Yu and Trinkle in critic2. The smooth valence density was then added up in them, since a grid can't resolve the cusps at the nuclei.

The cell has 60 atoms, and these vectors in Å, which fix the axes x, y and z and all fractional coordinates: a₁ = (0.0000, 6.6886, 0.0000); a₂ = (-2.0485, 0.0000, 8.7417); a₃ = (13.2297, -3.3443, -0.0409). The 4f electrons of Sm are kept in the core, so their levels, moments and transitions are left out. The density is that of r²SCAN+rVV10 in VASP at 600 eV, on a 3×2×2 mesh of k-points, and is tabulated on a grid of 120×150×240 points.

```
       N       E                     dE             d eps       ncg     rms          rms(c)
DAV:   1    -0.631883392810E+03   -0.63188E+03   -0.97732E+00  8708   0.215E+01    0.367E+00
DAV:   2    -0.631724198575E+03    0.15919E+00   -0.11964E+00  8816   0.971E+00    0.188E+00
DAV:   3    -0.631714088767E+03    0.10110E-01   -0.25946E-01  9088   0.393E+00    0.148E+00
DAV:   4    -0.631716705401E+03   -0.26166E-02   -0.45350E-02  9064   0.221E+00    0.138E+00
DAV:   5    -0.631718675638E+03   -0.19702E-02   -0.12326E-02  8888   0.125E+00    0.381E-01
DAV:   6    -0.631715970715E+03    0.27049E-02   -0.10528E-02  9024   0.966E-01    0.105E-01
DAV:   7    -0.631716052403E+03   -0.81688E-04   -0.25163E-03  9024   0.458E-01    0.855E-02
DAV:   8    -0.631716044194E+03    0.82090E-05   -0.36402E-04  7952   0.189E-01    0.209E-02
DAV:   9    -0.631716031219E+03    0.12974E-04   -0.48073E-05  4152   0.993E-02
   1 F= -.63171603E+03 E0= -.63171603E+03  d E =-.189067E-36
```

This is critic2's table, with the atoms in order of atomic number. Volumes are in bohr³, each of 0.14818 Å³. The last column has the valence electrons in each basin, and the columns cp, ncp and mult, which label the sites, aren't used. Nor are Pop and Lap, the sums of the whole density and its Laplacian, which the cusps spoil.

```
* Integrated atomic properties
# Integrable properties 1 to 4
# Id   cp   ncp   Name  Z   mult     Volume            Pop             Lap          electrons
  1    1    1      F    9   --   1.06416735E+02  9.73441218E+00  1.34348250E-01  7.75450428E+00
  2    2    2      F    9   --   8.83105406E+01  9.76893950E+00  2.39491888E-02  7.79393674E+00
  3    3    3      F    9   --   9.00038172E+01  9.81710543E+00 -1.58079481E+00  7.79270342E+00
  4    4    1      F    9   --   1.06416735E+02  9.73441218E+00  1.34348250E-01  7.75450428E+00
  5    5    4      F    9   --   8.27092700E+01  9.74757029E+00  1.35981170E+00  7.77129320E+00
  6    6    3      F    9   --   8.99159912E+01  9.79692290E+00  3.32029900E+00  7.79212859E+00
  7    7    5      F    9   --   1.10521930E+02  9.79012305E+00 -5.30881397E-01  7.77852619E+00
  8    8    6      F    9   --   9.97814817E+01  9.78892032E+00 -1.12469409E+00  7.78542070E+00
  9    9    5      F    9   --   1.10714199E+02  9.76574797E+00 -6.03094536E-01  7.77888272E+00
  10   10   3      F    9   --   8.99159912E+01  9.79692290E+00  3.32029900E+00  7.79212859E+00
  11   11   4      F    9   --   8.27092700E+01  9.74757029E+00  1.35981170E+00  7.77129320E+00
  12   12   7      F    9   --   9.46324448E+01  9.81257398E+00 -1.03285262E+00  7.74345063E+00
  13   13   8      F    9   --   9.13191849E+01  9.80527253E+00 -5.45745927E-01  7.80702644E+00
  14   14   9      F    9   --   8.76095313E+01  9.80360842E+00 -3.61003660E-01  7.80531843E+00
  15   15   7      F    9   --   9.45168511E+01  9.81250151E+00 -1.00711205E+00  7.74345485E+00
  16   16   10     F    9   --   1.00696280E+02  9.83268451E+00 -1.54308399E-01  7.76513534E+00
  17   17   8      F    9   --   9.13191849E+01  9.80527253E+00 -5.45745927E-01  7.80702644E+00
  18   18   11     F    9   --   9.46604825E+01  9.84279254E+00 -2.05515289E-01  7.78468562E+00
  19   19   11     F    9   --   9.46856532E+01  9.84409922E+00 -1.06618218E-01  7.78483684E+00
  20   20   9      F    9   --   8.76095313E+01  9.80360842E+00 -3.61003660E-01  7.80531843E+00
  21   21   2      F    9   --   8.82600941E+01  9.79507261E+00  9.77801074E-02  7.79372547E+00
  22   22   4      F    9   --   8.27371412E+01  9.75728762E+00  2.34605879E+00  7.77123403E+00
  23   23   1      F    9   --   1.06368499E+02  9.76643337E+00  5.37739188E-02  7.75441224E+00
  24   24   2      F    9   --   8.82600941E+01  9.79507261E+00  9.77801079E-02  7.79372547E+00
  25   25   5      F    9   --   1.10714199E+02  9.76574797E+00 -6.03094536E-01  7.77888272E+00
  26   26   1      F    9   --   1.06368499E+02  9.76643337E+00  5.37739189E-02  7.75441224E+00
  27   27   10     F    9   --   1.01182466E+02  9.80888501E+00  3.95941254E-01  7.76766467E+00
  28   28   6      F    9   --   1.00220205E+02  9.79002710E+00 -1.26106544E+00  7.78704136E+00
  29   29   6      F    9   --   9.97814817E+01  9.78892032E+00 -1.12469409E+00  7.78542070E+00
  30   30   5      F    9   --   1.10521930E+02  9.79012305E+00 -5.30881397E-01  7.77852619E+00
  31   31   3      F    9   --   9.00038172E+01  9.81710543E+00 -1.58079481E+00  7.79270342E+00
  32   32   6      F    9   --   1.00220205E+02  9.79002710E+00 -1.26106544E+00  7.78704136E+00
  33   33   10     F    9   --   1.01182466E+02  9.80888501E+00  3.95941254E-01  7.76766467E+00
  34   34   7      F    9   --   9.45168511E+01  9.81250151E+00 -1.00711205E+00  7.74345485E+00
  35   35   9      F    9   --   8.77026279E+01  9.79789964E+00 -1.06278390E+00  7.80557735E+00
  36   36   8      F    9   --   9.12239991E+01  9.80116136E+00  1.57832159E-01  7.80658480E+00
  37   37   7      F    9   --   9.46324448E+01  9.81257398E+00 -1.03285262E+00  7.74345063E+00
  38   38   4      F    9   --   8.27371412E+01  9.75728762E+00  2.34605879E+00  7.77123403E+00
  39   39   9      F    9   --   8.77026279E+01  9.79789964E+00 -1.06278390E+00  7.80557735E+00
  40   40   11     F    9   --   9.46856532E+01  9.84409922E+00 -1.06618218E-01  7.78483684E+00
  41   41   11     F    9   --   9.46604825E+01  9.84279254E+00 -2.05515289E-01  7.78468562E+00
  42   42   8      F    9   --   9.12239991E+01  9.80116136E+00  1.57832159E-01  7.80658480E+00
  43   43   2      F    9   --   8.83105406E+01  9.76893950E+00  2.39491885E-02  7.79393674E+00
  44   44   10     F    9   --   1.00696280E+02  9.83268451E+00 -1.54308398E-01  7.76513534E+00
  45   45   12     Mg   12  --   3.29085631E+01  1.10404619E+01  3.37108100E+00  2.62147363E-01
  46   46   13     Mg   12  --   2.99504972E+01  1.01768172E+01  1.01293391E-01  2.84162438E-01
  47   47   12     Mg   12  --   3.32118986E+01  1.10422402E+01 -3.44148714E+00  2.63580552E-01
  48   48   13     Mg   12  --   2.99504972E+01  1.01768172E+01  1.01293391E-01  2.84162438E-01
  49   49   14     Sc   21  --   5.44001855E+01  1.83739362E+01  1.30334018E+00  8.73939477E+00
  50   50   14     Sc   21  --   5.44101579E+01  1.84286185E+01  1.09428910E+00  8.73942321E+00
  51   51   14     Sc   21  --   5.44101579E+01  1.84286185E+01  1.09428910E+00  8.73942321E+00
  52   52   14     Sc   21  --   5.44001855E+01  1.83739362E+01  1.30334018E+00  8.73939477E+00
  53   53   15     In   49  --   7.30120619E+01  4.51562176E+01 -2.19298239E-01  1.07652849E+01
  54   54   15     In   49  --   7.30120619E+01  4.51562176E+01 -2.19298240E-01  1.07652849E+01
  55   55   15     In   49  --   7.29654153E+01  4.51327696E+01  1.72027804E-01  1.07651644E+01
  56   56   15     In   49  --   7.29654153E+01  4.51327696E+01  1.72027804E-01  1.07651644E+01
  57   57   16     Sm   62  --   9.81452734E+01  5.79881220E+01  9.98904498E-01  8.63833893E+00
  58   58   16     Sm   62  --   9.80162793E+01  5.79862353E+01 -1.72867769E+00  8.63782426E+00
  59   59   16     Sm   62  --   9.80162793E+01  5.79862353E+01 -1.72867769E+00  8.63782426E+00
  60   60   16     Sm   62  --   9.81452734E+01  5.79881220E+01  9.98904498E-01  8.63833893E+00
------------------------------------------------------------------------------------------------
  Sum                            5.21629905E+03  9.59528217E+02 -2.51958454E-11  4.56000002E+02
```

critic2 took 16.8 s, reading the grids included, with 16 threads (AMD EPYC).

The basins hold 456.000 of the cell's 456 valence electrons, and fill 772.97 of its 772.98 Å³. An atom's charge is the valence count that the calculation gives it, less the electrons N in its basin. Its radius is that of a sphere of the basin's volume.

| Site | Atoms | Fractional position | Valence | N | Charge (e) | Volume (Å³) | Radius (Å) |
| --- | --- | --- | --- | --- | --- | --- | --- |
| Sm | 4 | 0.132 0.416 0.783 | 11 | 8.638 | +2.362 | 14.53 | 1.51 |
| Mg1 | 2 | 0.000 0.500 0.500 | 2 | 0.263 | +1.737 | 4.90 | 1.05 |
| Mg2 | 2 | 0.218 0.250 0.000 | 2 | 0.284 | +1.716 | 4.44 | 1.02 |
| Sc | 4 | 0.327 0.668 0.111 | 11 | 8.739 | +2.261 | 8.06 | 1.24 |
| In | 4 | 0.114 0.945 0.618 | 13 | 10.765 | +2.235 | 10.82 | 1.37 |
| F1 | 4 | 0.854 0.829 0.303 | 7 | 7.754 | -0.754 | 15.77 | 1.56 |
| F2 | 4 | 0.297 0.882 0.055 | 7 | 7.794 | -0.794 | 13.08 | 1.46 |
| F3 | 4 | 0.177 0.439 0.622 | 7 | 7.792 | -0.792 | 13.33 | 1.47 |
| F4 | 4 | 0.530 0.583 0.228 | 7 | 7.771 | -0.771 | 12.26 | 1.43 |
| F5 | 4 | 0.924 0.283 0.446 | 7 | 7.779 | -0.779 | 16.39 | 1.58 |
| F6 | 4 | 0.173 0.991 0.475 | 7 | 7.786 | -0.786 | 14.82 | 1.52 |
| F7 | 4 | 0.116 0.662 0.767 | 7 | 7.744 | -0.744 | 14.01 | 1.50 |
| F8 | 4 | 0.618 0.684 0.087 | 7 | 7.807 | -0.807 | 13.53 | 1.48 |
| F9 | 4 | 0.014 0.688 0.103 | 7 | 7.805 | -0.805 | 12.99 | 1.46 |
| F10 | 4 | 0.801 0.407 0.703 | 7 | 7.766 | -0.766 | 14.96 | 1.53 |
| F11 | 4 | 0.149 0.048 0.916 | 7 | 7.785 | -0.785 | 14.03 | 1.50 |

For an error bar the charges were found again in r²SCAN with lighter settings: 500 eV, a 2×1×1 mesh, a grid of 96×128×192 points and no rVV10.

```
* Integrated atomic properties
# Integrable properties 1 to 4
# Id   cp   ncp   Name  Z   mult     Volume            Pop             Lap          electrons
  1    1    1      F    9   --   1.06957778E+02  9.93161802E+00 -3.11278658E-01  7.75697637E+00
  2    2    2      F    9   --   8.83999374E+01  9.76247258E+00  1.13680607E-01  7.79573112E+00
  3    3    3      F    9   --   8.96952101E+01  9.78610073E+00  3.52714099E+00  7.79226180E+00
  4    4    1      F    9   --   1.06957778E+02  9.93161802E+00 -3.11278658E-01  7.75697637E+00
  5    5    4      F    9   --   8.24576923E+01  9.80200667E+00  4.18622443E+00  7.77199849E+00
  6    6    3      F    9   --   8.95347938E+01  9.75587676E+00  1.86380278E+00  7.79157144E+00
  7    7    5      F    9   --   1.10950607E+02  9.75233507E+00  2.43295403E-01  7.78000032E+00
  8    8    6      F    9   --   9.92144740E+01  9.76243869E+00 -9.93427157E+00  7.78445823E+00
  9    9    5      F    9   --   1.11212901E+02  9.77651278E+00  9.36962975E-01  7.78048099E+00
  10   10   3      F    9   --   8.95347938E+01  9.75587676E+00  1.86380278E+00  7.79157144E+00
  11   11   4      F    9   --   8.24576923E+01  9.80200667E+00  4.18622443E+00  7.77199849E+00
  12   12   7      F    9   --   9.50001219E+01  9.74169338E+00  1.90090129E+00  7.74562897E+00
  13   13   8      F    9   --   9.10305556E+01  9.74312307E+00  4.88703793E-01  7.80675379E+00
  14   14   9      F    9   --   8.73130538E+01  9.79010714E+00 -3.08058805E-01  7.80500418E+00
  15   15   7      F    9   --   9.48799678E+01  9.69085617E+00  1.27672068E+00  7.74564171E+00
  16   16   10     F    9   --   1.00132301E+02  1.01045692E+01  1.52638461E-01  7.76430508E+00
  17   17   8      F    9   --   9.10305556E+01  9.74312307E+00  4.88703794E-01  7.80675379E+00
  18   18   11     F    9   --   9.49577645E+01  9.83738945E+00 -3.60801624E-01  7.78608750E+00
  19   19   11     F    9   --   9.50001234E+01  9.83492468E+00  1.53549116E-02  7.78625427E+00
  20   20   9      F    9   --   8.73130538E+01  9.79010714E+00 -3.08058804E-01  7.80500418E+00
  21   21   2      F    9   --   8.83577119E+01  9.82327522E+00 -4.78165473E-01  7.79560338E+00
  22   22   4      F    9   --   8.24906425E+01  9.80284529E+00  3.48663593E-01  7.77189842E+00
  23   23   1      F    9   --   1.06894429E+02  9.92838443E+00 -1.42024979E-01  7.75680904E+00
  24   24   2      F    9   --   8.83577119E+01  9.82327522E+00 -4.78165473E-01  7.79560338E+00
  25   25   5      F    9   --   1.11212901E+02  9.77651278E+00  9.36962976E-01  7.78048099E+00
  26   26   1      F    9   --   1.06894429E+02  9.92838443E+00 -1.42024978E-01  7.75680904E+00
  27   27   10     F    9   --   1.00683243E+02  9.79793845E+00 -2.98135687E+00  7.76715524E+00
  28   28   6      F    9   --   9.96587507E+01  9.87476167E+00  6.11210779E-02  7.78603981E+00
  29   29   6      F    9   --   9.92144740E+01  9.76243869E+00 -9.93427157E+00  7.78445823E+00
  30   30   5      F    9   --   1.10950607E+02  9.75233507E+00  2.43295403E-01  7.78000032E+00
  31   31   3      F    9   --   8.96952101E+01  9.78610073E+00  3.52714099E+00  7.79226180E+00
  32   32   6      F    9   --   9.96587507E+01  9.87476167E+00  6.11210781E-02  7.78603981E+00
  33   33   10     F    9   --   1.00683243E+02  9.79793845E+00 -2.98135687E+00  7.76715524E+00
  34   34   7      F    9   --   9.48799678E+01  9.69085617E+00  1.27672068E+00  7.74564171E+00
  35   35   9      F    9   --   8.74222340E+01  9.78506938E+00  9.70461839E-01  7.80531517E+00
  36   36   8      F    9   --   9.09309005E+01  9.78659383E+00 -5.17195276E-01  7.80627068E+00
  37   37   7      F    9   --   9.50001219E+01  9.74169338E+00  1.90090129E+00  7.74562897E+00
  38   38   4      F    9   --   8.24906425E+01  9.80284529E+00  3.48663590E-01  7.77189842E+00
  39   39   9      F    9   --   8.74222340E+01  9.78506938E+00  9.70461839E-01  7.80531517E+00
  40   40   11     F    9   --   9.50001234E+01  9.83492468E+00  1.53549115E-02  7.78625427E+00
  41   41   11     F    9   --   9.49577645E+01  9.83738945E+00 -3.60801624E-01  7.78608750E+00
  42   42   8      F    9   --   9.09309005E+01  9.78659383E+00 -5.17195276E-01  7.80627068E+00
  43   43   2      F    9   --   8.83999374E+01  9.76247258E+00  1.13680606E-01  7.79573112E+00
  44   44   10     F    9   --   1.00132301E+02  1.01045692E+01  1.52638460E-01  7.76430508E+00
  45   45   12     Mg   12  --   3.31675336E+01  1.19512623E+01  4.83877710E-01  2.63723445E-01
  46   46   13     Mg   12  --   3.01682925E+01  1.12132020E+01 -1.48711238E+00  2.85467873E-01
  47   47   12     Mg   12  --   3.34650948E+01  1.19528893E+01  8.37264823E+00  2.64999098E-01
  48   48   13     Mg   12  --   3.01682925E+01  1.12132020E+01 -1.48711238E+00  2.85467873E-01
  49   49   14     Sc   21  --   5.44195158E+01  1.79727252E+01  3.25479114E-01  8.73588430E+00
  50   50   14     Sc   21  --   5.44159209E+01  1.81161962E+01  8.04545309E-01  8.73580649E+00
  51   51   14     Sc   21  --   5.44159209E+01  1.81161962E+01  8.04545309E-01  8.73580649E+00
  52   52   14     Sc   21  --   5.44195158E+01  1.79727252E+01  3.25479114E-01  8.73588430E+00
  53   53   15     In   49  --   7.31718381E+01  5.05007167E+01  5.24968732E+00  1.07629518E+01
  54   54   15     In   49  --   7.31718381E+01  5.05007167E+01  5.24968732E+00  1.07629518E+01
  55   55   15     In   49  --   7.31186761E+01  4.51612756E+01 -4.73689004E+00  1.07628242E+01
  56   56   15     In   49  --   7.31186761E+01  4.51612756E+01 -4.73689004E+00  1.07628242E+01
  57   57   16     Sm   62  --   9.82444080E+01  5.63799824E+01 -4.36075251E+00  8.63544718E+00
  58   58   16     Sm   62  --   9.81193683E+01  5.62248957E+01 -1.27573937E+00  8.63500509E+00
  59   59   16     Sm   62  --   9.81193683E+01  5.62248957E+01 -1.27573937E+00  8.63500509E+00
  60   60   16     Sm   62  --   9.82444080E+01  5.63799824E+01 -4.36075251E+00  8.63544718E+00
------------------------------------------------------------------------------------------------
  Sum                            5.21629905E+03  9.66783925E+02 -2.80309109E-12  4.55999989E+02
```

critic2 took 13.5 s, reading the grids included, with 16 threads (AMD EPYC).

Then they were found with those settings in the hybrid HSE06.

```
       N       E                     dE             d eps       ncg     rms          rms(c)
DAV:   1    -0.442810660803E+03   -0.44281E+03   -0.50059E+00  1904   0.138E+01    0.175E+00
DAV:   2    -0.442874370416E+03   -0.63710E-01   -0.52994E-01  2048   0.590E+00    0.136E+00
DAV:   3    -0.442868541973E+03    0.58284E-02   -0.77479E-02  1976   0.240E+00    0.107E+00
DAV:   4    -0.442864997739E+03    0.35442E-02   -0.19722E-02  1616   0.135E+00    0.795E-01
DAV:   5    -0.442863109396E+03    0.18883E-02   -0.42409E-03   944   0.843E-01    0.612E-01
DAV:   6    -0.442862180214E+03    0.92918E-03   -0.19681E-03   752   0.637E-01    0.450E-01
DAV:   7    -0.442861766459E+03    0.41376E-03   -0.14132E-03   704   0.575E-01    0.347E-01
DAV:   8    -0.442861619098E+03    0.14736E-03   -0.13278E-03   704   0.570E-01    0.253E-01
DAV:   9    -0.442861606941E+03    0.12158E-04   -0.12691E-03   704   0.541E-01    0.196E-01
DAV:  10    -0.442861659465E+03   -0.52524E-04   -0.11838E-03   688   0.530E-01    0.140E-01
DAV:  11    -0.442861737021E+03   -0.77557E-04   -0.10788E-03   664   0.510E-01    0.111E-01
DAV:  12    -0.442861821347E+03   -0.84326E-04   -0.97344E-04   656   0.480E-01    0.781E-02
DAV:  13    -0.442861901974E+03   -0.80627E-04   -0.86358E-04   656   0.460E-01    0.628E-02
DAV:  14    -0.442861975009E+03   -0.73034E-04   -0.75720E-04   632   0.427E-01
   1 F= -.44286198E+03 E0= -.44286198E+03  d E =-.356042E-42
```

```
* Integrated atomic properties
# Integrable properties 1 to 4
# Id   cp   ncp   Name  Z   mult     Volume            Pop             Lap          electrons
  1    1    1      F    9   --   1.07253124E+02  9.93796033E+00 -3.50059717E-01  7.76330579E+00
  2    2    2      F    9   --   8.86265029E+01  9.77457793E+00  8.69728297E-02  7.80771200E+00
  3    3    3      F    9   --   8.97384683E+01  9.78989550E+00  3.41227407E+00  7.79592674E+00
  4    4    1      F    9   --   1.07253189E+02  9.93796113E+00 -3.49921655E-01  7.76330944E+00
  5    5    4      F    9   --   8.26092429E+01  9.81158585E+00  4.11680331E+00  7.78133615E+00
  6    6    3      F    9   --   8.95404844E+01  9.75948758E+00  2.03265198E+00  7.79503041E+00
  7    7    5      F    9   --   1.11076517E+02  9.75580344E+00  1.29557805E-01  7.78363219E+00
  8    8    6      F    9   --   9.93716108E+01  9.76786045E+00 -9.62200764E+00  7.78994984E+00
  9    9    5      F    9   --   1.11345844E+02  9.77996948E+00  9.33727451E-01  7.78410000E+00
  10   10   3      F    9   --   8.95406318E+01  9.75948805E+00  2.03426939E+00  7.79503299E+00
  11   11   4      F    9   --   8.26091939E+01  9.81158477E+00  4.11625352E+00  7.78133713E+00
  12   12   7      F    9   --   9.53343728E+01  9.75546038E+00  1.76213757E+00  7.75906667E+00
  13   13   8      F    9   --   9.11691101E+01  9.75043131E+00  4.62814202E-01  7.81402096E+00
  14   14   9      F    9   --   8.73740480E+01  9.79647883E+00 -2.95355378E-01  7.81128037E+00
  15   15   7      F    9   --   9.52159003E+01  9.70464856E+00  1.04044960E+00  7.75908419E+00
  16   16   10     F    9   --   1.00360554E+02  1.01114165E+01  7.65810537E-02  7.77104407E+00
  17   17   8      F    9   --   9.11691854E+01  9.75043082E+00  4.62803028E-01  7.81402370E+00
  18   18   11     F    9   --   9.51209339E+01  9.84764423E+00 -3.16461628E-01  7.79639006E+00
  19   19   11     F    9   --   9.51732341E+01  9.84519060E+00  3.33348497E-02  7.79655384E+00
  20   20   9      F    9   --   8.73741643E+01  9.79647646E+00 -2.95322176E-01  7.81128164E+00
  21   21   2      F    9   --   8.85922276E+01  9.83538947E+00 -4.60237498E-01  7.80762335E+00
  22   22   4      F    9   --   8.26450322E+01  9.81237971E+00  3.41308547E-01  7.78117691E+00
  23   23   1      F    9   --   1.07160090E+02  9.93468886E+00 -1.20400832E-01  7.76308519E+00
  24   24   2      F    9   --   8.85922389E+01  9.83539073E+00 -4.60245275E-01  7.80762532E+00
  25   25   5      F    9   --   1.11345329E+02  9.77996223E+00  9.33914073E-01  7.78409324E+00
  26   26   1      F    9   --   1.07160203E+02  9.93468998E+00 -1.20486721E-01  7.76308321E+00
  27   27   10     F    9   --   1.00874164E+02  9.80471883E+00 -3.03289857E+00  7.77371547E+00
  28   28   6      F    9   --   9.98057713E+01  9.88003061E+00  1.64909199E-01  7.79140482E+00
  29   29   6      F    9   --   9.93716152E+01  9.76785782E+00 -9.62325786E+00  7.78994712E+00
  30   30   5      F    9   --   1.11077006E+02  9.75581086E+00  1.29323572E-01  7.78364087E+00
  31   31   3      F    9   --   8.97386351E+01  9.78989522E+00  3.41217022E+00  7.79592791E+00
  32   32   6      F    9   --   9.98057501E+01  9.88003216E+00  1.64803676E-01  7.79140596E+00
  33   33   10     F    9   --   1.00874375E+02  9.80472082E+00 -3.03397363E+00  7.77372183E+00
  34   34   7      F    9   --   9.52161692E+01  9.70465134E+00  1.04039675E+00  7.75908670E+00
  35   35   9      F    9   --   8.74923688E+01  9.79145219E+00  9.59662017E-01  7.81160031E+00
  36   36   8      F    9   --   9.10593271E+01  9.79385025E+00 -4.91886671E-01  7.81351336E+00
  37   37   7      F    9   --   9.53345279E+01  9.75546140E+00  1.76213178E+00  7.75906693E+00
  38   38   4      F    9   --   8.26450296E+01  9.81238052E+00  3.41263198E-01  7.78117916E+00
  39   39   9      F    9   --   8.74923651E+01  9.79145269E+00  9.59669356E-01  7.81159974E+00
  40   40   11     F    9   --   9.51733904E+01  9.84519341E+00  3.33005623E-02  7.79655713E+00
  41   41   11     F    9   --   9.51211086E+01  9.84764369E+00 -3.16458008E-01  7.79639083E+00
  42   42   8      F    9   --   9.10593284E+01  9.79384928E+00 -4.91900397E-01  7.81351283E+00
  43   43   2      F    9   --   8.86265125E+01  9.77458074E+00  8.69399378E-02  7.80771447E+00
  44   44   10     F    9   --   1.00360886E+02  1.01114241E+01  7.65979014E-02  7.77105127E+00
  45   45   12     Mg   12  --   3.32343938E+01  1.19541661E+01  3.48681939E-01  2.66171316E-01
  46   46   13     Mg   12  --   3.02284528E+01  1.12167971E+01 -1.49719925E+00  2.88704834E-01
  47   47   12     Mg   12  --   3.35287629E+01  1.19557511E+01  8.32535288E+00  2.67400835E-01
  48   48   13     Mg   12  --   3.02284546E+01  1.12167964E+01 -1.49719594E+00  2.88704480E-01
  49   49   14     Sc   21  --   5.39174588E+01  1.79214318E+01  3.83446485E-01  8.68507098E+00
  50   50   14     Sc   21  --   5.39195558E+01  1.80649368E+01  7.66237246E-01  8.68498194E+00
  51   51   14     Sc   21  --   5.39192048E+01  1.80649007E+01  7.66204302E-01  8.68497602E+00
  52   52   14     Sc   21  --   5.39169276E+01  1.79214245E+01  3.83514018E-01  8.68505927E+00
  53   53   15     In   49  --   7.25742440E+01  5.04790693E+01  4.91403744E+00  1.07415802E+01
  54   54   15     In   49  --   7.25754209E+01  5.04793101E+01  4.91567815E+00  1.07416045E+01
  55   55   15     In   49  --   7.25068649E+01  4.51397578E+01 -4.73171014E+00  1.07413586E+01
  56   56   15     In   49  --   7.25056819E+01  4.51395126E+01 -4.73217411E+00  1.07413315E+01
  57   57   16     Sm   62  --   9.73972450E+01  5.63642960E+01 -3.96359390E+00  8.62060724E+00
  58   58   16     Sm   62  --   9.72847694E+01  5.62093839E+01 -1.07191959E+00  8.62034698E+00
  59   59   16     Sm   62  --   9.72847005E+01  5.62093830E+01 -1.07189490E+00  8.62034381E+00
  60   60   16     Sm   62  --   9.73971551E+01  5.63642904E+01 -3.96361240E+00  8.62060406E+00
------------------------------------------------------------------------------------------------
  Sum                            5.21629905E+03  9.66783067E+02  9.10249653E-12  4.55999989E+02
```

The error bar is the root of the sum of the squares of the two changes in each element's mean. It covers the settings and the choice between these two functionals, and not the choice of how to divide space.

| Element | First run (e) | Lighter settings (e) | HSE06 (e) | ± |
| --- | --- | --- | --- | --- |
| Sm | +2.362 | +2.365 | +2.380 | 0.015 |
| Mg | +1.726 | +1.725 | +1.722 | 0.003 |
| Sc | +2.261 | +2.264 | +2.315 | 0.051 |
| In | +2.235 | +2.237 | +2.259 | 0.022 |
| F | -0.780 | -0.781 | -0.789 | 0.008 |

Hirshfeld's rule divides space otherwise. It shares the density at each point among the atoms in proportion to their free, neutral densities, and usually gives smaller charges. Here it was applied to the smooth valence density of the first run.

```
* Integrated atomic properties
# Integrable properties 1 to 4
# Id   cp   ncp   Name  Z   mult     Volume            Pop             Lap          electrons
  1    1    1      F    9   --   6.66441714E+01  9.22953395E+00 -2.10071713E+00  7.24481483E+00
  2    2    2      F    9   --   5.67825902E+01  9.19259143E+00 -2.44909201E+00  7.21762461E+00
  3    3    3      F    9   --   5.82085854E+01  9.24319674E+00 -2.34279940E+00  7.21097635E+00
  4    4    1      F    9   --   6.66441714E+01  9.22953395E+00 -2.10071713E+00  7.24481483E+00
  5    5    4      F    9   --   5.52129939E+01  9.19627026E+00 -2.34842176E+00  7.21737384E+00
  6    6    3      F    9   --   5.82085854E+01  9.22367847E+00 -2.34157393E+00  7.21097621E+00
  7    7    5      F    9   --   6.75981216E+01  9.23842315E+00 -2.16695925E+00  7.21672909E+00
  8    8    6      F    9   --   6.14094735E+01  9.20497413E+00 -2.35271778E+00  7.19521423E+00
  9    9    5      F    9   --   6.75981215E+01  9.21370853E+00 -2.16573819E+00  7.21672888E+00
  10   10   3      F    9   --   5.82085854E+01  9.22367847E+00 -2.34157393E+00  7.21097621E+00
  11   11   4      F    9   --   5.52129939E+01  9.19627026E+00 -2.34842176E+00  7.21737384E+00
  12   12   7      F    9   --   6.24372409E+01  9.31703166E+00 -2.12313572E+00  7.24657326E+00
  13   13   8      F    9   --   5.65090057E+01  9.19481635E+00 -2.51941411E+00  7.19120216E+00
  14   14   9      F    9   --   5.58249440E+01  9.19800747E+00 -2.50911188E+00  7.19453840E+00
  15   15   7      F    9   --   6.24372495E+01  9.31695588E+00 -2.12326049E+00  7.24657347E+00
  16   16   10     F    9   --   6.34510195E+01  9.31595445E+00 -2.16627455E+00  7.24377806E+00
  17   17   8      F    9   --   5.65090057E+01  9.19481635E+00 -2.51941411E+00  7.19120216E+00
  18   18   11     F    9   --   5.96206603E+01  9.27040543E+00 -2.33251354E+00  7.20508611E+00
  19   19   11     F    9   --   5.96206689E+01  9.27158485E+00 -2.33276471E+00  7.20508627E+00
  20   20   9      F    9   --   5.58249440E+01  9.19800747E+00 -2.50911188E+00  7.19453840E+00
  21   21   2      F    9   --   5.67825859E+01  9.21893274E+00 -2.45066296E+00  7.21762464E+00
  22   22   4      F    9   --   5.52129882E+01  9.20604024E+00 -2.34864547E+00  7.21737378E+00
  23   23   1      F    9   --   6.66441753E+01  9.26163901E+00 -2.10217063E+00  7.24481518E+00
  24   24   2      F    9   --   5.67825859E+01  9.21893274E+00 -2.45066296E+00  7.21762464E+00
  25   25   5      F    9   --   6.75981215E+01  9.21370853E+00 -2.16573819E+00  7.21672888E+00
  26   26   1      F    9   --   6.66441753E+01  9.26163901E+00 -2.10217063E+00  7.24481518E+00
  27   27   10     F    9   --   6.34510180E+01  9.28959197E+00 -2.16506394E+00  7.24377801E+00
  28   28   6      F    9   --   6.14094733E+01  9.20439533E+00 -2.35259637E+00  7.19521420E+00
  29   29   6      F    9   --   6.14094735E+01  9.20497413E+00 -2.35271778E+00  7.19521423E+00
  30   30   5      F    9   --   6.75981216E+01  9.23842315E+00 -2.16695925E+00  7.21672909E+00
  31   31   3      F    9   --   5.82085854E+01  9.24319674E+00 -2.34279940E+00  7.21097635E+00
  32   32   6      F    9   --   6.14094733E+01  9.20439533E+00 -2.35259637E+00  7.19521420E+00
  33   33   10     F    9   --   6.34510180E+01  9.28959197E+00 -2.16506394E+00  7.24377801E+00
  34   34   7      F    9   --   6.24372495E+01  9.31695588E+00 -2.12326049E+00  7.24657347E+00
  35   35   9      F    9   --   5.58249514E+01  9.19208943E+00 -2.50866247E+00  7.19453913E+00
  36   36   8      F    9   --   5.65090177E+01  9.19110842E+00 -2.51906190E+00  7.19120299E+00
  37   37   7      F    9   --   6.24372409E+01  9.31703166E+00 -2.12313572E+00  7.24657326E+00
  38   38   4      F    9   --   5.52129882E+01  9.20604024E+00 -2.34864547E+00  7.21737378E+00
  39   39   9      F    9   --   5.58249514E+01  9.19208943E+00 -2.50866247E+00  7.19453913E+00
  40   40   11     F    9   --   5.96206689E+01  9.27158485E+00 -2.33276471E+00  7.20508627E+00
  41   41   11     F    9   --   5.96206603E+01  9.27040543E+00 -2.33251354E+00  7.20508611E+00
  42   42   8      F    9   --   5.65090177E+01  9.19110842E+00 -2.51906190E+00  7.19120299E+00
  43   43   2      F    9   --   5.67825902E+01  9.19259143E+00 -2.44909201E+00  7.21762461E+00
  44   44   10     F    9   --   6.34510195E+01  9.31595445E+00 -2.16627455E+00  7.24377806E+00
  45   45   12     Mg   12  --   1.33084541E+02  1.23996017E+01  5.36360704E+00  1.65994855E+00
  46   46   13     Mg   12  --   1.06758889E+02  1.15466442E+01  5.23163655E+00  1.71022045E+00
  47   47   12     Mg   12  --   1.33084541E+02  1.23996020E+01  5.36144735E+00  1.65994853E+00
  48   48   13     Mg   12  --   1.06758889E+02  1.15466442E+01  5.23163655E+00  1.71022045E+00
  49   49   14     Sc   21  --   1.45409489E+02  2.00484557E+01  7.00708204E+00  1.03976441E+01
  50   50   14     Sc   21  --   1.45409312E+02  2.01031028E+01  7.00548174E+00  1.03976372E+01
  51   51   14     Sc   21  --   1.45409312E+02  2.01031028E+01  7.00548174E+00  1.03976372E+01
  52   52   14     Sc   21  --   1.45409489E+02  2.00484557E+01  7.00708204E+00  1.03976441E+01
  53   53   15     In   49  --   1.64545885E+02  4.66632271E+01  5.98326164E+00  1.22861944E+01
  54   54   15     In   49  --   1.64545885E+02  4.66632271E+01  5.98326164E+00  1.22861944E+01
  55   55   15     In   49  --   1.64545887E+02  4.66398985E+01  5.98404551E+00  1.22861944E+01
  56   56   15     In   49  --   1.64545887E+02  4.66398985E+01  5.98404551E+00  1.22861944E+01
  57   57   16     Sm   62  --   2.10498893E+02  5.95867904E+01  7.12389448E+00  1.02471676E+01
  58   58   16     Sm   62  --   2.10498989E+02  5.95854582E+01  7.12342902E+00  1.02471704E+01
  59   59   16     Sm   62  --   2.10498989E+02  5.95854582E+01  7.12342902E+00  1.02471704E+01
  60   60   16     Sm   62  --   2.10498893E+02  5.95867904E+01  7.12389448E+00  1.02471676E+01
------------------------------------------------------------------------------------------------
  Sum                            5.21629905E+03  9.59528217E+02 -2.74566148E-10  4.56000002E+02
```

critic2 took 39.6 s, reading the grids included, with 16 threads (AMD EPYC).

| Element | Valence | Mean N | Hirshfeld charge (e) | Bader charge (e) |
| --- | --- | --- | --- | --- |
| Sm | 11 | 10.247 | +0.753 | +2.362 |
| Mg | 2 | 1.685 | +0.315 | +1.726 |
| Sc | 11 | 10.398 | +0.602 | +2.261 |
| In | 13 | 12.286 | +0.714 | +2.235 |
| F | 7 | 7.217 | -0.217 | -0.780 |

The nominal charges are oxidation states that were assumed with the composition, and not calculated, so they need not be this structure's. Against them the mean Bader charges are Sm +2.36 for +3 (79%), Mg +1.73 for +2 (86%), Sc +2.26 for +3 (75%), In +2.23 for +3 (74%) and F -0.78 for -1 (78%).

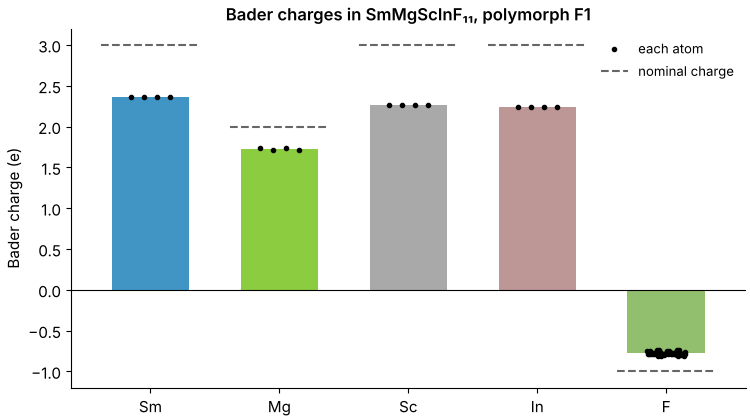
The Bader charge of each atom (dots) and each element's mean (bars), with the assumed nominal charges (dashed).

Neighbours are pairs with no third atom in the sphere that they span, and within 1.2 times either atom's nearest distance, with each distance scaled by the two covalent radii. A contact with under a fifth of the density of the densest one between the same elements is left out, as is one whose line dips twice. Along each pair's straight line the density of all electrons was interpolated, and its least value found. That lies close to the bond critical point of an unbent bond. It is low where closed shells touch, and higher where electrons are shared. Its place divides the distance into two radii.

| Pair | Distance (Å) | In the cell | Least density (e/Å³) | First radius (Å) | Second radius (Å) |
| --- | --- | --- | --- | --- | --- |
| In–F5 | 2.026 | 4 | 0.626 | 1.05 | 0.97 |
| In–F1 | 2.058 | 4 | 0.576 | 1.07 | 0.99 |
| In–F10 | 2.110 | 4 | 0.498 | 1.10 | 1.01 |
| In–F6 | 2.185 | 4 | 0.419 | 1.14 | 1.05 |
| In–F3 | 2.205 | 4 | 0.400 | 1.15 | 1.06 |
| In–F6 | 2.212 | 4 | 0.397 | 1.15 | 1.06 |
| In–F4 | 2.226 | 4 | 0.370 | 1.16 | 1.07 |
| Sc–F11 | 1.970 | 4 | 0.605 | 1.00 | 0.97 |
| Sc–F7 | 1.970 | 4 | 0.614 | 1.00 | 0.97 |
| Sc–F8 | 2.063 | 4 | 0.462 | 1.03 | 1.03 |
| Sc–F9 | 2.075 | 4 | 0.448 | 1.04 | 1.04 |
| Sc–F4 | 2.126 | 4 | 0.391 | 1.06 | 1.06 |
| Sc–F2 | 2.136 | 4 | 0.382 | 1.07 | 1.07 |
| Sc–F2 | 2.206 | 4 | 0.319 | 1.10 | 1.10 |
| Sm–F10 | 2.204 | 4 | 0.510 | 1.21 | 0.99 |
| Sm–F1 | 2.262 | 4 | 0.436 | 1.24 | 1.02 |
| Sm–F7 | 2.267 | 4 | 0.444 | 1.22 | 1.04 |
| Sm–F4 | 2.306 | 4 | 0.402 | 1.25 | 1.06 |
| Sm–F3 | 2.346 | 4 | 0.361 | 1.27 | 1.08 |
| Sm–F9 | 2.374 | 4 | 0.336 | 1.28 | 1.09 |
| Sm–F8 | 2.448 | 4 | 0.280 | 1.32 | 1.13 |
| Sm–F2 | 2.466 | 4 | 0.264 | 1.33 | 1.13 |
| Mg2–F11 | 1.902 | 4 | 0.358 | 0.86 | 1.05 |
| Mg1–F5 | 1.944 | 4 | 0.313 | 0.87 | 1.07 |
| Mg2–F8 | 1.979 | 4 | 0.285 | 0.87 | 1.11 |
| Mg1–F3 | 1.981 | 4 | 0.289 | 0.87 | 1.11 |
| Mg2–F9 | 1.990 | 4 | 0.277 | 0.88 | 1.11 |
| Mg1–F6 | 2.127 | 4 | 0.187 | 0.94 | 1.19 |

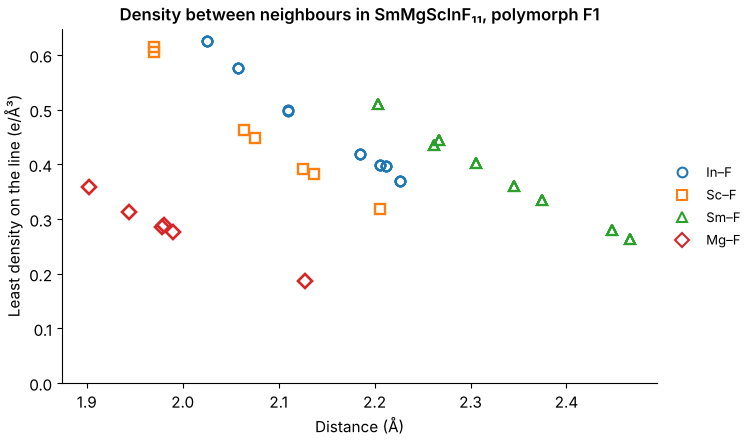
The least electron density on the straight line between each pair of neighbours, against their distance.

This is the density in e/Å³ along the densest contact of each pair of elements, against the share of the way from the first atom to the second.

| Share | In–F, 2.03 Å | Sc–F, 1.97 Å | Sm–F, 2.20 Å | Mg–F, 1.90 Å |
| --- | --- | --- | --- | --- |
| 0.15 | 31.5 | 12.3 | 57.1 | 20.3 |
| 0.20 | 20.3 | 7.52 | 17.8 | 9.01 |
| 0.25 | 12 | 5.47 | 6.88 | 3.8 |
| 0.30 | 6.04 | 3.44 | 3.77 | 1.61 |
| 0.35 | 2.93 | 2 | 2.28 | 0.743 |
| 0.40 | 1.48 | 1.16 | 1.37 | 0.427 |
| 0.45 | 0.862 | 0.747 | 0.842 | 0.358 |
| 0.50 | 0.645 | 0.616 | 0.579 | 0.425 |
| 0.55 | 0.654 | 0.679 | 0.51 | 0.605 |
| 0.60 | 0.847 | 0.928 | 0.607 | 0.94 |
| 0.65 | 1.27 | 1.43 | 0.912 | 1.52 |
| 0.70 | 2.05 | 2.3 | 1.54 | 2.48 |
| 0.75 | 3.41 | 3.79 | 2.72 | 4.09 |
| 0.80 | 5.66 | 6.21 | 4.84 | 6.62 |
| 0.85 | 8.94 | 9.64 | 8.24 | 10.1 |

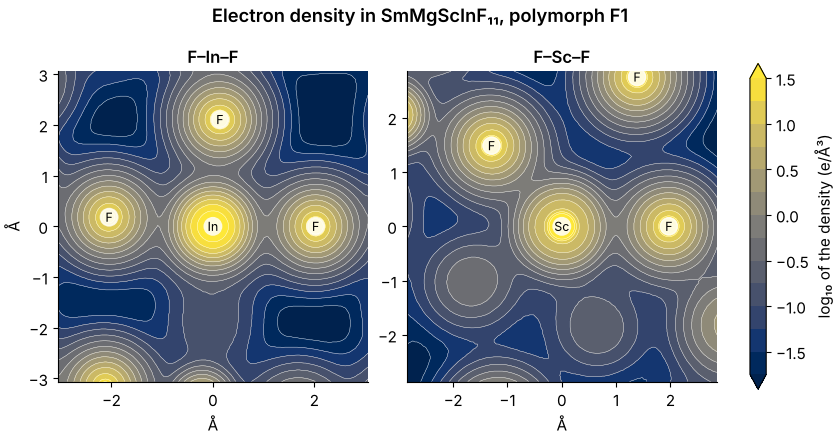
The density of all electrons in planes through F–In–F and F–Sc–F, with contours a quarter of a decade apart. Atoms within 0.35 Å of a plane are labelled.

The electron localisation function, ELF, is near 1 where electrons pair, 0.5 in a uniform gas, and near 0 between closed shells. It was found from the smooth valence orbitals on a grid of 40×54×84 points, so it is only qualitative near a nucleus, and means nothing inside the cores. These are its values along the same lines.

| Share | In–F | Sc–F | Sm–F | Mg–F |
| --- | --- | --- | --- | --- |
| 0.25 | 0.04 | 0.85 | 0.69 | 0.04 |
| 0.30 | 0.10 | 0.84 | 0.74 | 0.11 |
| 0.35 | 0.16 | 0.72 | 0.76 | 0.23 |
| 0.40 | 0.18 | 0.44 | 0.68 | 0.39 |
| 0.45 | 0.15 | 0.19 | 0.45 | 0.53 |
| 0.50 | 0.14 | 0.14 | 0.23 | 0.65 |
| 0.55 | 0.22 | 0.26 | 0.17 | 0.73 |
| 0.60 | 0.46 | 0.53 | 0.30 | 0.80 |
| 0.65 | 0.70 | 0.75 | 0.56 | 0.83 |
| 0.70 | 0.80 | 0.82 | 0.77 | 0.84 |
| 0.75 | 0.80 | 0.82 | 0.82 | 0.83 |

| Pair | Mean ELF where the density is least |
| --- | --- |
| In–F | 0.12 |
| Sc–F | 0.10 |
| Sm–F | 0.11 |
| Mg–F | 0.48 |

Only the outer shell of Mg counts in this ELF, which raises it beside that element even where a bond is ionic. A high value there doesn't show covalent bonding.

Its maxima above 0.6 that lie over 0.45 Å from every nucleus mark bonding pairs, lone pairs, or the closed outer shell of an anion or a cation. One this close to a heavy atom can lie inside its core. In a void with almost no density the function is unreliable. Those over 0.5 Å beyond the nearest atom's covalent radius aren't listed. This is the highest beside each site.

| Nearest site | ELF | Fractional position | Distance (Å) | Next nearest | Its distance (Å) |
| --- | --- | --- | --- | --- | --- |
| Sc | 0.88 | 0.175 0.852 0.857 | 0.53 | F11 | 1.79 |
| F7 | 0.85 | 0.100 0.667 0.726 | 0.55 | Sc | 2.33 |
| F6 | 0.85 | 0.175 0.926 0.452 | 0.60 | Mg1 | 2.17 |
| F5 | 0.85 | 0.400 0.204 0.524 | 0.58 | Mg1 | 1.93 |
| F3 | 0.85 | 0.125 0.444 0.583 | 0.57 | Mg1 | 1.42 |
| F8 | 0.85 | 0.400 0.204 0.060 | 0.57 | Mg2 | 1.41 |
| F1 | 0.85 | 0.475 0.296 0.333 | 0.55 | Sm | 2.21 |
| F4 | 0.85 | 0.475 0.481 0.786 | 0.56 | F11 | 2.27 |
| F11 | 0.85 | 0.250 0.426 0.119 | 0.57 | Mg2 | 1.96 |
| F10 | 0.85 | 0.225 0.630 0.274 | 0.55 | In | 2.24 |
| F9 | 0.85 | 0.125 0.241 0.131 | 0.55 | Mg2 | 2.05 |
| F2 | 0.84 | 0.250 0.926 0.071 | 0.54 | Sm | 2.12 |
| Sm | 0.80 | 0.750 0.963 0.821 | 0.78 | F2 | 2.02 |

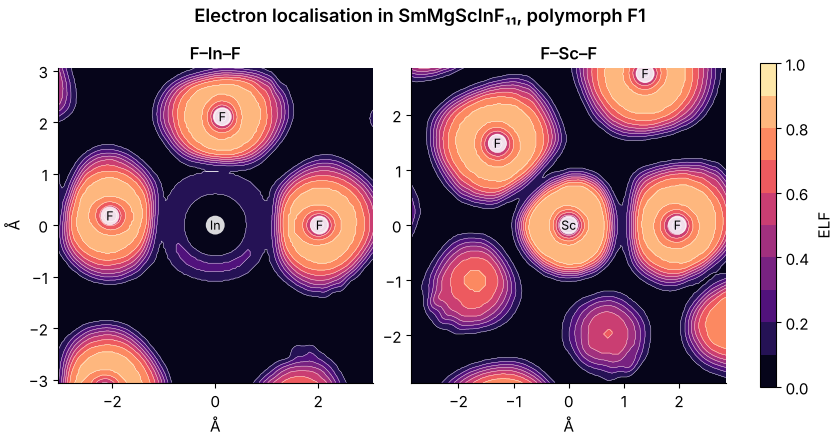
The electron localisation function of the valence electrons in planes through F–In–F and F–Sc–F. Atoms within 0.35 Å of a plane are labelled, and values inside their cores mean nothing. Any specks or ragged edges where the density is low are numerical noise.

VASP averages an electron's electrostatic energy in the smooth density over a small sphere round each nucleus. Between atoms of one element, a lower energy tends to bind the core electrons more tightly. It isn't a core level, which also feels exchange and correlation, and the true shape of the atom's own shells inside its sphere. So calculated core levels can split by more or less. These are VASP's values in eV, with the atoms in order of atomic number.

```
 average (electrostatic) potential at core
       1-119.5643       2-120.2126       3-119.8010       4-119.5643       5-120.2097
       6-119.8010       7-119.2226       8-119.9162       9-119.2226      10-119.8010
      11-120.2097      12-119.6116      13-120.4204      14-120.3496      15-119.6116
      16-119.5712      17-120.4204      18-119.6520      19-119.6520      20-120.3496
      21-120.2126      22-120.2097      23-119.5643      24-120.2126      25-119.2226
      26-119.5643      27-119.5712      28-119.9162      29-119.9162      30-119.2226
      31-119.8010      32-119.9162      33-119.5712      34-119.6116      35-120.3496
      36-120.4204      37-119.6116      38-120.2097      39-120.3496      40-119.6520
      41-119.6520      42-120.4204      43-120.2126      44-119.5712      45 -40.5516
      46 -40.5157      47 -40.5515      48 -40.5157      49-105.7059      50-105.7059
      51-105.7059      52-105.7059      53 -81.0180      54 -81.0180      55 -81.0180
      56 -81.0180      57 -39.2426      58 -39.2426      59 -39.2426      60 -39.2426
```

| Site | Energy at the core (eV) | Below the element's mean (eV) | Madelung potential of the Bader charges (V) | Of the nominal charges (V) |
| --- | --- | --- | --- | --- |
| Sm | -39.243 | 0.00 | -20.95 | -26.68 |
| Mg1 | -40.552 | +0.02 | -20.12 | -24.64 |
| Mg2 | -40.516 | -0.02 | -18.84 | -22.32 |
| Sc | -105.706 | 0.00 | -21.98 | -28.50 |
| In | -81.018 | 0.00 | -22.44 | -29.87 |
| F1 | -119.564 | -0.30 | +8.20 | +10.85 |
| F2 | -120.213 | +0.35 | +10.66 | +14.15 |
| F3 | -119.801 | -0.07 | +9.11 | +10.98 |
| F4 | -120.210 | +0.34 | +9.76 | +12.95 |
| F5 | -119.223 | -0.64 | +8.07 | +9.84 |
| F6 | -119.916 | +0.05 | +8.90 | +11.09 |
| F7 | -119.612 | -0.25 | +8.64 | +11.57 |
| F8 | -120.420 | +0.55 | +11.08 | +14.08 |
| F9 | -120.350 | +0.48 | +10.84 | +13.67 |
| F10 | -119.571 | -0.30 | +8.31 | +10.80 |
| F11 | -119.652 | -0.21 | +9.84 | +12.69 |

The Madelung potentials are Ewald sums over point charges at the other nuclei. A higher one binds electrons more tightly, but it leaves out the atom's own charge and the shapes of its neighbours, so it need not follow small shifts. Their energy, E = ½ Σ qV, is -8.79 eV per atom with the Bader charges and -14.49 with the nominal ones.

## Elastic constants of SmMgScInF11, polymorph F1

The elastic tensor says how hard the crystal is to deform in each way, and so whether it is mechanically stable, how stiff a polycrystal or a film of it would be, and how fast sound travels in it. It is found here by straining the cell a little, relaxing the atoms and reading the stress.

The values are for this polymorph's structure F1-1.

### The set-up

The calculations are in VASP, with the projector augmented-wave method, plane waves up to 600 eV and r²SCAN+rVV10. The cell has 60 atoms, and its k-mesh is 3×2×2, centred on Γ. There is no spin polarisation or spin–orbit coupling. The 4f electrons of Sm are frozen in the core, as in the trivalent ion, so any moment of theirs, its coupling to strain and any change of valence are left out. Every distorted cell keeps that mesh and the same Fourier grids, of which the finer is 144×180×288, so that the errors of the grids cancel between cells. VASP calculates one fixed geometry at a time, which is called a point, and a quasi-Newton optimiser outside it moves the atoms between points, with a first guess at the curvatures that it corrects as it goes. The first point of a run starts from rough orbitals in PBE.

These settings move the minimum a little, so the cell was relaxed again, from where an earlier relaxation had ended, and then the atoms alone. The points' volumes were 772.98, 772.13, 769.60, 771.96, 772.02, 772.02, 772.02, 772.02, 772.02, 772.02, 772.02, 772.02, 772.02, 772.02, 772.02, 772.02 and 772.02 Å³. A soft crystal's stress depends strongly on where its atoms sit, so the limit on forces is 3 meV/Å, or 6 after eight points. A relaxation that never meets its limits ends by calculating its best geometry again. VASP's input for the last of these points was:

```
ENCUT = 600
PREC = Normal
LASPH = True
GGA_COMPAT = False
LMAXMIX = 6
LREAL = False
ISIF = 2
ALGO = Normal
EDIFF = 3e-06
NELM = 100
NELMIN = 14
NBANDS = 282
ISMEAR = 0
SIGMA = 0.03
NGXF = 144
NGYF = 180
NGZF = 288
NGX = 48
NGY = 60
NGZ = 90
AMIX = 0.4
AMIX_MAG = 0.6
BMIX_MAG = 0.3
AMIN = 0.1
METAGGA = R2SCAN
LUSE_VDW = True
IVDW_NL = 2
BPARAM = 11.95
CPARAM = 0.0093
```

At the first point the electrons settled in these cycles, whose columns are the step, the energy in eV, its change, the change of the band energy, the number of evaluations, and the residuals of the orbitals and of the density:

```
DAV:   1    -0.631890836840E+03   -0.63189E+03   -0.98843E+00  8772   0.215E+01    0.371E+00
DAV:   2    -0.631717844065E+03    0.17299E+00   -0.11418E+00  8816   0.967E+00    0.186E+00
DAV:   3    -0.631707306142E+03    0.10538E-01   -0.25168E-01  9084   0.387E+00    0.148E+00
DAV:   4    -0.631709784103E+03   -0.24780E-02   -0.43922E-02  9088   0.217E+00    0.138E+00
DAV:   5    -0.631711845464E+03   -0.20614E-02   -0.12426E-02  8816   0.126E+00    0.368E-01
DAV:   6    -0.631709201441E+03    0.26440E-02   -0.10484E-02  9048   0.955E-01    0.126E-01
DAV:   7    -0.631709369471E+03   -0.16803E-03   -0.23650E-03  9024   0.454E-01    0.947E-02
DAV:   8    -0.631709372541E+03   -0.30706E-05   -0.37186E-04  9088   0.185E-01    0.224E-02
DAV:   9    -0.631709372358E+03    0.18319E-06   -0.92893E-05  8672   0.917E-02    0.280E-02
DAV:  10    -0.631709367356E+03    0.50018E-05   -0.28976E-05  5800   0.722E-02    0.551E-03
DAV:  11    -0.631709367607E+03   -0.25085E-06   -0.17382E-05  5096   0.446E-02
```

For each point the next listing has VASP's last cycle, its energy in eV and its stress, and then the largest force. The stress is in kbar, in the order xx, yy, zz, xy, yz, zx, and is positive in compression. Below, stresses are multiplied by −0.1, to be in GPa and positive in tension, and are put in the order xx, yy, zz, yz, xz, xy.

```
point 1
DAV:  11    -0.631709367607E+03   -0.25085E-06   -0.17382E-05  5096   0.446E-02
   1 F= -.63170937E+03 E0= -.63170937E+03  d E =-.684189E-14
  in kB      -4.79606    -5.50391    -4.75976     0.00000    -0.00000     0.08737
  largest force 18.3 meV/Å
point 2
DAV:  13    -0.631709483897E+03   -0.11779E-05   -0.57925E-06  3728   0.308E-02
   1 F= -.63170948E+03 E0= -.63170948E+03  d E =-.244539E-44
  in kB      -3.94817    -3.90595    -4.20574     0.00000    -0.00000    -0.12935
  largest force 15.9 meV/Å
point 3
DAV:  16    -0.631567305673E+03   -0.29519E-05   -0.22406E-05  5272   0.479E-02
   1 F= -.63156731E+03 E0= -.63156731E+03  d E =-.850701E-30
  in kB      -7.53395    -5.15762   -11.00589     0.00000    -0.00000    -2.27668
  largest force 161.6 meV/Å
point 4
DAV:  39    -0.631707246745E+03    0.11290E-05   -0.38181E-06  2768   0.303E-02
   1 F= -.63170725E+03 E0= -.63170725E+03  d E =-.308581E-20
  in kB      -5.11099    -4.93325    -5.12060     0.00000    -0.00000     0.00177
  largest force 20.8 meV/Å
point 5
DAV:  12    -0.631708970160E+03   -0.71416E-06   -0.39665E-06  3040   0.280E-02
   1 F= -.63170897E+03 E0= -.63170897E+03  d E =-.648268E-18
  in kB      -4.05319    -3.93684    -4.04858     0.00000    -0.00000    -0.03954
  largest force 10.6 meV/Å
point 6
DAV:   5    -0.631708973757E+03   -0.18049E-06   -0.19833E-06  2560   0.213E-02
   1 F= -.63170897E+03 E0= -.63170897E+03  d E =-.251732E-17
  in kB      -4.38269    -4.26891    -4.37717    -0.00000    -0.00000    -0.03518
  largest force 9.5 meV/Å
point 7
DAV:  24    -0.631709423263E+03    0.22909E-05   -0.21515E-05  4800   0.510E-02
   1 F= -.63170942E+03 E0= -.63170942E+03  d E =-.136788E-15
  in kB      -3.01704    -2.96539    -2.85898     0.00000    -0.00000     0.44732
  largest force 16.7 meV/Å
point 8
DAV:  12    -0.631710417967E+03   -0.19464E-05   -0.77521E-06  3760   0.367E-02
   1 F= -.63171042E+03 E0= -.63171042E+03  d E =-.284342E-15
  in kB      -3.76783    -3.70806    -3.55627     0.00000    -0.00000     0.24473
  largest force 27.3 meV/Å
point 9
DAV:  16    -0.631639740487E+03    0.23142E-05   -0.13006E-05  4664   0.458E-02
   1 F= -.63163974E+03 E0= -.63163974E+03  d E =-.109065E-12
  in kB      -8.74825    -8.67608    -9.39254    -0.00000    -0.00000    -2.66517
  largest force 178.2 meV/Å
point 10
DAV:  16    -0.631707890546E+03    0.27451E-05   -0.26549E-05  5920   0.389E-02
   1 F= -.63170789E+03 E0= -.63170789E+03  d E =-.119927E-14
  in kB      -4.51072    -4.53358    -4.20753    -0.00000    -0.00000    -0.27734
  largest force 37.7 meV/Å
point 11
DAV:  23    -0.631710653357E+03    0.90239E-06   -0.29623E-06  2624   0.233E-02
   1 F= -.63171065E+03 E0= -.63171065E+03  d E =-.248286E-14
  in kB      -4.04385    -3.98159    -3.86141     0.00000    -0.00000     0.08015
  largest force 7.1 meV/Å
point 12
DAV:  14    -0.631710707377E+03   -0.10864E-06   -0.95936E-07  2552   0.121E-02
   1 F= -.63171071E+03 E0= -.63171071E+03  d E =-.366591E-14
  in kB      -4.17482    -4.06577    -4.03712     0.00000    -0.00000     0.13963
  largest force 11.8 meV/Å
point 13
DAV:  14    -0.631710678617E+03   -0.71013E-07   -0.94396E-07  2408   0.119E-02
   1 F= -.63171068E+03 E0= -.63171068E+03  d E =-.415914E-14
  in kB      -4.18446    -4.12211    -3.99636     0.00000    -0.00000     0.10988
  largest force 7.9 meV/Å
point 14
DAV:  14    -0.631710705764E+03   -0.11369E-06   -0.12275E-06  2480   0.159E-02
   1 F= -.63171071E+03 E0= -.63171071E+03  d E =-.407969E-14
  in kB      -4.17429    -4.07148    -3.98386     0.00000    -0.00000     0.13654
  largest force 3.9 meV/Å
point 15
DAV:  16    -0.631710508934E+03   -0.11241E-05   -0.46401E-06  3112   0.298E-02
   1 F= -.63171051E+03 E0= -.63171051E+03  d E =-.419401E-14
  in kB      -4.11239    -3.93021    -3.82093     0.00000    -0.00000     0.25907
  largest force 12.8 meV/Å
point 16
DAV:  14    -0.631710712171E+03   -0.18250E-06   -0.13620E-06  2600   0.137E-02
   1 F= -.63171071E+03 E0= -.63171071E+03  d E =-.449703E-14
  in kB      -4.07113    -3.96525    -3.89133     0.00000    -0.00000     0.16781
  largest force 3.2 meV/Å
point 17
DAV:  14    -0.631710713273E+03   -0.16356E-07   -0.24113E-07  2368   0.691E-03
   1 F= -.63171071E+03 E0= -.63171071E+03  d E =-.466628E-14
  in kB      -4.16944    -4.06183    -3.98756     0.00000    -0.00000     0.16672
  largest force 2.4 meV/Å
```

The last point's cell, and its atoms' positions in Å and forces in eV/Å, follow. The atoms are in the order 44 F, 4 Mg, 4 Sc, 4 In and 4 Sm.

```
  volume of cell :      772.02
      direct lattice vectors                 reciprocal lattice vectors
     0.000000000  6.683526826 -0.000000000     0.037807702  0.149621603  0.009001809
    -2.079604526  0.000000000  8.734363454     0.000060018  0.000000000  0.114504602
    13.226469155 -3.341763413 -0.006932675     0.075615404  0.000000000  0.018003617

 POSITION                                       TOTAL-FORCE (eV/Angst)
 -----------------------------------------------------------------------------------
      2.29319      4.68503      7.23218        -0.000758     -0.000292     -0.000315
     -1.10109      1.80057      7.70549         0.000225     -0.000803     -0.000616
      7.31394     -0.89712      3.82012         0.000527      0.000599      0.000791
      8.85367     -1.34327      1.49526         0.000758      0.000292      0.000315
      1.80508      2.78018      5.07470         0.000014      0.000937     -0.000455
      4.87272      2.44464      0.54013        -0.000527      0.000599     -0.000791
      5.29015      4.68470      2.46911         0.001817     -0.001172     -0.001120
      4.22376     -0.43112      8.65436         0.000001      0.000460      0.000430
      4.25035      1.99883      6.83630         0.001817      0.001172     -0.001120
      6.27414      0.89712      8.18730         0.000527     -0.000599      0.000791
      9.34178      0.56159      3.65273        -0.000014     -0.000937      0.000455
      8.76252     -1.76690      5.77308         0.000815      0.000499      0.000846
     -0.27326      3.84326      5.97317         0.001211      0.000353      0.000541
     -0.06600     -0.24771      6.02052        -0.000034      0.000518     -0.000835
      1.34454      1.57486      7.32153        -0.000815      0.000499     -0.000846
      8.45798      3.00434      3.55707         0.000316      0.000721     -0.000398
     11.42013     -0.50149      2.75426        -0.001211     -0.000353     -0.000541
     12.02775     -2.07903      0.41111         0.000688      0.000058     -0.000446
      0.15891      1.26273      3.94914        -0.000688      0.000058      0.000446
     11.21286      3.58947      2.70691         0.000034     -0.000518      0.000835
     11.20815     -1.54120      5.38912        -0.000225     -0.000803      0.000616
      2.84488      3.90335      0.70752         0.000014     -0.000937     -0.000455
      3.33299      1.99849      2.86499        -0.000758      0.000292     -0.000315
     -0.06129      4.88296      3.33831         0.000225      0.000803     -0.000616
      6.89651      1.34293      1.89113        -0.001817     -0.001172      0.001120
      7.81387      1.34327      5.86244         0.000758     -0.000292      0.000315
      3.72869     -0.33742      0.80318        -0.000316      0.000721      0.000398
      5.26357      0.43112      4.28718         0.000001     -0.000460      0.000430
      6.92310      3.77288      0.07307        -0.000001     -0.000460     -0.000430
      5.85671     -1.34293      6.25832        -0.001817      0.001172      0.001120
      3.83292      4.23889      4.90731        -0.000527     -0.000599     -0.000791
      5.88330      2.91064      4.44025        -0.000001      0.000460     -0.000430
      7.41818      3.67918      7.92425         0.000316     -0.000721     -0.000398
      9.80232      1.76690      1.40590         0.000815     -0.000499      0.000846
      0.97380      0.24771      1.65333        -0.000034     -0.000518     -0.000835
      0.76654      2.84027      1.60599         0.001211     -0.000353      0.000541
      2.38434      5.10866      2.95435        -0.000815     -0.000499     -0.000846
      8.30198     -0.56159      8.01991        -0.000014      0.000937      0.000455
     10.17306      3.09406      7.07410         0.000034      0.000518      0.000835
     10.98795      2.07903      4.77829         0.000688     -0.000058     -0.000446
     -0.88089      5.42080      8.31633        -0.000688     -0.000058      0.000446
     10.38032      0.50149      7.12144        -0.001211      0.000353     -0.000541
     12.24796      1.54120      1.02194        -0.000225      0.000803      0.000616
      2.68888      0.33742      5.17036        -0.000316     -0.000721      0.000398
      5.57343     -1.67088      4.36372         0.000000      0.000000      0.000000
     -0.51990      1.45253      2.18359         0.000000     -0.000654      0.000000
      6.61323      1.67088     -0.00347         0.000000      0.000000      0.000000
     -1.55970      5.23100      6.55077         0.000000      0.000654      0.000000
      0.07123      1.81434      5.83805         0.001473      0.000965     -0.000310
     10.03584     -1.52742      7.25656        -0.001473      0.000965      0.000310
      1.11103      4.86918      1.47087         0.001473     -0.000965     -0.000310
     11.07564      1.52742      2.88938        -0.001473     -0.000965      0.000310
      6.21472     -1.30443      8.25081         0.000573     -0.000608      0.000564
      4.93215      4.64619      0.47662        -0.000573      0.000608     -0.000564
      7.25452      1.30443      3.88363         0.000573      0.000608      0.000564
      3.89235      2.03734      4.84380        -0.000573     -0.000608     -0.000564
      9.49551     -1.73737      3.62795        -0.000106      0.000708     -0.000224
      2.69116      1.60440      0.73230         0.000106      0.000708      0.000224
      8.45571      1.73737      7.99513        -0.000106     -0.000708     -0.000224
      1.65135      5.07913      5.09948         0.000106     -0.000708      0.000224
 -----------------------------------------------------------------------------------
    total drift:                                0.000000     -0.000000     -0.000000
```

This is the unstrained structure of polymorph F1. Reduced by its symmetry, with the conventional cell in Å and degrees and one atom of each site, it is:

```
C2/c; a 26.453, b 6.684, c 8.979, α 90.0, β 103.4, γ 90.0
Sm 8f 0.392 0.740 0.916
Mg 4d 0.250 0.750 0.000
Mg 4e 0.000 0.217 0.750
Sc 8f 0.055 0.271 0.168
In 8f 0.309 0.805 0.445
F 8f 0.152 0.701 0.328
F 8f 0.028 0.269 0.382
F 8f 0.311 0.866 0.938
F 8f 0.114 0.416 0.081
F 8f 0.222 0.701 0.783
F 8f 0.238 0.935 0.491
F 8f 0.383 0.736 0.162
F 8f 0.043 0.575 0.184
F 8f 0.052 0.963 0.189
F 8f 0.352 0.450 0.908
F 8f 0.458 0.689 0.548
Sm has 8 F at 2.20–2.46 Å; Mg has 6 F at 1.90–2.13 Å; Sc has 7 F at 1.97–2.20 Å; In has 7 F at 2.02–2.23 Å.
```

Tensors and directions refer to the frame that has x along a and y along b. In it the conventional cell's vectors, in Å, are:

```
a = 26.4529 0.0000 -0.0139
b = 0.0000 6.6835 0.0000
c = -2.0796 0.0000 8.7344
```

### The strained cells

Hooke's law in Voigt's notation is σ = C ε, where the indices 1 to 6 stand for xx, yy, zz, yz, xz and xy, and a shear is the engineering strain, twice the tensor's entry. The symmetry of this cell leaves 13 independent constants. Each strain gives six stresses, and 4 strains fix them all. Each is taken with both signs, and half the difference of the two stresses is used, which cancels the stress at rest and the term of second order. In each run the first point has the atoms carried along by the strain, and the later ones relax them at a fixed cell. The last geometry is calculated again, from its own orbitals, since the stress settles later than the energy. The forces' change between such repeats is their noise, and can take them a little over the limit.

Strain 1 is ε₁ = 1%.

```
point 1
DAV:  12    -0.631666537814E+03   -0.10609E-05   -0.19384E-05  4976   0.365E-02
   1 F= -.63166654E+03 E0= -.63166654E+03  d E =-.486002E-13
  in kB     -23.51759   -12.91058   -10.48520    -0.00000    -0.00000     1.96233
  largest force 134.7 meV/Å
point 2
DAV:  21    -0.631677599115E+03   -0.24115E-05   -0.17367E-05  4760   0.407E-02
   1 F= -.63167760E+03 E0= -.63167760E+03  d E =-.479826E-26
  in kB     -18.86335   -11.26830    -6.69733    -0.00000    -0.00000     2.83727
  largest force 7.9 meV/Å
point 3
DAV:  10    -0.631677558760E+03    0.16865E-05   -0.15387E-05  4816   0.483E-02
   1 F= -.63167756E+03 E0= -.63167756E+03  d E =-.198459E-22
  in kB     -18.84651   -11.25850    -6.73736    -0.00000    -0.00000     2.69504
  largest force 9.9 meV/Å
point 4
DAV:  12    -0.631677711304E+03    0.20401E-05   -0.83869E-06  3304   0.294E-02
   1 F= -.63167771E+03 E0= -.63167771E+03  d E =-.391430E-19
  in kB     -19.01489   -11.35719    -6.81567    -0.00000    -0.00000     2.77657
  largest force 12.5 meV/Å
point 5
DAV:  14    -0.631677670675E+03   -0.25670E-07   -0.92154E-07  2632   0.130E-02
   1 F= -.63167767E+03 E0= -.63167767E+03  d E =-.602176E-17
  in kB     -18.95328   -11.38218    -6.79951    -0.00000    -0.00000     2.78526
  largest force 3.4 meV/Å
point 6
DAV:  18    -0.631677156215E+03   -0.20774E-05   -0.21580E-06  2608   0.232E-02
   1 F= -.63167716E+03 E0= -.63167716E+03  d E =-.113907E-14
  in kB     -18.22287   -10.66414    -6.07886    -0.00000    -0.00000     2.90627
  largest force 27.2 meV/Å
point 7
DAV:  14    -0.631677579840E+03   -0.14427E-06   -0.12471E-06  2640   0.151E-02
   1 F= -.63167758E+03 E0= -.63167758E+03  d E =-.288320E-13
  in kB     -18.89152   -11.33122    -6.73356    -0.00000    -0.00000     2.82447
  largest force 10.1 meV/Å
point 8
DAV:  14    -0.631677634052E+03   -0.12871E-06   -0.10568E-06  2504   0.148E-02
   1 F= -.63167763E+03 E0= -.63167763E+03  d E =-.523028E-12
  in kB     -19.08297   -11.53058    -6.92497    -0.00000    -0.00000     2.78724
  largest force 5.2 meV/Å
point 9
DAV:  14    -0.631677675477E+03   -0.10799E-06   -0.87560E-07  2536   0.153E-02
   1 F= -.63167768E+03 E0= -.63167768E+03  d E =-.922463E-11
  in kB     -19.03697   -11.44951    -6.91359    -0.00000    -0.00000     2.78578
  largest force 11.1 meV/Å
point 10
DAV:  14    -0.631677699361E+03   -0.78551E-07   -0.88836E-07  2512   0.994E-03
   1 F= -.63167770E+03 E0= -.63167770E+03  d E =-.563903E-53
  in kB     -19.04225   -11.45579    -6.87640    -0.00000    -0.00000     2.79195
  largest force 10.4 meV/Å
point 11
DAV:  14    -0.631677706363E+03   -0.10451E-06   -0.11354E-06  2392   0.147E-02
   1 F= -.63167771E+03 E0= -.63167771E+03  d E =-.409126E-51
  in kB     -19.01766   -11.44346    -6.86629    -0.00000    -0.00000     2.78553
  largest force 11.3 meV/Å
point 12
DAV:  14    -0.631677708752E+03   -0.14647E-06   -0.13366E-06  2368   0.147E-02
   1 F= -.63167771E+03 E0= -.63167771E+03  d E =-.179159E-49
  in kB     -19.03609   -11.42947    -6.84758    -0.00000    -0.00000     2.79247
  largest force 10.8 meV/Å
point 13
DAV:  14    -0.631677713890E+03   -0.72570E-07   -0.82161E-07  2440   0.119E-02
   1 F= -.63167771E+03 E0= -.63167771E+03  d E =-.278966E-48
  in kB     -18.99329   -11.44671    -6.90226    -0.00000    -0.00000     2.78772
  largest force 8.7 meV/Å
point 14
DAV:  14    -0.631677719484E+03   -0.13483E-06   -0.17859E-06  2432   0.163E-02
   1 F= -.63167772E+03 E0= -.63167772E+03  d E =-.455918E-47
  in kB     -19.00838   -11.44395    -6.83926    -0.00000    -0.00000     2.79209
  largest force 13.5 meV/Å
point 15
DAV:  14    -0.631677713821E+03   -0.93307E-07   -0.87685E-07  2472   0.112E-02
   1 F= -.63167771E+03 E0= -.63167771E+03  d E =-.106513E-14
  in kB     -19.04884   -11.44393    -6.89844    -0.00000    -0.00000     2.80375
  largest force 8.7 meV/Å
point 16
DAV:  14    -0.631677713955E+03   -0.32313E-07   -0.72252E-07  2384   0.100E-02
   1 F= -.63167771E+03 E0= -.63167771E+03  d E =-.150566E-14
  in kB     -18.98024   -11.45448    -6.85991    -0.00000    -0.00000     2.76263
  largest force 8.1 meV/Å
point 17
DAV:  14    -0.631677722852E+03   -0.14051E-06   -0.12943E-06  2392   0.135E-02
   1 F= -.63167772E+03 E0= -.63167772E+03  d E =-.461544E-14
  in kB     -19.00879   -11.44247    -6.86760    -0.00000    -0.00000     2.80888
  largest force 9.6 meV/Å
point 18
DAV:  14    -0.631677704579E+03    0.19849E-07   -0.10579E-06  2464   0.109E-02
   1 F= -.63167770E+03 E0= -.63167770E+03  d E =-.647380E-14
  in kB     -19.04679   -11.44385    -6.84211    -0.00000    -0.00000     2.78242
  largest force 5.4 meV/Å
point 19
DAV:  14    -0.631677704933E+03   -0.79672E-08   -0.10641E-07  2356   0.532E-03
   1 F= -.63167770E+03 E0= -.63167770E+03  d E =-.900961E-14
  in kB     -19.03948   -11.43532    -6.83348    -0.00000    -0.00000     2.78223
  largest force 2.9 meV/Å
```

The last point's cell, positions and forces are:

```
  volume of cell :      779.74
      direct lattice vectors                 reciprocal lattice vectors
     0.000000000  6.683526800  0.000000000     0.037433368  0.149621604  0.009001808
    -2.100400500  0.000000000  8.734363500     0.000059424 -0.000000000  0.114504602
    13.358733900 -3.341763400 -0.006932700     0.074866737 -0.000000000  0.018003617

 POSITION                                       TOTAL-FORCE (eV/Angst)
 -----------------------------------------------------------------------------------
      2.31668      4.68997      7.23364         0.001640     -0.000070     -0.000388
     -1.11428      1.79628      7.70487        -0.000742      0.002124      0.000445
      7.38956     -0.89259      3.83068         0.000400      0.000654      0.001282
      8.94166     -1.34821      1.49379        -0.001640      0.000070      0.000388
      1.82513      2.77559      5.08669         0.000477     -0.000430      0.000820
      4.91898      2.44917      0.52957        -0.000400      0.000654     -0.001282
      5.34259      4.69851      2.46735         0.000594      0.000162     -0.000142
      4.27457     -0.43335      8.65938        -0.000514      0.000352     -0.001593
      4.29239      1.98501      6.83453         0.000594     -0.000162     -0.000142
      6.33936      0.89259      8.19786         0.000400     -0.000654      0.001282
      9.43321      0.56617      3.64074        -0.000477      0.000430     -0.000820
      8.87169     -1.76804      5.77323         0.001262     -0.001114      0.000693
     -0.27443      3.84368      5.97200         0.001772      0.001549      0.001713
     -0.06816     -0.25182      6.01007        -0.001177      0.001174     -0.001756
      1.33645      1.57372      7.32138        -0.001262     -0.001114     -0.000693
      8.53186      3.01448      3.56722         0.000004      0.000927     -0.000858
     11.53276     -0.50191      2.75543        -0.001772     -0.001549     -0.001713
     12.15042     -2.06196      0.41273        -0.001488     -0.001200      0.000549
      0.15811      1.27980      3.94752         0.001488     -0.001200     -0.000549
     11.32649      3.59358      2.71736         0.001177     -0.001174      0.001756
     11.32242     -1.54548      5.38974         0.000742      0.002124     -0.000445
      2.87533      3.90793      0.71951         0.000477      0.000430      0.000820
      3.36688      1.99355      2.86646         0.001640      0.000070     -0.000388
     -0.06408      4.88724      3.33769        -0.000742     -0.002124      0.000445
      6.96594      1.35675      1.89290        -0.000594      0.000162      0.000142
      7.89146      1.34821      5.86097        -0.001640     -0.000070      0.000388
      3.77668     -0.32729      0.79303        -0.000004      0.000927      0.000858
      5.32477      0.43335      4.29220        -0.000514     -0.000352     -0.001593
      6.98376      3.77512      0.06805         0.000514     -0.000352      0.001593
      5.91574     -1.35675      6.26008        -0.000594     -0.000162      0.000142
      3.86878      4.23436      4.89675        -0.000400     -0.000654     -0.001282
      5.93356      2.90841      4.43523         0.000514      0.000352      0.001593
      7.48166      3.66905      7.93440         0.000004     -0.000927     -0.000858
      9.92189      1.76804      1.40605         0.001262      0.001114      0.000693
      0.98205      0.25182      1.64289        -0.001177     -0.001174     -0.001756
      0.77577      2.83985      1.60482         0.001772     -0.001549      0.001713
      2.38665      5.10981      2.95420        -0.001262      0.001114     -0.000693
      8.38301     -0.56617      8.00792        -0.000477     -0.000430     -0.000820
     10.27629      3.08995      7.08454         0.001177      0.001174      0.001756
     11.10022      2.06196      4.77991        -0.001488      0.001200      0.000549
     -0.89209      5.40372      8.31471         0.001488      0.001200     -0.000549
     10.48256      0.50191      7.12261        -0.001772      0.001549     -0.001713
     12.37262      1.54548      1.02256         0.000742     -0.002124     -0.000445
      2.72648      0.32729      5.16021        -0.000004     -0.000927      0.000858
      5.62917     -1.67088      4.36372         0.000000     -0.000000     -0.000000
     -0.52510      1.45357      2.18359         0.000000      0.000169      0.000000
      6.67937      1.67088     -0.00347         0.000000     -0.000000     -0.000000
     -1.57530      5.22995      6.55077         0.000000     -0.000169     -0.000000
      0.06179      1.81630      5.83916        -0.001576      0.002133     -0.000922
     10.14634     -1.52546      7.25545         0.001576      0.002133      0.000922
      1.11199      4.86722      1.47198        -0.001576     -0.002133     -0.000922
     11.19654      1.52546      2.88827         0.001576     -0.002133      0.000922
      6.27659     -1.30901      8.25193         0.000527      0.000331     -0.000146
      4.98174      4.65077      0.47550        -0.000527     -0.000331      0.000146
      7.32679      1.30901      3.88475         0.000527     -0.000331     -0.000146
      3.93154      2.03276      4.84268        -0.000527      0.000331      0.000146
      9.58863     -1.73199      3.62486         0.000039      0.000041     -0.000082
      2.71990      1.60977      0.73539        -0.000039      0.000041      0.000082
      8.53843      1.73199      7.99204         0.000039     -0.000041     -0.000082
      1.66970      5.07376      5.10257        -0.000039     -0.000041      0.000082
 -----------------------------------------------------------------------------------
    total drift:                               -0.000000      0.000000     -0.000000
```

Strain 1 reversed is ε₁ = −1%.

```
point 1
DAV:  10    -0.631658378150E+03    0.28421E-05   -0.27520E-05  5624   0.718E-02
   1 F= -.63165838E+03 E0= -.63165838E+03  d E =-.212896E-19
  in kB      16.72609     5.38262     2.98267     0.00000    -0.00000    -1.85823
  largest force 141.6 meV/Å
point 2
DAV:  13    -0.631669914480E+03   -0.18633E-05   -0.80389E-06  4296   0.387E-02
   1 F= -.63166991E+03 E0= -.63166991E+03  d E =-.257266E-12
  in kB      11.38982     3.45618    -1.11005     0.00000    -0.00000    -2.86990
  largest force 9.9 meV/Å
point 3
DAV:  10    -0.631669569142E+03    0.15811E-05   -0.36195E-06  3712   0.298E-02
   1 F= -.63166957E+03 E0= -.63166957E+03  d E =-.143881E-41
  in kB      10.78544     3.07952    -1.79940     0.00000    -0.00000    -2.93992
  largest force 12.2 meV/Å
point 4
DAV:  11    -0.631669994875E+03    0.20103E-07   -0.21232E-06  2864   0.223E-02
   1 F= -.63166999E+03 E0= -.63166999E+03  d E =-.755724E-36
  in kB      11.01369     3.23331    -1.49005     0.00000    -0.00000    -2.88195
  largest force 10.9 meV/Å
point 5
DAV:  14    -0.631670080897E+03   -0.72934E-07   -0.11576E-06  2584   0.157E-02
   1 F= -.63167008E+03 E0= -.63167008E+03  d E =-.773003E-31
  in kB      11.14301     3.40584    -1.49435     0.00000    -0.00000    -2.81639
  largest force 12.7 meV/Å
point 6
DAV:  14    -0.631670232054E+03   -0.70177E-07   -0.78299E-07  2560   0.105E-02
   1 F= -.63167023E+03 E0= -.63167023E+03  d E =-.557141E-28
  in kB      11.24158     3.44554    -1.36636     0.00000    -0.00000    -2.80547
  largest force 7.3 meV/Å
point 7
DAV:  14    -0.631669963289E+03    0.21546E-06   -0.18886E-06  2872   0.210E-02
   1 F= -.63166996E+03 E0= -.63166996E+03  d E =-.529218E-26
  in kB      11.60749     3.57472    -0.82606     0.00000    -0.00000    -2.67991
  largest force 16.4 meV/Å
point 8
DAV:  14    -0.631670290539E+03    0.13311E-05   -0.25444E-06  2680   0.258E-02
   1 F= -.63167029E+03 E0= -.63167029E+03  d E =-.352587E-25
  in kB      11.35889     3.46388    -1.20806     0.00000    -0.00000    -2.74115
  largest force 7.5 meV/Å
point 9
DAV:  14    -0.631670305960E+03   -0.12833E-06   -0.13480E-06  2512   0.146E-02
   1 F= -.63167031E+03 E0= -.63167031E+03  d E =-.112267E-24
  in kB      11.33380     3.46901    -1.22121     0.00000    -0.00000    -2.72300
  largest force 16.0 meV/Å
point 10
DAV:  14    -0.631670313162E+03   -0.14965E-06   -0.16759E-06  2392   0.177E-02
   1 F= -.63167031E+03 E0= -.63167031E+03  d E =-.232744E-24
  in kB      11.40099     3.52632    -1.11713     0.00000    -0.00000    -2.75195
  largest force 13.4 meV/Å
point 11
DAV:  14    -0.631670287133E+03   -0.83026E-07   -0.11173E-06  2560   0.109E-02
   1 F= -.63167029E+03 E0= -.63167029E+03  d E =-.105904E-23
  in kB      11.42944     3.50812    -1.13774     0.00000    -0.00000    -2.70212
  largest force 8.8 meV/Å
point 12
DAV:  14    -0.631670321655E+03   -0.70882E-07   -0.88539E-07  2536   0.117E-02
   1 F= -.63167032E+03 E0= -.63167032E+03  d E =-.418430E-24
  in kB      11.43412     3.53321    -1.13865     0.00000    -0.00000    -2.71555
  largest force 5.9 meV/Å
point 13
DAV:  14    -0.631670322120E+03   -0.11278E-08   -0.12498E-07  2368   0.542E-03
   1 F= -.63167032E+03 E0= -.63167032E+03  d E =-.541377E-24
  in kB      11.42042     3.52122    -1.15227     0.00000    -0.00000    -2.71747
  largest force 3.3 meV/Å
```

The last point's cell, positions and forces are:

```
  volume of cell :      764.30
      direct lattice vectors                 reciprocal lattice vectors
     0.000000000  6.683526800 -0.000000000     0.038189598  0.149621604  0.009001809
    -2.058808500 -0.000000000  8.734363500     0.000060624  0.000000000  0.114504602
    13.094204500 -3.341763400 -0.006932700     0.076379196  0.000000000  0.018003617

 POSITION                                       TOTAL-FORCE (eV/Angst)
 -----------------------------------------------------------------------------------
      2.27081      4.68198      7.22922        -0.000685     -0.000708     -0.001101
     -1.08798      1.80645      7.70531         0.001330     -0.001058     -0.000107
      7.23805     -0.90171      3.80747         0.001266      0.000439      0.003001
      8.76459     -1.34022      1.49821         0.000685      0.000708      0.001101
      1.78199      2.78807      5.05468        -0.000002     -0.001157      0.002344
      4.82675      2.44006      0.55277        -0.001266      0.000439     -0.003001
      5.23846      4.66953      2.46994         0.001907      0.000648     -0.000655
      4.17226     -0.42829      8.65041         0.000266      0.000644      0.000228
      4.20905      2.01400      6.83712         0.001907     -0.000648     -0.000655
      6.20865      0.90171      8.17466         0.001266     -0.000439      0.003001
      9.25340      0.55370      3.67276         0.000002      0.001157     -0.002344
      8.65298     -1.75638      5.77366        -0.000993     -0.002895      0.000502
     -0.27226      3.84633      5.97441        -0.000772     -0.001448     -0.001358
     -0.06164     -0.23998      6.03517         0.000256     -0.001597     -0.000304
      1.35301      1.58538      7.32095         0.000993     -0.002895     -0.000502
      8.38559      2.99097      3.54776         0.000150      0.000833      0.000166
     11.30765     -0.50457      2.75302         0.000772      0.001448      0.001358
     11.90836     -2.10036      0.40842         0.001338      0.000085     -0.000836
      0.15644      1.24141      3.95183        -0.001338      0.000085      0.000836
     11.09703      3.58174      2.69226        -0.000256      0.001597      0.000304
     11.09397     -1.53532      5.38931        -0.001330     -0.001058      0.000107
      2.81140      3.89546      0.68749        -0.000002      0.001157      0.002344
      3.30021      2.00154      2.86204        -0.000685      0.000708     -0.001101
     -0.05858      4.87708      3.33812         0.001330      0.001058     -0.000107
      6.82634      1.32776      1.89031        -0.001907      0.000648      0.000655
      7.73518      1.34022      5.86539         0.000685     -0.000708      0.001101
      3.67922     -0.35079      0.81249        -0.000150      0.000833     -0.000166
      5.20166      0.42829      4.28322         0.000266     -0.000644      0.000228
      6.86314      3.77006      0.07702        -0.000266     -0.000644     -0.000228
      5.79694     -1.32776      6.25749        -0.001907     -0.000648      0.000655
      3.79734      4.24347      4.91996        -0.001266     -0.000439     -0.003001
      5.83373      2.91347      4.44421        -0.000266      0.000644     -0.000228
      7.35618      3.69255      7.91495         0.000150     -0.000833      0.000166
      9.68239      1.75638      1.40648        -0.000993      0.002895      0.000502
      0.96777      0.23998      1.66799         0.000256      0.001597     -0.000304
      0.75715      2.83719      1.60723        -0.000772      0.001448     -0.001358
      2.38241      5.09814      2.95377         0.000993      0.002895     -0.000502
      8.22400     -0.55370      8.03994         0.000002     -0.001157     -0.002344
     10.06763      3.10178      7.05944        -0.000256     -0.001597      0.000304
     10.87896      2.10036      4.77560         0.001338     -0.000085     -0.000836
     -0.87297      5.44212      8.31901        -0.001338     -0.000085      0.000836
     10.27825      0.50457      7.12020         0.000772     -0.001448      0.001358
     12.12338      1.53532      1.02213        -0.001330      0.001058      0.000107
      2.64981      0.35079      5.17967        -0.000150     -0.000833     -0.000166
      5.51770     -1.67088      4.36372        -0.000000     -0.000000      0.000000
     -0.51470      1.44730      2.18359        -0.000000     -0.000015      0.000000
      6.54710      1.67088     -0.00347        -0.000000     -0.000000      0.000000
     -1.54411      5.23623      6.55077        -0.000000      0.000015      0.000000
      0.08040      1.81569      5.83606        -0.000936     -0.002720     -0.001253
      9.92560     -1.52607      7.25856         0.000936     -0.002720      0.001253
      1.10980      4.86784      1.46887        -0.000936      0.002720     -0.001253
     10.95500      1.52607      2.89138         0.000936      0.002720      0.001253
      6.15281     -1.29832      8.25077         0.001110     -0.000514     -0.000375
      4.88259      4.64008      0.47666        -0.001110      0.000514      0.000375
      7.18221      1.29832      3.88359         0.001110      0.000514     -0.000375
      3.85318      2.04345      4.84384        -0.001110     -0.000514      0.000375
      9.40298     -1.74524      3.63183         0.000069      0.000432      0.000106
      2.66182      1.59652      0.72842        -0.000069      0.000432     -0.000106
      8.37358      1.74524      7.99901         0.000069     -0.000432      0.000106
      1.63241      5.08701      5.09560        -0.000069     -0.000432     -0.000106
 -----------------------------------------------------------------------------------
    total drift:                                0.000000     -0.000000     -0.000000
```

Strain 2 is ε₂ = 1%.

```
point 1
DAV:  11    -0.631661098450E+03    0.52335E-06   -0.95768E-06  4360   0.468E-02
   1 F= -.63166110E+03 E0= -.63166110E+03  d E =-.487377E-20
  in kB     -13.01431   -25.91569    -7.87991     0.00000     0.00000     1.54802
  largest force 93.4 meV/Å
point 2
DAV:  23    -0.631670145166E+03   -0.58753E-06   -0.19488E-05  4800   0.346E-02
   1 F= -.63167015E+03 E0= -.63167015E+03  d E =-.450850E-20
  in kB     -11.29778   -21.88709    -5.92666     0.00000     0.00000     2.23557
  largest force 7.1 meV/Å
point 3
DAV:   9    -0.631670216529E+03    0.43082E-06   -0.26995E-06  3208   0.339E-02
   1 F= -.63167022E+03 E0= -.63167022E+03  d E =-.274185E-14
  in kB     -11.31190   -21.91970    -5.84936     0.00000     0.00000     2.24258
  largest force 5.3 meV/Å
point 4
DAV:  14    -0.631665448890E+03    0.10985E-05   -0.74917E-06  3880   0.328E-02
   1 F= -.63166545E+03 E0= -.63166545E+03  d E =-.111909E-54
  in kB     -11.33123   -22.12134    -5.65189     0.00000     0.00000     1.96197
  largest force 40.0 meV/Å
point 5
DAV:  14    -0.631670267669E+03    0.21492E-05   -0.34885E-06  3496   0.355E-02
   1 F= -.63167027E+03 E0= -.63167027E+03  d E =-.118035E-47
  in kB     -11.07355   -21.72315    -5.58982     0.00000     0.00000     2.19530
  largest force 11.3 meV/Å
point 6
DAV:  14    -0.631670315062E+03   -0.13060E-06   -0.19214E-06  2688   0.149E-02
   1 F= -.63167032E+03 E0= -.63167032E+03  d E =-.770499E-14
  in kB     -11.41145   -22.14190    -5.87203     0.00000     0.00000     2.16029
  largest force 15.7 meV/Å
point 7
DAV:  14    -0.631670278429E+03    0.14144E-07   -0.11657E-06  2688   0.121E-02
   1 F= -.63167028E+03 E0= -.63167028E+03  d E =-.290630E-13
  in kB     -11.39717   -22.09944    -5.95970     0.00000     0.00000     2.14351
  largest force 6.5 meV/Å
point 8
DAV:  14    -0.631670347608E+03    0.37682E-07   -0.98690E-07  2696   0.129E-02
   1 F= -.63167035E+03 E0= -.63167035E+03  d E =-.559134E-13
  in kB     -11.41615   -22.05903    -5.99523     0.00000     0.00000     2.19558
  largest force 6.3 meV/Å
point 9
DAV:  14    -0.631670360397E+03   -0.85485E-07   -0.10424E-06  2560   0.118E-02
   1 F= -.63167036E+03 E0= -.63167036E+03  d E =-.898324E-13
  in kB     -11.49169   -22.18852    -6.04529     0.00000     0.00000     2.14315
  largest force 7.8 meV/Å
point 10
DAV:  14    -0.631670371085E+03   -0.11003E-06   -0.11447E-06  2368   0.133E-02
   1 F= -.63167037E+03 E0= -.63167037E+03  d E =-.112482E-12
  in kB     -11.45072   -22.14630    -6.03140     0.00000     0.00000     2.17295
  largest force 9.1 meV/Å
point 11
DAV:  14    -0.631670370834E+03   -0.40665E-07   -0.83373E-07  2416   0.111E-02
   1 F= -.63167037E+03 E0= -.63167037E+03  d E =-.124616E-12
  in kB     -11.46249   -22.14496    -6.08909     0.00000     0.00000     2.14668
  largest force 8.9 meV/Å
point 12
DAV:  14    -0.631670375899E+03   -0.99753E-07   -0.84388E-07  2504   0.159E-02
   1 F= -.63167038E+03 E0= -.63167038E+03  d E =-.113026E-12
  in kB     -11.48517   -22.17541    -6.06040     0.00000     0.00000     2.12726
  largest force 4.9 meV/Å
point 13
DAV:  22    -0.631665668353E+03    0.65837E-06   -0.24005E-06  2608   0.219E-02
   1 F= -.63166567E+03 E0= -.63166567E+03  d E =-.801207E-13
  in kB     -12.15082   -22.78379    -6.05149     0.00000     0.00000     1.87738
  largest force 23.6 meV/Å
point 14
DAV:  21    -0.631670022878E+03   -0.25976E-05   -0.45284E-06  3072   0.215E-02
   1 F= -.63167002E+03 E0= -.63167002E+03  d E =-.858257E-13
  in kB     -10.74865   -21.44746    -5.24221     0.00000     0.00000     2.02279
  largest force 42.9 meV/Å
point 15
DAV:  14    -0.631670365990E+03   -0.87064E-07   -0.16765E-06  2744   0.183E-02
   1 F= -.63167037E+03 E0= -.63167037E+03  d E =-.116684E-12
  in kB     -11.42662   -22.12997    -5.96906     0.00000     0.00000     2.12117
  largest force 10.3 meV/Å
point 16
DAV:  14    -0.631670374450E+03    0.76667E-07   -0.26181E-06  3712   0.257E-02
   1 F= -.63167037E+03 E0= -.63167037E+03  d E =-.158078E-49
  in kB     -11.48975   -22.15858    -6.04728     0.00000     0.00000     2.11972
  largest force 6.1 meV/Å
point 17
DAV:  14    -0.631670321087E+03   -0.97927E-07   -0.18227E-06  3032   0.174E-02
   1 F= -.63167032E+03 E0= -.63167032E+03  d E =-.166280E-35
  in kB     -11.47328   -22.12559    -6.05317     0.00000     0.00000     2.09821
  largest force 15.0 meV/Å
point 18
DAV:  14    -0.631670273584E+03    0.25590E-06   -0.20204E-06  2696   0.193E-02
   1 F= -.63167027E+03 E0= -.63167027E+03  d E =-.126750E-28
  in kB     -11.39781   -22.05034    -5.99441     0.00000     0.00000     2.10824
  largest force 5.8 meV/Å
point 19
DAV:  14    -0.631670369783E+03   -0.58360E-07   -0.28658E-06  2944   0.248E-02
   1 F= -.63167037E+03 E0= -.63167037E+03  d E =-.128946E-23
  in kB     -11.48467   -22.22144    -6.11226     0.00000     0.00000     2.14404
  largest force 6.6 meV/Å
point 20
DAV:  14    -0.631670276011E+03    0.12832E-06   -0.12482E-06  2784   0.158E-02
   1 F= -.63167028E+03 E0= -.63167028E+03  d E =-.677346E-20
  in kB     -11.48822   -22.12363    -6.06454     0.00000     0.00000     2.11473
  largest force 13.3 meV/Å
point 21
DAV:  14    -0.631670275153E+03   -0.46864E-07   -0.31430E-07  2536   0.645E-03
   1 F= -.63167028E+03 E0= -.63167028E+03  d E =-.239848E-14
  in kB     -11.51694   -22.15640    -6.10153     0.00000     0.00000     2.10723
  largest force 5.1 meV/Å
```

The last point's cell, positions and forces are:

```
  volume of cell :      779.74
      direct lattice vectors                 reciprocal lattice vectors
    -0.000000013  6.750362100 -0.000000003     0.037807702  0.148140201  0.009001808
    -2.079604500 -0.000000000  8.734363500     0.000060018  0.000000000  0.114504602
    13.226469206 -3.375181025 -0.006932698     0.075615404  0.000000000  0.018003617

 POSITION                                       TOTAL-FORCE (eV/Angst)
 -----------------------------------------------------------------------------------
      2.29449      4.73678      7.23647         0.000991     -0.000257     -0.000705
     -1.10070      1.81833      7.70546        -0.000954      0.000054      0.000095
      7.31180     -0.89700      3.82419         0.001196     -0.000204     -0.000122
      8.85238     -1.36160      1.49096        -0.000991      0.000257      0.000705
      1.81426      2.81317      5.09333        -0.002906     -0.000520     -0.001945
      4.87486      2.47818      0.53606        -0.001196     -0.000204      0.000122
      5.29288      4.73841      2.47052         0.000039      0.000305      0.000333
      4.22895     -0.44379      8.66293        -0.000106      0.000115      0.000289
      4.25308      2.01195      6.83770         0.000039     -0.000305      0.000333
      6.27200      0.89700      8.19137         0.001196      0.000204     -0.000122
      9.33260      0.56201      3.63410         0.002906      0.000520      0.001945
      8.76500     -1.79623      5.77016         0.001205      0.001343      0.000092
     -0.26862      3.87660      5.97404        -0.002259      0.000599      0.000217
     -0.07145     -0.24745      6.00529        -0.001044     -0.000275      0.002193
      1.34206      1.57895      7.32445        -0.001205      0.001343     -0.000092
      8.46366      3.03731      3.56430         0.000743      0.000416      0.000924
     11.41548     -0.50142      2.75339         0.002259     -0.000599     -0.000217
     12.02018     -2.07217      0.41338         0.002025     -0.000586      0.000035
      0.16648      1.30301      3.94687        -0.002025     -0.000586     -0.000035
     11.21832      3.62263      2.72215         0.001044      0.000275     -0.002193
     11.20776     -1.55685      5.38915         0.000954      0.000054     -0.000095
      2.85406      3.93719      0.72614        -0.002906      0.000520     -0.001945
      3.33429      2.01358      2.86929         0.000991      0.000257     -0.000705
     -0.06090      4.93203      3.33828        -0.000954     -0.000054      0.000095
      6.89378      1.36323      1.88973        -0.000039      0.000305     -0.000333
      7.81257      1.36160      5.85814        -0.000991     -0.000257      0.000705
      3.72301     -0.33787      0.79595        -0.000743      0.000416     -0.000924
      5.26875      0.44379      4.29575        -0.000106     -0.000115      0.000289
      6.91792      3.81897      0.06450         0.000106     -0.000115     -0.000289
      5.85398     -1.36323      6.25691        -0.000039     -0.000305     -0.000333
      3.83506      4.27218      4.90324        -0.001196      0.000204      0.000122
      5.87811      2.93139      4.43168         0.000106      0.000115     -0.000289
      7.42386      3.71305      7.93148         0.000743     -0.000416      0.000924
      9.80480      1.79623      1.40298         0.001205     -0.001343      0.000092
      0.96835      0.24745      1.63810        -0.001044      0.000275      0.002193
      0.77118      2.87376      1.60686        -0.002259     -0.000599      0.000217
      2.38186      5.17141      2.95727        -0.001205     -0.001343     -0.000092
      8.29280     -0.56201      8.00129         0.002906     -0.000520      0.001945
     10.17851      3.12773      7.08933         0.001044     -0.000275     -0.002193
     10.98038      2.07217      4.78056         0.002025      0.000586      0.000035
     -0.87332      5.44735      8.31405        -0.002025      0.000586     -0.000035
     10.37568      0.50142      7.12057         0.002259      0.000599     -0.000217
     12.24757      1.55685      1.02197         0.000954     -0.000054     -0.000095
      2.68321      0.33787      5.16313        -0.000743     -0.000416     -0.000924
      5.57343     -1.68759      4.36372        -0.000000      0.000000      0.000000
     -0.51990      1.47324      2.18359        -0.000000      0.000741     -0.000000
      6.61323      1.68759     -0.00347        -0.000000      0.000000      0.000000
     -1.55970      5.27712      6.55077         0.000000     -0.000741      0.000000
      0.07231      1.83328      5.83960        -0.002424      0.001945     -0.002200
     10.03475     -1.54190      7.25501         0.002424      0.001945      0.002200
      1.11212      4.91708      1.47242        -0.002424     -0.001945     -0.002200
     11.07455      1.54190      2.88783         0.002424     -0.001945      0.002200
      6.21672     -1.32327      8.24742         0.004808     -0.000816      0.001637
      4.93014      4.69845      0.48001        -0.004808      0.000816     -0.001637
      7.25653      1.32327      3.88024         0.004808      0.000816      0.001637
      3.89034      2.05191      4.84719        -0.004808     -0.000816     -0.001637
      9.49010     -1.75197      3.62166         0.001326      0.000063      0.000883
      2.69657      1.62321      0.73859        -0.001326      0.000063     -0.000883
      8.45030      1.75197      7.98884         0.001326     -0.000063      0.000883
      1.65677      5.12716      5.10577        -0.001326     -0.000063     -0.000883
 -----------------------------------------------------------------------------------
    total drift:                               -0.000000      0.000000      0.000000
```

Strain 2 reversed is ε₂ = −1%.

```
point 1
DAV:  11    -0.631652078628E+03   -0.68142E-06   -0.14922E-05  4904   0.419E-02
   1 F= -.63165208E+03 E0= -.63165208E+03  d E =-.124959E-34
  in kB       5.34190    19.96923     0.16714     0.00000     0.00000    -1.33772
  largest force 99.6 meV/Å
point 2
DAV:  14    -0.631662313357E+03   -0.68516E-06   -0.53507E-06  3616   0.441E-02
   1 F= -.63166231E+03 E0= -.63166231E+03  d E =-.847967E-51
  in kB       3.48724    15.12649    -2.04712     0.00000     0.00000    -2.23422
  largest force 9.2 meV/Å
point 3
DAV:  13    -0.631661865513E+03   -0.49973E-06   -0.22272E-05  4840   0.341E-02
   1 F= -.63166187E+03 E0= -.63166187E+03  d E =-.518289E-38
  in kB       3.02594    14.41144    -2.64780     0.00000     0.00000    -2.34004
  largest force 7.9 meV/Å
point 4
DAV:  10    -0.631662330922E+03    0.10528E-05   -0.43286E-06  3104   0.218E-02
   1 F= -.63166233E+03 E0= -.63166233E+03  d E =-.247148E-32
  in kB       3.15621    14.61402    -2.42250     0.00000     0.00000    -2.23954
  largest force 11.3 meV/Å
point 5
DAV:  14    -0.631661972688E+03   -0.23829E-07   -0.21493E-06  2608   0.205E-02
   1 F= -.63166197E+03 E0= -.63166197E+03  d E =-.257607E-28
  in kB       3.15363    14.51172    -2.51184     0.00000     0.00000    -2.27319
  largest force 18.6 meV/Å
point 6
DAV:  14    -0.631662151978E+03   -0.47949E-07   -0.15277E-06  2560   0.173E-02
   1 F= -.63166215E+03 E0= -.63166215E+03  d E =-.113000E-26
  in kB       3.21613    14.76169    -2.48509     0.00000     0.00000    -2.26801
  largest force 14.7 meV/Å
point 7
DAV:  14    -0.631662286873E+03   -0.67856E-07   -0.73562E-07  2592   0.143E-02
   1 F= -.63166229E+03 E0= -.63166229E+03  d E =-.345289E-25
  in kB       3.19599    14.68462    -2.49135     0.00000     0.00000    -2.22357
  largest force 7.4 meV/Å
point 8
DAV:  14    -0.631662405748E+03   -0.81141E-07   -0.90483E-07  2560   0.121E-02
   1 F= -.63166241E+03 E0= -.63166241E+03  d E =-.819018E-25
  in kB       3.27817    14.77622    -2.42476     0.00000     0.00000    -2.16909
  largest force 7.5 meV/Å
point 9
DAV:  14    -0.631662501916E+03   -0.28929E-07   -0.81327E-07  2472   0.143E-02
   1 F= -.63166250E+03 E0= -.63166250E+03  d E =-.184953E-24
  in kB       3.30385    14.82584    -2.31641     0.00000     0.00000    -2.16598
  largest force 6.6 meV/Å
point 10
DAV:  14    -0.631662627129E+03   -0.86169E-07   -0.96015E-07  2464   0.139E-02
   1 F= -.63166263E+03 E0= -.63166263E+03  d E =-.274962E-24
  in kB       3.39452    14.93915    -2.21264     0.00000     0.00000    -2.12092
  largest force 5.6 meV/Å
point 11
DAV:  14    -0.631662627637E+03   -0.21057E-07   -0.15235E-07  2368   0.485E-03
   1 F= -.63166263E+03 E0= -.63166263E+03  d E =-.366234E-24
  in kB       3.38257    14.92822    -2.22202     0.00000     0.00000    -2.12057
  largest force 3.2 meV/Å
```

The last point's cell, positions and forces are:

```
  volume of cell :      764.30
      direct lattice vectors                 reciprocal lattice vectors
     0.000000013  6.616691500  0.000000003     0.037807702  0.151132934  0.009001809
    -2.079604500  0.000000000  8.734363500     0.000060018 -0.000000000  0.114504602
    13.226469194 -3.308345775 -0.006932701     0.075615404 -0.000000000  0.018003617

 POSITION                                       TOTAL-FORCE (eV/Angst)
 -----------------------------------------------------------------------------------
      2.29046      4.63301      7.22811        -0.000302      0.001573      0.000606
     -1.10151      1.78457      7.70506         0.000024      0.002222      0.000256
      7.31597     -0.89874      3.81723         0.000102     -0.002018     -0.000729
      8.85641     -1.32467      1.49932         0.000302     -0.001573     -0.000606
      1.79586      2.74724      5.05405         0.000875      0.001269      0.001080
      4.87070      2.40961      0.54302        -0.000102     -0.002018      0.000729
      5.29135      4.62451      2.46782         0.000800     -0.000819      0.000630
      4.21791     -0.41965      8.64007        -0.000835      0.000068      0.003128
      4.25155      1.99219      6.83500         0.000800      0.000819      0.000630
      6.27616      0.89874      8.18441         0.000102      0.002018     -0.000729
      9.35100      0.56111      3.67338        -0.000875     -0.001269     -0.001080
      8.76009     -1.73417      5.77722        -0.000977     -0.000248     -0.001472
     -0.27806      3.81323      5.97072         0.001325     -0.000049      0.000777
     -0.05804     -0.24587      6.03755        -0.001319      0.000545     -0.000254
      1.34698      1.57418      7.31739         0.000977     -0.000248      0.001472
      8.44597      2.97291      3.54348         0.000966     -0.001939      0.001650
     11.42493     -0.50488      2.75671        -0.001325      0.000049     -0.000777
     12.03485     -2.09034      0.40805         0.000712      0.001640     -0.000883
      0.15181      1.21800      3.95220        -0.000712      0.001640      0.000883
     11.20491      3.55422      2.68988         0.001319     -0.000545      0.000254
     11.20857     -1.52377      5.38956        -0.000024      0.002222     -0.000256
      2.83566      3.86945      0.68687         0.000875     -0.001269      0.001080
      3.33026      1.98368      2.86093        -0.000302     -0.001573      0.000606
     -0.06170      4.83212      3.33787         0.000024     -0.002222      0.000256
      6.89531      1.31616      1.89243        -0.000800     -0.000819     -0.000630
      7.81661      1.32467      5.86650         0.000302      0.001573     -0.000606
      3.74069     -0.33544      0.81677        -0.000966     -0.001939     -0.001650
      5.25771      0.41965      4.27289        -0.000835     -0.000068      0.003128
      6.92896      3.72800      0.08736         0.000835     -0.000068     -0.003128
      5.85551     -1.31616      6.25961        -0.000800      0.000819     -0.000630
      3.83090      4.20708      4.91020        -0.000102      0.002018      0.000729
      5.88916      2.88869      4.45454         0.000835      0.000068     -0.003128
      7.40617      3.64379      7.91066         0.000966      0.001939      0.001650
      9.79989      1.73417      1.41004        -0.000977      0.000248     -0.001472
      0.98176      0.24587      1.67037        -0.001319     -0.000545     -0.000254
      0.76174      2.80347      1.60354         0.001325      0.000049      0.000777
      2.38678      5.04251      2.95021         0.000977      0.000248      0.001472
      8.31120     -0.56111      8.04056        -0.000875      0.001269     -0.001080
     10.16511      3.06247      7.05706         0.001319      0.000545      0.000254
     10.99505      2.09034      4.77523         0.000712     -0.001640     -0.000883
     -0.88799      5.39869      8.31938        -0.000712     -0.001640      0.000883
     10.38512      0.50488      7.12389        -0.001325     -0.000049     -0.000777
     12.24837      1.52377      1.02238        -0.000024     -0.002222     -0.000256
      2.70089      0.33544      5.18395        -0.000966      0.001939     -0.001650
      5.57343     -1.65417      4.36372         0.000000     -0.000000      0.000000
     -0.51990      1.42744      2.18359        -0.000000     -0.001615     -0.000000
      6.61323      1.65417     -0.00347         0.000000     -0.000000      0.000000
     -1.55970      5.18925      6.55077         0.000000      0.001615      0.000000
      0.07009      1.79836      5.83547         0.000271      0.000366      0.002842
     10.03697     -1.50999      7.25914        -0.000271      0.000366     -0.002842
      1.10989      4.81833      1.46829         0.000271     -0.000366      0.002842
     11.07678      1.50999      2.89196        -0.000271     -0.000366     -0.002842
      6.21155     -1.28511      8.25417        -0.001100     -0.001529     -0.001189
      4.93531      4.59345      0.47326         0.001100      0.001529      0.001189
      7.25136      1.28511      3.88699        -0.001100      0.001529     -0.001189
      3.89551      2.02324      4.84045         0.001100     -0.001529      0.001189
      9.49995     -1.72437      3.63492        -0.000210     -0.000676     -0.000017
      2.68672      1.58398      0.72533         0.000210     -0.000676      0.000017
      8.46015      1.72437      8.00210        -0.000210      0.000676     -0.000017
      1.64691      5.03272      5.09251         0.000210      0.000676      0.000017
 -----------------------------------------------------------------------------------
    total drift:                                0.000000      0.000000      0.000000
```

Strain 3 is ε₃ = 1%, ε₄ = 1.5%.

```
point 1
DAV:  11    -0.631627437801E+03   -0.21165E-06   -0.11852E-05  4640   0.456E-02
   1 F= -.63162744E+03 E0= -.63162744E+03  d E =-.131616E-14
  in kB     -10.52218    -7.79597   -32.52239     0.95908    -4.72712    -3.48242
  largest force 148.6 meV/Å
point 2
DAV:  21    -0.631648844580E+03    0.49368E-06   -0.30676E-06  2992   0.347E-02
   1 F= -.63164884E+03 E0= -.63164884E+03  d E =-.248900E-23
  in kB      -6.96960    -6.05335   -25.65886     1.23757    -3.43697    -2.27467
  largest force 11.4 meV/Å
point 3
DAV:  12    -0.631649007531E+03    0.12173E-05   -0.33023E-06  3088   0.310E-02
   1 F= -.63164901E+03 E0= -.63164901E+03  d E =-.327586E-21
  in kB      -6.91362    -6.10727   -25.71137     1.21958    -3.54760    -2.32455
  largest force 8.1 meV/Å
point 4
DAV:  13    -0.631648721777E+03    0.32188E-06   -0.23977E-06  2736   0.243E-02
   1 F= -.63164872E+03 E0= -.63164872E+03  d E =-.387347E-20
  in kB      -7.00843    -6.20731   -25.79815     1.24944    -3.57915    -2.39178
  largest force 11.8 meV/Å
point 5
DAV:  14    -0.631648981896E+03   -0.15794E-06   -0.14498E-06  2568   0.200E-02
   1 F= -.63164898E+03 E0= -.63164898E+03  d E =-.350707E-19
  in kB      -7.03561    -6.20485   -25.81730     1.24064    -3.55837    -2.34762
  largest force 13.9 meV/Å
point 6
DAV:  14    -0.631648934283E+03    0.11954E-05   -0.29120E-06  2664   0.269E-02
   1 F= -.63164893E+03 E0= -.63164893E+03  d E =-.993817E-18
  in kB      -7.12243    -6.23913   -25.86620     1.26002    -3.53430    -2.34915
  largest force 21.1 meV/Å
point 7
DAV:  17    -0.631648794765E+03    0.51365E-06   -0.17908E-06  2648   0.211E-02
   1 F= -.63164879E+03 E0= -.63164879E+03  d E =-.275952E-15
  in kB      -6.95311    -6.09117   -25.64701     1.29204    -3.50813    -2.39283
  largest force 9.2 meV/Å
point 8
DAV:  14    -0.631649027480E+03   -0.96588E-07   -0.13923E-06  2640   0.156E-02
   1 F= -.63164903E+03 E0= -.63164903E+03  d E =-.799687E-13
  in kB      -6.89148    -6.04071   -25.57476     1.26270    -3.50514    -2.35324
  largest force 14.0 meV/Å
point 9
DAV:  14    -0.631649055017E+03   -0.87588E-07   -0.85844E-07  2512   0.143E-02
   1 F= -.63164906E+03 E0= -.63164906E+03  d E =-.480414E-54
  in kB      -6.99569    -6.17904   -25.69551     1.24377    -3.51426    -2.32850
  largest force 10.8 meV/Å
point 10
DAV:  14    -0.631649040636E+03   -0.29957E-06   -0.17375E-06  2512   0.191E-02
   1 F= -.63164904E+03 E0= -.63164904E+03  d E =-.240049E-48
  in kB      -7.01596    -6.18576   -25.76801     1.22715    -3.53364    -2.28938
  largest force 15.4 meV/Å
point 11
DAV:  14    -0.631648972039E+03   -0.12627E-06   -0.11988E-06  2568   0.126E-02
   1 F= -.63164897E+03 E0= -.63164897E+03  d E =-.205873E-13
  in kB      -7.09576    -6.23873   -25.84328     1.29813    -3.52263    -2.34450
  largest force 12.2 meV/Å
point 12
DAV:  14    -0.631649044640E+03   -0.14040E-06   -0.20861E-06  2512   0.174E-02
   1 F= -.63164904E+03 E0= -.63164904E+03  d E =-.142284E-11
  in kB      -6.96894    -6.12493   -25.65175     1.24128    -3.50143    -2.32462
  largest force 19.0 meV/Å
point 13
DAV:  14    -0.631649037293E+03   -0.16996E-06   -0.15227E-06  2464   0.138E-02
   1 F= -.63164904E+03 E0= -.63164904E+03  d E =-.890700E-46
  in kB      -7.02603    -6.20067   -25.71933     1.27516    -3.54424    -2.32523
  largest force 11.9 meV/Å
point 14
DAV:  14    -0.631648975688E+03   -0.57014E-07   -0.12468E-06  2520   0.169E-02
   1 F= -.63164898E+03 E0= -.63164898E+03  d E =-.785275E-46
  in kB      -7.09552    -6.26503   -25.87775     1.25577    -3.49941    -2.34315
  largest force 16.3 meV/Å
point 15
DAV:  14    -0.631649056369E+03   -0.73138E-07   -0.88564E-07  2504   0.132E-02
   1 F= -.63164906E+03 E0= -.63164906E+03  d E =-.808294E-46
  in kB      -7.04177    -6.19916   -25.75645     1.25871    -3.49346    -2.33152
  largest force 13.1 meV/Å
point 16
DAV:  14    -0.631649026407E+03   -0.75030E-07   -0.88156E-07  2368   0.117E-02
   1 F= -.63164903E+03 E0= -.63164903E+03  d E =-.640456E-46
  in kB      -7.06398    -6.22575   -25.74705     1.22608    -3.49674    -2.36521
  largest force 8.6 meV/Å
point 17
DAV:  14    -0.631649027851E+03   -0.12109E-06   -0.11900E-06  2440   0.132E-02
   1 F= -.63164903E+03 E0= -.63164903E+03  d E =-.114529E-45
  in kB      -7.08909    -6.25376   -25.85314     1.25153    -3.50060    -2.33629
  largest force 9.9 meV/Å
point 18
DAV:  14    -0.631649051916E+03    0.41851E-07   -0.10258E-06  2560   0.169E-02
   1 F= -.63164905E+03 E0= -.63164905E+03  d E =-.732148E-46
  in kB      -7.00870    -6.15770   -25.79179     1.24068    -3.51848    -2.30534
  largest force 6.2 meV/Å
point 19
DAV:  14    -0.631649052701E+03   -0.17528E-07   -0.18318E-07  2368   0.659E-03
   1 F= -.63164905E+03 E0= -.63164905E+03  d E =-.748695E-46
  in kB      -7.04063    -6.19063   -25.82493     1.24074    -3.52021    -2.30520
  largest force 3.9 meV/Å
```

The last point's cell, positions and forces are:

```
  volume of cell :      779.69
      direct lattice vectors                 reciprocal lattice vectors
     0.000000000  6.683526800  0.050126500     0.037807702  0.149563088  0.007802065
    -2.079604500  0.065507700  8.821707100     0.000060018 -0.000850330  0.113377208
    13.226469200 -3.341815400 -0.032065300     0.075615404 -0.000133698  0.017826356

 POSITION                                       TOTAL-FORCE (eV/Angst)
 -----------------------------------------------------------------------------------
      2.29532      4.75508      7.35330         0.000664      0.000020      0.000855
     -1.10594      1.83774      7.78322        -0.000591     -0.000277      0.000711
      7.31406     -0.86241      3.85669        -0.000755     -0.000207      0.000546
      8.85155     -1.34786      1.48647        -0.000664     -0.000020     -0.000855
      1.80848      2.81044      5.15300        -0.000304     -0.001344      0.001483
      4.87059      2.45361      0.55303         0.000892     -0.000291     -0.000866
      5.29884      4.71851      2.52447         0.001027      0.001524     -0.001890
      4.22959     -0.36207      8.75159         0.000529     -0.000722     -0.000600
      4.25110      2.03376      6.90915         0.000351     -0.002625     -0.000165
      6.27627      0.95360      8.28674        -0.000892      0.000291      0.000866
      9.33838      0.59678      3.68677         0.000304      0.001344     -0.001483
      8.77911     -1.72891      5.80355         0.001317     -0.001254     -0.001950
     -0.26128      3.88115      6.07687         0.000329     -0.000617      0.000851
     -0.06227     -0.21176      6.07316         0.001016     -0.000417      0.000547
      1.32714      1.63440      7.41462        -0.001166     -0.000055      0.001056
      8.46272      3.03852      3.60606        -0.000791      0.000197     -0.000200
     11.40814     -0.47394      2.76290        -0.000329      0.000617     -0.000851
     12.03649     -2.04919      0.39595        -0.000188      0.001505     -0.002878
      0.14695      1.32109      3.99584        -0.001026      0.001754      0.001571
     11.20914      3.61898      2.76661        -0.001016      0.000417     -0.000547
     11.21340     -1.49238      5.43104        -0.000600      0.001326      0.001184
      2.85982      3.92592      0.78577        -0.000781     -0.002105     -0.000717
      3.32801      2.00209      2.91555         0.001369     -0.002084      0.000786
     -0.06654      4.89960      3.40873         0.000600     -0.001326     -0.001184
      6.89576      1.37346      1.93062        -0.000351      0.002625      0.000165
      7.81885      1.40513      5.92421        -0.001369      0.002084     -0.000786
      3.72165     -0.31905      0.80509        -0.000191     -0.001115     -0.000537
      5.26722      0.46293      4.34195        -0.000041      0.000556      0.001543
      6.91727      3.76929      0.08818        -0.000529      0.000722      0.000600
      5.84802     -1.31129      6.31530        -0.001027     -0.001524      0.001890
      3.83281      4.26963      4.98308         0.000755      0.000207     -0.000546
      5.87965      2.94429      4.49782         0.000041     -0.000556     -0.001543
      7.42521      3.72627      8.03468         0.000191      0.001115      0.000537
      9.81973      1.77282      1.42515         0.001166      0.000055     -0.001056
      0.96856      0.26931      1.66295        -0.001016     -0.000221     -0.000212
      0.76716      2.86078      1.63061        -0.000693     -0.000278      0.000239
      2.36775      5.13613      3.03622        -0.001317      0.001254      0.001950
      8.28704     -0.51870      8.05400         0.000781      0.002105      0.000717
     10.17831      3.13790      7.17682         0.001016      0.000221      0.000212
     10.99991      2.08613      4.84392         0.001026     -0.001754     -0.001571
     -0.88963      5.45641      8.44381         0.000188     -0.001505      0.002878
     10.37970      0.54644      7.20916         0.000693      0.000278     -0.000239
     12.25281      1.56948      1.05654         0.000591      0.000277     -0.000711
      2.68414      0.36870      5.23371         0.000791     -0.000197      0.000200
      5.57343     -1.63815      4.39482         0.000000      0.000000      0.000000
     12.70267     -1.86174      2.17920         0.000163      0.000129      0.000814
      6.61323      1.67086      0.00903         0.000000      0.000000      0.000000
     -1.55581      5.26896      6.66057        -0.000163     -0.000129     -0.000814
      0.06921      1.84745      5.90643         0.000335     -0.001165     -0.001075
     10.03713     -1.48477      7.30790        -0.001250     -0.000336      0.001165
      1.10973      4.89199      1.53187         0.001250      0.000336     -0.001165
     11.07765      1.55977      2.93334        -0.000335      0.001165      0.001075
      6.21565     -1.25586      8.31575         0.000402      0.000095     -0.002041
      4.93122      4.66308      0.52401        -0.000402     -0.000095      0.002041
      7.25556      1.34291      3.93427        -0.000207     -0.000058      0.002134
      3.89131      2.06431      4.90550         0.000207      0.000058     -0.002134
      9.49312     -1.69964      3.64368        -0.000491     -0.001914      0.003351
      2.69171      1.62878      0.75273         0.000378      0.002905      0.000067
      8.45516      1.77843      8.08704        -0.000378     -0.002905     -0.000067
      1.65374      5.10686      5.19609         0.000491      0.001914     -0.003351
 -----------------------------------------------------------------------------------
    total drift:                                0.000000     -0.000000      0.000000
```

Strain 3 reversed is ε₃ = −1%, ε₄ = −1.5%.

```
point 1
DAV:  11    -0.631615330519E+03   -0.27475E-06   -0.17856E-05  5104   0.427E-02
   1 F= -.63161533E+03 E0= -.63161533E+03  d E =-.138284E-29
  in kB       2.87628     0.12643    27.43424    -1.07183     4.81397     4.13213
  largest force 187.2 meV/Å
point 2
DAV:  16    -0.631639472871E+03   -0.22229E-05   -0.12836E-05  4240   0.384E-02
   1 F= -.63163947E+03 E0= -.63163947E+03  d E =-.140884E-13
  in kB      -1.78527    -2.65212    17.64036    -1.02629     3.23859     2.37461
  largest force 20.8 meV/Å
point 3
DAV:  12    -0.631639977467E+03   -0.51407E-06   -0.34186E-06  3504   0.259E-02
   1 F= -.63163998E+03 E0= -.63163998E+03  d E =-.108597E-41
  in kB      -1.51950    -2.28041    17.71807    -0.97364     3.20456     2.47771
  largest force 22.5 meV/Å
point 4
DAV:  22    -0.631545239202E+03    0.22310E-05   -0.50155E-06  3424   0.401E-02
   1 F= -.63154524E+03 E0= -.63154524E+03  d E =-.144160E-16
  in kB      -2.66847    -2.16933    12.89898    -0.53926     2.76390     3.43851
  largest force 242.5 meV/Å
point 5
DAV:  16    -0.631638607715E+03    0.26218E-05   -0.49887E-06  3808   0.292E-02
   1 F= -.63163861E+03 E0= -.63163861E+03  d E =-.179746E-26
  in kB      -1.73597    -2.41907    17.12680    -0.86484     3.21967     2.69138
  largest force 50.9 meV/Å
point 6
DAV:  19    -0.631640272170E+03    0.17577E-05   -0.24681E-06  3264   0.288E-02
   1 F= -.63164027E+03 E0= -.63164027E+03  d E =-.452098E-26
  in kB      -0.52301    -1.31260    18.84648    -0.95918     3.28375     2.64192
  largest force 15.6 meV/Å
point 7
DAV:  14    -0.631640418711E+03   -0.13824E-07   -0.26719E-06  2672   0.213E-02
   1 F= -.63164042E+03 E0= -.63164042E+03  d E =-.159189E-25
  in kB      -0.95228    -1.77694    18.66796    -1.03121     3.40898     2.79465
  largest force 24.2 meV/Å
point 8
DAV:  14    -0.631640649743E+03   -0.10914E-08   -0.12924E-06  2648   0.150E-02
   1 F= -.63164065E+03 E0= -.63164065E+03  d E =-.189234E-25
  in kB      -1.17328    -1.96253    18.32414    -1.02813     3.38274     2.66699
  largest force 13.5 meV/Å
point 9
DAV:  17    -0.631638657857E+03   -0.83677E-06   -0.10110E-05  4496   0.515E-02
   1 F= -.63163866E+03 E0= -.63163866E+03  d E =-.838338E-26
  in kB      -1.90993    -2.63860    17.32586    -1.15134     3.41848     2.22571
  largest force 34.3 meV/Å
point 10
DAV:  16    -0.631640597828E+03   -0.15807E-05   -0.51582E-06  3944   0.343E-02
   1 F= -.63164060E+03 E0= -.63164060E+03  d E =-.181740E-25
  in kB      -0.06984    -0.84678    19.41165    -1.08779     3.36840     2.50600
  largest force 10.0 meV/Å
point 11
DAV:  14    -0.631640089373E+03   -0.48800E-06   -0.30128E-06  2776   0.285E-02
   1 F= -.63164009E+03 E0= -.63164009E+03  d E =-.596064E-26
  in kB      -1.34590    -2.20778    18.12747    -1.11256     3.42563     2.46949
  largest force 17.5 meV/Å
point 12
DAV:  14    -0.631640705732E+03   -0.23169E-05   -0.19258E-06  2760   0.229E-02
   1 F= -.63164071E+03 E0= -.63164071E+03  d E =-.200865E-25
  in kB      -1.06577    -1.89085    18.42150    -1.11151     3.39220     2.54724
  largest force 7.3 meV/Å
point 13
DAV:  14    -0.631640705310E+03   -0.12884E-06   -0.17590E-06  2576   0.196E-02
   1 F= -.63164071E+03 E0= -.63164071E+03  d E =-.930628E-26
  in kB      -1.20123    -2.06093    18.28080    -1.07826     3.42810     2.63576
  largest force 13.0 meV/Å
point 14
DAV:  14    -0.631640492060E+03   -0.14803E-06   -0.25636E-06  2712   0.251E-02
   1 F= -.63164049E+03 E0= -.63164049E+03  d E =-.389555E-26
  in kB      -0.94543    -1.81071    18.61814    -1.04486     3.44955     2.76817
  largest force 14.1 meV/Å
point 15
DAV:  14    -0.631640712120E+03    0.54250E-07   -0.24105E-06  3712   0.246E-02
   1 F= -.63164071E+03 E0= -.63164071E+03  d E =-.790217E-16
  in kB      -1.36215    -2.18960    18.12400    -1.10769     3.39404     2.54297
  largest force 7.2 meV/Å
point 16
DAV:  15    -0.631640845869E+03   -0.23482E-05   -0.16461E-05  5128   0.447E-02
   1 F= -.63164085E+03 E0= -.63164085E+03  d E =-.377755E-41
  in kB      -0.37875    -1.17044    19.21434    -1.10140     3.40407     2.74651
  largest force 13.3 meV/Å
point 17
DAV:  17    -0.631606513507E+03   -0.19760E-06   -0.27270E-06  3536   0.301E-02
   1 F= -.63160651E+03 E0= -.63160651E+03  d E =-.297985E-28
  in kB      -0.49449    -0.94980    18.41929    -1.00613     3.37854     3.66574
  largest force 87.2 meV/Å
point 18
DAV:  17    -0.631639568796E+03    0.65559E-06   -0.11411E-05  4192   0.339E-02
   1 F= -.63163957E+03 E0= -.63163957E+03  d E =-.807994E-29
  in kB      -0.39619    -1.24881    19.29852    -0.98963     3.36374     3.05002
  largest force 10.1 meV/Å
point 19
DAV:  20    -0.631640747826E+03   -0.24920E-05   -0.13860E-05  3904   0.291E-02
   1 F= -.63164075E+03 E0= -.63164075E+03  d E =-.407243E-27
  in kB      -0.77547    -1.58972    18.84406    -1.07196     3.39121     2.85029
  largest force 8.2 meV/Å
point 20
DAV:  16    -0.631640705838E+03    0.16962E-05   -0.34469E-06  3264   0.430E-02
   1 F= -.63164071E+03 E0= -.63164071E+03  d E =-.212348E-26
  in kB      -0.98890    -1.84377    18.47223    -1.10929     3.39350     2.54938
  largest force 17.0 meV/Å
point 21
DAV:  14    -0.631640713874E+03   -0.21268E-07   -0.41601E-07  2536   0.919E-03
   1 F= -.63164071E+03 E0= -.63164071E+03  d E =-.582697E-26
  in kB      -1.34360    -2.18472    18.13500    -1.10822     3.39343     2.54942
  largest force 8.3 meV/Å
point 22
DAV:  14    -0.631640714125E+03   -0.12478E-07   -0.91892E-08  2376   0.458E-03
   1 F= -.63164071E+03 E0= -.63164071E+03  d E =-.899245E-26
  in kB      -1.35733    -2.19758    18.12283    -1.10810     3.39404     2.54974
  largest force 7.7 meV/Å
```

The last point's cell, positions and forces are:

```
  volume of cell :      764.25
      direct lattice vectors                 reciprocal lattice vectors
     0.000000000  6.683526800 -0.050126500     0.037807702  0.149698305  0.010226813
    -2.079604500 -0.065507700  8.647019900     0.000060018  0.000867509  0.115667785
    13.226469200 -3.341711400  0.018199900     0.075615404  0.000136399  0.018186505

 POSITION                                       TOTAL-FORCE (eV/Angst)
 -----------------------------------------------------------------------------------
      2.28359      4.60263      7.11059         0.001177      0.004227      0.001783
     -1.09709      1.77095      7.62639        -0.000665      0.000016     -0.000521
      7.31515     -0.93497      3.78163        -0.000059      0.000220      0.003481
      8.86327     -1.32632      1.50450        -0.001177     -0.004227     -0.001783
      1.79430      2.75330      4.97832         0.000477     -0.000004      0.001506
      4.87673      2.43369      0.52759         0.000714     -0.000669     -0.001021
      5.27748      4.65072      2.41276         0.003164      0.002361     -0.002185
      4.21462     -0.50185      8.54535        -0.000253      0.000356      0.000640
      4.25112      1.97810      6.76314         0.001020     -0.000337     -0.002813
      6.27014      0.84262      8.08750        -0.000714      0.000669      0.001021
      9.35257      0.52300      3.63677        -0.000477      0.000004     -0.001506
      8.74734     -1.81056      5.74170         0.001669     -0.005484     -0.000390
     -0.29274      3.80977      5.85497        -0.000125     -0.000824     -0.000502
     -0.06639     -0.27939      5.98286        -0.000342      0.000176     -0.000229
      1.36225      1.53538      7.22386        -0.002262     -0.003205     -0.000389
      8.44870      2.96695      3.50105         0.000860      0.000879     -0.002174
     11.43961     -0.53346      2.76012         0.000125      0.000824      0.000502
     12.01980     -2.08970      0.42847        -0.000062      0.005209      0.001471
      0.17210      1.17563      3.90611         0.003689      0.004354     -0.001042
     11.21325      3.55570      2.63224         0.000342     -0.000176      0.000229
     11.20447     -1.59282      5.34716         0.000132     -0.000411     -0.000445
      2.83253      3.87799      0.63629         0.002785      0.002761      0.002253
      3.34270      1.99596      2.81181        -0.001708     -0.006443      0.003869
     -0.05761      4.86913      3.26794        -0.000132      0.000411      0.000445
      6.89574      1.29821      1.85195        -0.001020      0.000337      0.002813
      7.80417      1.28035      5.80328         0.001708      0.006443     -0.003869
      3.73710     -0.35557      0.79339        -0.001795      0.000008     -0.000987
      5.26052      0.39888      4.23331         0.000034      0.000174      0.002014
      6.93225      3.77816      0.06974         0.000253     -0.000356     -0.000640
      5.86939     -1.37441      6.20233        -0.003164     -0.002361      0.002185
      3.83171      4.21128      4.83346         0.000059     -0.000220     -0.003481
      5.88634      2.87743      4.38178        -0.000034     -0.000174     -0.002014
      7.40976      3.63187      7.82171         0.001795     -0.000008      0.000987
      9.78461      1.74093      1.39124         0.002262      0.003205      0.000389
      0.97859      0.22258      1.63226        -0.001256      0.000864     -0.000901
      0.77234      2.81529      1.59399         0.000282      0.000611      0.000160
      2.39953      5.08687      2.87339        -0.001669      0.005484      0.000390
      8.31433     -0.60168      7.97880        -0.002785     -0.002761     -0.002253
     10.16827      3.05373      6.98283         0.001256     -0.000864      0.000901
     10.97476      2.10068      4.70898        -0.003689     -0.004354      0.001042
     -0.87294      5.36601      8.18663         0.000062     -0.005209     -0.001471
     10.37452      0.46102      7.02111        -0.000282     -0.000611     -0.000160
     12.24395      1.50536      0.98871         0.000665     -0.000016      0.000521
      2.69816      0.30936      5.11405        -0.000860     -0.000879      0.002174
      5.57343     -1.70361      4.33261        -0.000000     -0.000000      0.000000
     -0.51246      1.41986      2.15968        -0.000272      0.001058     -0.001079
      6.61323      1.67091     -0.01596        -0.000000     -0.000000      0.000000
     11.65933      1.85645      6.45541         0.000272     -0.001058      0.001079
      0.07217      1.78601      5.76511        -0.000629      0.005158      0.000537
     10.03436     -1.56504      7.20472         0.001396      0.001273     -0.002238
      1.11250      4.84135      1.41037        -0.001396     -0.001273      0.002238
     11.07469      1.49030      2.84998         0.000629     -0.005158     -0.000537
      6.21342     -1.35120      8.18767         0.000902      0.000516     -0.000199
      4.93345      4.62750      0.42742        -0.000902     -0.000516      0.000199
      7.25389      1.26252      3.83421        -0.000760      0.001746     -0.001480
      3.89297      2.01379      4.78088         0.000760     -0.001746      0.001480
      9.49899     -1.78096      3.61102         0.001197      0.000475      0.001488
      2.69166      1.57911      0.70886        -0.001104     -0.000149     -0.002916
      8.45520      1.69719      7.90624         0.001104      0.000149      0.002916
      1.64787      5.05727      5.00408        -0.001197     -0.000475     -0.001488
 -----------------------------------------------------------------------------------
    total drift:                                0.000000     -0.000000      0.000000
```

Strain 4 is ε₅ = 1.5%, ε₆ = 1.5%.

```
point 1
DAV:  11    -0.631649841578E+03   -0.49642E-06   -0.15932E-05  5032   0.430E-02
   1 F= -.63164984E+03 E0= -.63164984E+03  d E =-.324607E-35
  in kB      -0.70716    -1.36747    -9.27283    -9.60414     1.06054    -7.61752
  largest force 143.3 meV/Å
point 2
DAV:  15    -0.631666403026E+03   -0.97432E-06   -0.55054E-06  3864   0.289E-02
   1 F= -.63166640E+03 E0= -.63166640E+03  d E =-.450260E-21
  in kB       0.48894    -0.45578    -7.46239    -6.88458     1.19876    -5.32004
  largest force 14.1 meV/Å
point 3
DAV:  19    -0.631667299576E+03   -0.27373E-05   -0.14202E-05  4072   0.329E-02
   1 F= -.63166730E+03 E0= -.63166730E+03  d E =-.128701E-11
  in kB       0.32078    -0.88381    -7.80022    -6.82237     1.18541    -5.42618
  largest force 15.4 meV/Å
point 4
DAV:  30    -0.631629371118E+03    0.62615E-06   -0.17145E-06  2704   0.210E-02
   1 F= -.63162937E+03 E0= -.63162937E+03  d E =-.240952E-51
  in kB       0.72456    -1.90700   -10.27985    -6.51127     1.29469    -6.92082
  largest force 130.0 meV/Å
point 5
DAV:  16    -0.631666893469E+03   -0.40867E-06   -0.12966E-05  4664   0.471E-02
   1 F= -.63166689E+03 E0= -.63166689E+03  d E =-.573296E-54
  in kB       0.61855    -0.93292    -7.70451    -6.80731     1.18810    -5.58256
  largest force 28.6 meV/Å
point 6
DAV:  22    -0.631667641299E+03   -0.82340E-06   -0.28785E-06  2856   0.303E-02
   1 F= -.63166764E+03 E0= -.63166764E+03  d E =-.158416E-52
  in kB      -0.91334    -2.14519    -8.92553    -6.89648     1.17290    -5.51729
  largest force 64.3 meV/Å
point 7
DAV:  14    -0.631667507610E+03   -0.65599E-06   -0.24488E-06  2952   0.209E-02
   1 F= -.63166751E+03 E0= -.63166751E+03  d E =-.176382E-52
  in kB       0.42556    -0.90879    -7.76110    -6.92667     1.15589    -5.61468
  largest force 16.3 meV/Å
point 8
DAV:  14    -0.631667300056E+03   -0.13431E-06   -0.17600E-06  2816   0.214E-02
   1 F= -.63166730E+03 E0= -.63166730E+03  d E =-.424267E-52
  in kB       0.01072    -1.16715    -8.10531    -6.79485     1.21373    -5.68735
  largest force 19.8 meV/Å
point 9
DAV:  14    -0.631667812469E+03    0.42535E-06   -0.21405E-06  2848   0.234E-02
   1 F= -.63166781E+03 E0= -.63166781E+03  d E =-.353733E-52
  in kB       0.28544    -0.97888    -7.87989    -6.85926     1.18808    -5.58907
  largest force 12.2 meV/Å
point 10
DAV:  14    -0.631667846120E+03   -0.22429E-06   -0.28824E-06  2680   0.215E-02
   1 F= -.63166785E+03 E0= -.63166785E+03  d E =-.200444E-52
  in kB       0.28457    -0.87186    -7.84531    -6.81351     1.28379    -5.48720
  largest force 12.6 meV/Å
point 11
DAV:  14    -0.631667929033E+03    0.62646E-08   -0.80061E-07  2560   0.141E-02
   1 F= -.63166793E+03 E0= -.63166793E+03  d E =-.958924E-52
  in kB       0.16327    -1.04748    -7.95002    -6.84887     1.24230    -5.52509
  largest force 6.4 meV/Å
point 12
DAV:  14    -0.631667998178E+03   -0.39036E-07   -0.81641E-07  2560   0.124E-02
   1 F= -.63166800E+03 E0= -.63166800E+03  d E =-.287871E-51
  in kB       0.14537    -1.04725    -7.94899    -6.86381     1.23461    -5.51218
  largest force 7.2 meV/Å
point 13
DAV:  14    -0.631668008652E+03   -0.13045E-06   -0.11925E-06  2416   0.145E-02
   1 F= -.63166801E+03 E0= -.63166801E+03  d E =-.106206E-51
  in kB       0.14552    -1.01807    -7.96483    -6.84239     1.24370    -5.50201
  largest force 11.2 meV/Å
point 14
DAV:  14    -0.631668002607E+03   -0.34772E-07   -0.52947E-07  2536   0.885E-03
   1 F= -.63166800E+03 E0= -.63166800E+03  d E =-.111021E-51
  in kB       0.16754    -1.04915    -7.97211    -6.81594     1.24981    -5.52194
  largest force 7.2 meV/Å
point 15
DAV:  14    -0.631668020896E+03   -0.88119E-07   -0.98582E-07  2560   0.110E-02
   1 F= -.63166802E+03 E0= -.63166802E+03  d E =-.293569E-51
  in kB       0.16627    -1.00672    -7.92858    -6.85971     1.27405    -5.49136
  largest force 10.0 meV/Å
point 16
DAV:  14    -0.631668045343E+03    0.45620E-08   -0.13312E-06  2576   0.159E-02
   1 F= -.63166805E+03 E0= -.63166805E+03  d E =-.176661E-51
  in kB       0.20827    -0.96549    -7.88614    -6.81506     1.21932    -5.48406
  largest force 5.3 meV/Å
point 17
DAV:  14    -0.631668046187E+03   -0.32844E-07   -0.32507E-07  2356   0.855E-03
   1 F= -.63166805E+03 E0= -.63166805E+03  d E =-.191995E-51
  in kB       0.15937    -1.01387    -7.93556    -6.81468     1.21855    -5.48401
  largest force 3.9 meV/Å
```

The last point's cell, positions and forces are:

```
  volume of cell :      771.93
      direct lattice vectors                 reciprocal lattice vectors
     0.050126500  6.683526800  0.000000000     0.036622147  0.149346938  0.008727142
    -2.014096800 -0.015597000  8.718766500    -0.000798856  0.000005991  0.114510593
    13.201354000 -3.242564900  0.092265800     0.075488869 -0.000566167  0.017437451

 POSITION                                       TOTAL-FORCE (eV/Angst)
 -----------------------------------------------------------------------------------
      2.38094      4.69863      7.24795        -0.000008     -0.000106      0.000085
     -1.02508      1.80770      7.69183        -0.000163     -0.001552     -0.001631
      7.34441     -0.84509      3.88770        -0.000667      0.000959      0.000357
      8.85644     -1.27327      1.56309         0.000008      0.000106     -0.000085
      1.85911      2.80101      5.05839        -0.000934      0.000063     -0.002703
      4.89643      2.48081      0.56686        -0.000556      0.000437      0.000221
      5.35805      4.74928      2.50094        -0.000116      0.003063     -0.000510
      4.28168     -0.39313      8.69055        -0.000517      0.000347     -0.002093
      4.31631      2.02641      6.86210         0.000490     -0.001119     -0.001137
      6.34095      0.94455      8.24417         0.000556     -0.000437     -0.000221
      9.37827      0.62435      3.75264         0.000934     -0.000063      0.002703
      8.80992     -1.73249      5.84193        -0.001022     -0.000222      0.002621
     -0.21518      3.84119      5.93370        -0.001258     -0.000063     -0.000473
     -0.04109     -0.24454      6.04425         0.000558      0.000425      0.002281
      1.41546      1.60352      7.31525         0.000133      0.003245     -0.001032
      8.51572      3.06566      3.60741         0.000550      0.000125      0.000150
     11.45257     -0.41583      2.87733         0.001258      0.000063      0.000473
     12.03134     -1.89496      0.51882         0.001550     -0.002155     -0.000589
      0.22964      1.21848      3.94707        -0.001709      0.000041     -0.000900
     11.27848      3.66991      2.76678        -0.000558     -0.000425     -0.002281
     11.25107     -1.46986      5.47191        -0.000408      0.002891     -0.000486
      2.89794      3.93395      0.76057         0.000453      0.001479      0.000796
      3.38580      2.00043      2.88530         0.001399      0.000643     -0.000554
     -0.01369      4.89523      3.33912         0.000408     -0.002891      0.000486
      6.92107      1.39895      1.94893        -0.000490      0.001119      0.001137
      7.85159      1.42494      5.92573        -0.001399     -0.000643      0.000554
      3.71815     -0.30988      0.80938         0.000037     -0.000184     -0.002757
      5.30701      0.47053      4.34109         0.000107      0.001745      0.001029
      6.95570      3.81849      0.12048         0.000517     -0.000347      0.002093
      5.87933     -1.32392      6.31009         0.000116     -0.003063      0.000510
      3.89298      4.27045      4.92333         0.000667     -0.000959     -0.000357
      5.93037      2.95483      4.46994        -0.000107     -0.001745     -0.001029
      7.51924      3.73524      8.00166        -0.000037      0.000184      0.002757
      9.82192      1.82185      1.49578        -0.000133     -0.003245      0.001032
      0.98642      0.25591      1.60239         0.000981      0.000422     -0.000590
      0.82175      2.84807      1.64736        -0.000042     -0.000343      0.000186
      2.42746      5.15786      2.96910         0.001022      0.000222     -0.002621
      8.33944     -0.50859      8.05046        -0.000453     -0.001479     -0.000796
     10.25096      3.16946      7.20864        -0.000981     -0.000422      0.000590
     11.00775      2.20688      4.86396         0.001709     -0.000041      0.000900
     -0.79396      5.32033      8.29222        -0.001550      0.002155      0.000589
     10.41563      0.57730      7.16367         0.000042      0.000343     -0.000186
     12.26247      1.61767      1.11920         0.000163      0.001552      0.001631
      2.72166      0.35970      5.20362        -0.000550     -0.000125     -0.000150
      5.59363     -1.62908      4.40552        -0.000000      0.000000     -0.000000
     -0.47492      1.45193      2.18949         0.000329     -0.000683      0.000417
      6.62574      1.72048      0.04613        -0.000000      0.000000     -0.000000
     11.71231      1.97344      6.62154        -0.000329      0.000683     -0.000417
      0.13602      1.81358      5.82924        -0.000559     -0.000330     -0.003849
     10.08670     -1.45392      7.32683        -0.000298     -0.001465     -0.001198
      1.15068      4.87929      1.48420         0.000298      0.001465      0.001198
     11.10137      1.61178      2.98179         0.000559      0.000330      0.003849
      6.26370     -1.25781      8.30217         0.000023      0.001964      0.000043
      4.97368      4.68318      0.50887        -0.000023     -0.001964     -0.000043
      7.30158      1.36316      3.94028         0.000444     -0.000037     -0.000588
      3.93580      2.06220      4.87075        -0.000444      0.000037      0.000588
      9.51608     -1.67787      3.69800        -0.001394     -0.001750     -0.000706
      2.71714      1.64241      0.74856         0.000745      0.001326      0.000112
      8.52024      1.78296      8.06247        -0.000745     -0.001326     -0.000112
      1.72131      5.10323      5.11303         0.001394      0.001750      0.000706
 -----------------------------------------------------------------------------------
    total drift:                                0.000000     -0.000000     -0.000000
```

Strain 4 reversed is ε₅ = −1.5%, ε₆ = −1.5%.

```
point 1
DAV:  11    -0.631647157617E+03   -0.31477E-06   -0.21687E-05  5336   0.442E-02
   1 F= -.63164716E+03 E0= -.63164716E+03  d E =-.257704E-11
  in kB      -6.45352    -5.71849     2.12427     9.41841    -0.97044     7.91821
  largest force 151.5 meV/Å
point 2
DAV:  14    -0.631663558849E+03   -0.14885E-05   -0.13203E-05  4552   0.460E-02
   1 F= -.63166356E+03 E0= -.63166356E+03  d E =-.322563E-45
  in kB      -8.08390    -7.17705    -0.32673     6.74543    -1.15062     5.60213
  largest force 23.2 meV/Å
point 3
DAV:  21    -0.631663425208E+03   -0.75916E-06   -0.28801E-06  2752   0.258E-02
   1 F= -.63166343E+03 E0= -.63166343E+03  d E =-.343543E-32
  in kB      -6.98567    -5.99275     0.77383     6.88185    -1.23181     5.80051
  largest force 13.6 meV/Å
point 4
DAV:  22    -0.631662033114E+03    0.41138E-06   -0.32708E-06  2640   0.347E-02
   1 F= -.63166203E+03 E0= -.63166203E+03  d E =-.837026E-24
  in kB      -7.83549    -6.75393    -0.09749     7.00455    -1.20715     5.88509
  largest force 19.8 meV/Å
point 5
DAV:  19    -0.631663601654E+03    0.19289E-05   -0.44686E-06  2776   0.319E-02
   1 F= -.63166360E+03 E0= -.63166360E+03  d E =-.971372E-21
  in kB      -7.14988    -6.12386     0.63959     6.99522    -1.18204     5.88322
  largest force 16.6 meV/Å
point 6
DAV:  18    -0.631663538310E+03   -0.23719E-06   -0.28384E-06  2640   0.265E-02
   1 F= -.63166354E+03 E0= -.63166354E+03  d E =-.284614E-19
  in kB      -7.86958    -6.95207    -0.08867     7.10097    -1.11779     5.96980
  largest force 25.4 meV/Å
point 7
DAV:  14    -0.631663626529E+03    0.11245E-05   -0.32158E-06  3040   0.246E-02
   1 F= -.63166363E+03 E0= -.63166363E+03  d E =-.134445E-18
  in kB      -7.46189    -6.54795     0.25577     6.95257    -1.13910     5.81378
  largest force 19.6 meV/Å
point 8
DAV:  14    -0.631662739769E+03   -0.33936E-06   -0.36630E-06  3432   0.241E-02
   1 F= -.63166274E+03 E0= -.63166274E+03  d E =-.108775E-16
  in kB      -8.21680    -7.21183    -0.57392     6.39014    -1.25543     5.43911
  largest force 31.0 meV/Å
point 9
DAV:  23    -0.631664186163E+03   -0.17676E-05   -0.13387E-05  3896   0.289E-02
   1 F= -.63166419E+03 E0= -.63166419E+03  d E =-.118047E-16
  in kB      -8.10162    -7.14861    -0.35385     6.73212    -1.18660     5.69289
  largest force 9.2 meV/Å
point 10
DAV:  14    -0.631664058450E+03   -0.27535E-06   -0.24175E-06  2776   0.193E-02
   1 F= -.63166406E+03 E0= -.63166406E+03  d E =-.134650E-15
  in kB      -8.07199    -7.02616    -0.29376     6.61615    -1.22333     5.61600
  largest force 25.0 meV/Å
point 11
DAV:  14    -0.631664363529E+03   -0.36142E-06   -0.26698E-06  2736   0.248E-02
   1 F= -.63166436E+03 E0= -.63166436E+03  d E =-.427644E-16
  in kB      -8.05665    -7.08488    -0.30969     6.79286    -1.17422     5.74263
  largest force 11.8 meV/Å
point 12
DAV:  16    -0.631664287160E+03    0.21472E-05   -0.21780E-06  2616   0.214E-02
   1 F= -.63166429E+03 E0= -.63166429E+03  d E =-.572151E-16
  in kB      -7.76757    -6.85688    -0.06011     6.77219    -1.16114     5.75243
  largest force 11.2 meV/Å
point 13
DAV:  18    -0.631661624323E+03    0.63805E-06   -0.14226E-05  4784   0.492E-02
   1 F= -.63166162E+03 E0= -.63166162E+03  d E =-.125101E-15
  in kB      -7.20377    -6.46053     0.37841     6.65175    -1.14517     5.76103
  largest force 35.8 meV/Å
point 14
DAV:  25    -0.631664134304E+03    0.19591E-06   -0.44818E-06  3784   0.369E-02
   1 F= -.63166413E+03 E0= -.63166413E+03  d E =-.109154E-15
  in kB      -7.77416    -6.89101    -0.06950     6.70552    -1.18238     5.74912
  largest force 46.4 meV/Å
point 15
DAV:  14    -0.631664334353E+03   -0.10715E-06   -0.10763E-06  2544   0.153E-02
   1 F= -.63166433E+03 E0= -.63166433E+03  d E =-.163429E-15
  in kB      -8.01472    -7.10518    -0.28787     6.72997    -1.17395     5.73865
  largest force 7.3 meV/Å
point 16
DAV:  14    -0.631664374054E+03   -0.84576E-07   -0.98262E-07  2496   0.116E-02
   1 F= -.63166437E+03 E0= -.63166437E+03  d E =-.201209E-15
  in kB      -8.04399    -7.11495    -0.31699     6.75395    -1.19036     5.74293
  largest force 7.3 meV/Å
point 17
DAV:  14    -0.631664402319E+03   -0.82779E-07   -0.75531E-07  2464   0.106E-02
   1 F= -.63166440E+03 E0= -.63166440E+03  d E =-.238012E-15
  in kB      -8.01362    -7.07737    -0.27078     6.75248    -1.14650     5.77725
  largest force 7.0 meV/Å
point 18
DAV:  14    -0.631664410240E+03   -0.52220E-07   -0.72222E-07  2392   0.108E-02
   1 F= -.63166441E+03 E0= -.63166441E+03  d E =-.158300E-15
  in kB      -8.00294    -7.07045    -0.24076     6.76069    -1.18045     5.76328
  largest force 8.8 meV/Å
point 19
DAV:  14    -0.631664402485E+03   -0.22344E-07   -0.62887E-07  2416   0.108E-02
   1 F= -.63166440E+03 E0= -.63166440E+03  d E =-.256313E-15
  in kB      -8.02181    -7.08719    -0.28074     6.75121    -1.14627     5.77742
  largest force 9.4 meV/Å
point 20
DAV:  14    -0.631664402747E+03   -0.12362E-07   -0.99812E-08  2368   0.454E-03
   1 F= -.63166440E+03 E0= -.63166440E+03  d E =-.257015E-15
  in kB      -8.01928    -7.08429    -0.27732     6.75129    -1.14590     5.77804
  largest force 4.9 meV/Å
```

The last point's cell, positions and forces are:

```
  volume of cell :      771.93
      direct lattice vectors                 reciprocal lattice vectors
    -0.050126500  6.683526800  0.000000000     0.039001765  0.149914117  0.009294322
    -2.145112200  0.015597000  8.749960500     0.000918906  0.000006892  0.114511494
    13.251584400 -3.440961900 -0.106131200     0.075758954  0.000568193  0.018571809

 POSITION                                       TOTAL-FORCE (eV/Angst)
 -----------------------------------------------------------------------------------
      2.20004      4.65868      7.21760         0.000480      0.002705     -0.000547
     -1.17688      1.79962      7.71773         0.001912      0.002198      0.001227
      7.28720     -0.94989      3.76117        -0.001435     -0.000161     -0.002684
      8.85631     -1.40052      1.42623        -0.000480     -0.002705      0.000547
      1.74718      2.76215      5.07996         0.002180     -0.000397      0.003934
      4.84986      2.40909      0.51600         0.002774     -0.000043      0.000275
      5.22456      4.62628      2.43683        -0.000676      0.000540     -0.000067
      4.16366     -0.46948      8.60846         0.000028      0.000637      0.000432
      4.19107      1.98814      6.81128        -0.003158     -0.003753     -0.000574
      6.20649      0.84907      8.12783        -0.002774      0.000043     -0.000275
      9.30917      0.49601      3.56386        -0.002180      0.000397     -0.003934
      8.72170     -1.83334      5.70192        -0.001907      0.002292      0.000259
     -0.33748      3.84668      5.99632         0.000194     -0.000160     -0.001619
     -0.08949     -0.24836      6.00825         0.000378     -0.000428      0.000977
      1.27266      1.56452      7.32638         0.001534     -0.000350      0.000934
      8.39696      2.94087      3.48435        -0.000362     -0.000583      0.002321
     11.39382     -0.58852      2.64751        -0.000194      0.000160      0.001619
     12.01778     -2.22778      0.30663         0.001892      0.001702     -0.001004
      0.09454      1.28572      3.95071        -0.001008     -0.001651      0.001494
     11.14584      3.50652      2.63558        -0.000378      0.000428     -0.000977
     11.16862     -1.61560      5.30456         0.000581     -0.001743      0.000933
      2.79904      3.87336      0.67907        -0.000266      0.001131     -0.003109
      3.27682      1.98236      2.84784         0.003361      0.001795     -0.000180
     -0.11227      4.87376      3.33927        -0.000581      0.001743     -0.000933
      6.86528      1.27002      1.83254         0.003158      0.003753      0.000574
      7.77953      1.27581      5.79599        -0.003361     -0.001795      0.000180
      3.74192     -0.36156      0.78672        -0.000809      0.001854     -0.000021
      5.22141      0.39058      4.23795         0.000570     -0.000488     -0.000523
      6.89269      3.72764      0.03536        -0.000028     -0.000637     -0.000432
      5.83178     -1.36812      6.20700         0.000676     -0.000540      0.000067
      3.76915      4.20805      4.88266         0.001435      0.000161      0.002684
      5.83494      2.86758      4.40588        -0.000570      0.000488      0.000523
      7.31442      3.61973      7.85711         0.000809     -0.001854      0.000021
      9.78369      1.69364      1.31745        -0.001534      0.000350     -0.000934
      0.95018      0.23913      1.67762         0.001537     -0.001323     -0.000494
      0.71554      2.83233      1.57841         0.001084     -0.001268      0.001170
      2.33465      5.09150      2.94190         0.001907     -0.002292     -0.000259
      8.25730     -0.61520      7.96476         0.000266     -0.001131      0.003109
     10.10617      3.01903      6.96621        -0.001537      0.001323      0.000494
     10.96181      1.97244      4.69312         0.001008      0.001651     -0.001494
     -0.96144      5.48594      8.33720        -0.001892     -0.001702      0.001004
     10.34081      0.42583      7.06542        -0.001084      0.001268     -0.001170
     12.23322      1.45854      0.92610        -0.001912     -0.002198     -0.001227
      2.65938      0.31730      5.15948         0.000362      0.000583     -0.002321
      5.55324     -1.71268      4.32191        -0.000000     -0.000000      0.000000
     12.68789     -1.98861      2.07351         0.000232     -0.000068      0.000242
      6.60073      1.62128     -0.05307        -0.000000     -0.000000      0.000000
     -1.63155      5.24678      6.57032        -0.000232      0.000068     -0.000242
      0.00768      1.81701      5.84237         0.000159      0.001653     -0.000850
      9.98697     -1.59984      7.18397         0.002751      0.000713      0.001645
      1.06938      4.85800      1.45986        -0.002751     -0.000713     -0.001645
     11.04866      1.44115      2.80146        -0.000159     -0.001653      0.000850
      6.16484     -1.35188      8.19920        -0.000347     -0.002139      0.001230
      4.89151      4.61004      0.44463         0.000347      0.002139     -0.001230
      7.20779      1.24500      3.82539        -0.001976      0.000096     -0.001682
      3.84856      2.01317      4.81844         0.001976     -0.000096      0.001682
      9.47625     -1.80109      3.55588         0.002005      0.001426     -0.000483
      2.66646      1.56780      0.71528        -0.000940     -0.002723     -0.001829
      8.38988      1.69036      7.92855         0.000940      0.002723      0.001829
      1.58010      5.05925      5.08794        -0.002005     -0.001426      0.000483
 -----------------------------------------------------------------------------------
    total drift:                                0.000000      0.000000      0.000000
```

### From the stresses to their changes

With a finite basis, VASP's normal stresses carry an offset, which its energies don't, and which falls as one over the volume. It can be read from any strain that changes the volume, provided that both its cells settled and stayed in the same state. Between the two signs, Simpson's rule gives the work per volume as (σ₊ + 4σ₀ + σ₋)·ε/3, and the excess of that over the rise in energy per volume, divided by the change in relative volume, is the offset.

| strain | work (MPa) | rise in energy (MPa) | change in relative volume | offset (GPa) |
| --- | --- | --- | --- | --- |
| 1 | 8.10 | -1.53 | 0.020 | 0.482 |
| 2 | 7.83 | -1.59 | 0.020 | 0.471 |
| 3 | 7.95 | -1.73 | 0.020 | 0.484 |

Their median, 0.482 GPa, times the unstrained volume over the cell's own, is taken off every normal stress from here on. The values span 0.013 GPa. That leaves the unstrained cell with a stress of -0.065 -0.075 -0.083 0.000 -0.017 0.000 GPa.

Strain 1. Less the offset, the relaxed stress is 1.427 0.667 0.207 0.000 -0.278 0.000 GPa, and the opposite strain's -1.628 -0.839 -0.371 0.000 0.272 0.000. Half their difference is 1.528 0.753 0.289 0.000 -0.275 0.000 GPa. From the first points, with the atoms clamped, it is 2.017 0.919 0.678 0.000 -0.191 0.000 GPa. The atoms relaxed away from where the strain put them. Taking half the difference between the two signs, the root mean square and the largest shift of each element are, in mÅ: F 14.4 and 22.5; Mg 2.2 and 3.1; Sc 10.1 and 10.1; In 5.4 and 5.4; Sm 7.8 and 7.8.

Strain 2. Less the offset, the relaxed stress is 0.675 1.739 0.133 0.000 -0.211 0.000 GPa, and the opposite strain's -0.825 -1.979 -0.264 0.000 0.212 0.000. Half their difference is 0.750 1.859 0.199 0.000 -0.211 0.000 GPa. From the first points, with the atoms clamped, it is 0.923 2.299 0.407 0.000 -0.144 0.000 GPa. The atoms relaxed away from where the strain put them. Taking half the difference between the two signs, the root mean square and the largest shift of each element are, in mÅ: F 15.7 and 30.9; Mg 5.9 and 8.4; Sc 2.4 and 2.4; In 7.4 and 7.4; Sm 9.0 and 9.0.

Strain 3. Less the offset, the relaxed stress is 0.227 0.142 2.106 0.352 0.231 -0.124 GPa, and the opposite strain's -0.351 -0.267 -2.299 -0.339 -0.255 0.111. Half their difference is 0.289 0.204 2.202 0.346 0.243 -0.117 GPa. From the first points, with the atoms clamped, it is 0.675 0.401 3.003 0.477 0.381 -0.102 GPa. The atoms relaxed away from where the strain put them. Taking half the difference between the two signs, the root mean square and the largest shift of each element are, in mÅ: F 23.1 and 45.1; Mg 11.6 and 16.4; Sc 15.4 and 17.2; In 14.2 and 16.7; Sm 17.6 and 19.5.

Strain 4. Less the offset, the relaxed stress is -0.498 -0.380 0.312 -0.122 0.548 0.681 GPa, and the opposite strain's 0.320 0.227 -0.454 0.115 -0.578 -0.675. Half their difference is -0.409 -0.304 0.383 -0.118 0.563 0.678 GPa. From the first points, with the atoms clamped, it is -0.287 -0.218 0.570 -0.102 0.777 0.951 GPa. The atoms relaxed away from where the strain put them. Taking half the difference between the two signs, the root mean square and the largest shift of each element are, in mÅ: F 29.2 and 80.2; Mg 13.9 and 19.6; Sc 9.2 and 10.1; In 7.9 and 9.7; Sm 15.7 and 19.1.

### Checks

The energies give a second estimate of each strain's stiffness, ε·Cε/|ε|², which owes nothing to the stresses. It can be much noisier, since the number of plane waves changes in steps with the cell, and so is only a check against gross errors. The sag is the work done on a cell, by the trapezoid rule, less its rise in energy, as a mean over the two signs. It is near zero if the response is linear, and large if the atoms or electrons fell into another state.

| strain | stiffness from the stresses (GPa) | from the energies (GPa) | mean sag (meV/atom) | largest shift of an atom (mÅ) | largest stress that the fit misses (GPa) |
| --- | --- | --- | --- | --- | --- |
| 1 | 152.8 | 152.3 | 0.002 | 24.3 | 0.002 |
| 2 | 185.9 | 183.7 | 0.009 | 33.0 | 0.006 |
| 3 | 83.7 | 84.1 | -0.005 | 59.3 | 0.009 |
| 4 | 41.4 | 41.0 | 0.006 | 96.8 | 0.006 |

To test the k-mesh, strain 1's relaxed cells were calculated again on a 4×3×2 mesh, without relaxing further. Less the offset, the stress came out, in GPa, as:

```
strain 1          1.4273 0.6634 0.2045 0.0000 -0.2776 0.0000
strain 1 reversed -1.6316 -0.8445 -0.3754 0.0000 0.2724 0.0000
```

Divided by the strain's smallest component, 1%, the change in half their difference moves a constant by at most 0.16 GPa.

To test the strain's size, strain 4 was repeated at half of it.

For ε₅ = 0.75%, ε₆ = 0.75%, the points were:

```
point 1
DAV:  11    -0.631696280447E+03   -0.56605E-06   -0.12577E-05  4632   0.406E-02
   1 F= -.63169628E+03 E0= -.63169628E+03  d E =-.699196E-16
  in kB      -2.59449    -2.83395    -6.72994    -4.77457     0.52078    -3.72158
  largest force 72.5 meV/Å
point 2
DAV:  21    -0.631700456605E+03   -0.13444E-05   -0.21669E-06  2872   0.220E-02
   1 F= -.63170046E+03 E0= -.63170046E+03  d E =-.618487E-36
  in kB      -1.81262    -2.18883    -5.66378    -3.43293     0.59871    -2.56211
  largest force 19.8 meV/Å
point 3
DAV:  16    -0.631693133215E+03   -0.46279E-06   -0.56679E-06  3704   0.262E-02
   1 F= -.63169313E+03 E0= -.63169313E+03  d E =-.896406E-23
  in kB      -0.97554    -1.53365    -4.89904    -2.07066     0.45870    -1.48361
  largest force 46.1 meV/Å
point 4
DAV:  14    -0.631700201775E+03    0.38083E-06   -0.58417E-06  3896   0.280E-02
   1 F= -.63170020E+03 E0= -.63170020E+03  d E =-.975037E-17
  in kB      -1.42198    -1.89208    -5.29323    -3.13891     0.55651    -2.33766
  largest force 30.5 meV/Å
point 5
DAV:  14    -0.631700479793E+03    0.77135E-06   -0.16380E-06  2816   0.211E-02
   1 F= -.63170048E+03 E0= -.63170048E+03  d E =-.628760E-15
  in kB      -1.89700    -2.35379    -5.75760    -3.33129     0.59653    -2.46708
  largest force 11.7 meV/Å
point 6
DAV:  14    -0.631700395808E+03   -0.15575E-06   -0.18764E-06  2544   0.204E-02
   1 F= -.63170040E+03 E0= -.63170040E+03  d E =-.204897E-13
  in kB      -1.76668    -2.30678    -5.64561    -3.24748     0.57894    -2.40006
  largest force 20.7 meV/Å
point 7
DAV:  14    -0.631700440855E+03   -0.35587E-07   -0.17511E-06  2648   0.169E-02
   1 F= -.63170044E+03 E0= -.63170044E+03  d E =-.586666E-13
  in kB      -1.85152    -2.30595    -5.69857    -3.35960     0.55322    -2.51997
  largest force 7.6 meV/Å
point 8
DAV:  14    -0.631700548839E+03   -0.70911E-07   -0.16245E-06  2632   0.186E-02
   1 F= -.63170055E+03 E0= -.63170055E+03  d E =-.177727E-12
  in kB      -1.88820    -2.33084    -5.81219    -3.31682     0.57873    -2.51647
  largest force 9.7 meV/Å
point 9
DAV:  25    -0.631695847484E+03   -0.19740E-07   -0.18871E-06  2600   0.201E-02
   1 F= -.63169585E+03 E0= -.63169585E+03  d E =-.109301E-11
  in kB      -1.69700    -2.06662    -5.92594    -3.10970     0.69132    -2.47801
  largest force 38.2 meV/Å
point 10
DAV:  22    -0.631700621924E+03    0.17806E-05   -0.22025E-05  6096   0.484E-02
   1 F= -.63170062E+03 E0= -.63170062E+03  d E =-.287990E-12
  in kB      -1.94666    -2.45017    -5.92240    -3.31738     0.62731    -2.53506
  largest force 9.4 meV/Å
point 11
DAV:  14    -0.631699844290E+03   -0.19398E-07   -0.22674E-06  2768   0.235E-02
   1 F= -.63169984E+03 E0= -.63169984E+03  d E =-.100727E-11
  in kB      -1.86902    -2.35544    -5.91842    -3.38359     0.69278    -2.59397
  largest force 12.8 meV/Å
point 12
DAV:  15    -0.631700497031E+03   -0.31896E-06   -0.22613E-06  2888   0.260E-02
   1 F= -.63170050E+03 E0= -.63170050E+03  d E =-.899652E-12
  in kB      -1.72768    -2.17376    -5.70542    -3.36420     0.63620    -2.57696
  largest force 8.8 meV/Å
point 13
DAV:  14    -0.631700582535E+03   -0.57771E-07   -0.89750E-07  2512   0.158E-02
   1 F= -.63170058E+03 E0= -.63170058E+03  d E =-.141517E-11
  in kB      -2.00092    -2.43558    -5.96014    -3.39358     0.61324    -2.59097
  largest force 10.1 meV/Å
point 14
DAV:  14    -0.631700591024E+03   -0.71246E-07   -0.85772E-07  2544   0.110E-02
   1 F= -.63170059E+03 E0= -.63170059E+03  d E =-.119588E-11
  in kB      -1.95761    -2.40352    -5.91263    -3.42362     0.64945    -2.58586
  largest force 8.2 meV/Å
point 15
DAV:  14    -0.631700602873E+03   -0.13527E-06   -0.11366E-06  2560   0.124E-02
   1 F= -.63170060E+03 E0= -.63170060E+03  d E =-.100518E-11
  in kB      -2.02305    -2.49158    -5.97784    -3.38284     0.62328    -2.63137
  largest force 13.4 meV/Å
point 16
DAV:  14    -0.631700621061E+03   -0.17419E-07   -0.17665E-06  2560   0.174E-02
   1 F= -.63170062E+03 E0= -.63170062E+03  d E =-.104986E-11
  in kB      -1.92661    -2.37871    -5.85131    -3.43812     0.61126    -2.60629
  largest force 8.0 meV/Å
point 17
DAV:  14    -0.631700643077E+03   -0.33979E-07   -0.78840E-07  2592   0.104E-02
   1 F= -.63170064E+03 E0= -.63170064E+03  d E =-.121427E-11
  in kB      -1.93092    -2.37330    -5.85887    -3.46947     0.64816    -2.59408
  largest force 7.1 meV/Å
point 18
DAV:  14    -0.631700673044E+03   -0.10304E-06   -0.10243E-06  2424   0.115E-02
   1 F= -.63170067E+03 E0= -.63170067E+03  d E =-.977315E-12
  in kB      -2.00097    -2.46187    -5.91813    -3.43564     0.61340    -2.63061
  largest force 7.6 meV/Å
point 19
DAV:  14    -0.631700643092E+03   -0.96275E-07   -0.10131E-06  2416   0.121E-02
   1 F= -.63170064E+03 E0= -.63170064E+03  d E =-.122909E-11
  in kB      -1.98996    -2.43083    -5.91483    -3.46734     0.64983    -2.59404
  largest force 9.0 meV/Å
point 20
DAV:  14    -0.631700643603E+03   -0.16436E-07   -0.16685E-07  2368   0.570E-03
   1 F= -.63170064E+03 E0= -.63170064E+03  d E =-.122124E-11
  in kB      -1.99225    -2.43448    -5.91768    -3.46775     0.64979    -2.59330
  largest force 5.9 meV/Å
```

For ε₅ = −0.75%, ε₆ = −0.75%, the points were:

```
point 1
DAV:  11    -0.631694453349E+03    0.70725E-06   -0.93003E-06  4264   0.476E-02
   1 F= -.63169445E+03 E0= -.63169445E+03  d E =-.316660E-24
  in kB      -5.51923    -5.05392    -1.07808     4.72566    -0.49594     4.04064
  largest force 75.0 meV/Å
point 2
DAV:  13    -0.631698492942E+03    0.14475E-05   -0.51813E-06  3784   0.344E-02
   1 F= -.63169849E+03 E0= -.63169849E+03  d E =-.753069E-52
  in kB      -6.07469    -5.48257    -2.04727     3.40433    -0.58870     2.89347
  largest force 10.9 meV/Å
point 3
DAV:  16    -0.631698382629E+03    0.10445E-05   -0.28349E-06  2728   0.334E-02
   1 F= -.63169838E+03 E0= -.63169838E+03  d E =-.468136E-43
  in kB      -5.74728    -5.09344    -1.66557     3.52826    -0.63270     3.02469
  largest force 10.3 meV/Å
point 4
DAV:  14    -0.631698612140E+03   -0.41888E-06   -0.24324E-06  2680   0.264E-02
   1 F= -.63169861E+03 E0= -.63169861E+03  d E =-.943751E-32
  in kB      -5.82991    -5.22644    -1.79183     3.52172    -0.62154     3.04479
  largest force 8.4 meV/Å
point 5
DAV:  20    -0.631632918938E+03   -0.13836E-05   -0.23474E-05  5912   0.504E-02
   1 F= -.63163292E+03 E0= -.63163292E+03  d E =-.168752E-11
  in kB      -7.52928    -8.21149    -5.52161     3.30577    -0.33380     2.94396
  largest force 129.5 meV/Å
point 6
DAV:  20    -0.631698331181E+03   -0.82023E-06   -0.10451E-05  3920   0.328E-02
   1 F= -.63169833E+03 E0= -.63169833E+03  d E =-.147159E-15
  in kB      -6.01804    -5.50090    -2.01632     3.36811    -0.57519     3.02118
  largest force 12.0 meV/Å
point 7
DAV:  14    -0.631698666439E+03   -0.13331E-05   -0.33403E-06  3040   0.327E-02
   1 F= -.63169867E+03 E0= -.63169867E+03  d E =-.242445E-15
  in kB      -6.02305    -5.44495    -1.98883     3.48042    -0.60127     3.01249
  largest force 10.8 meV/Å
point 8
DAV:  14    -0.631698602780E+03   -0.84990E-07   -0.14112E-06  2600   0.170E-02
   1 F= -.63169860E+03 E0= -.63169860E+03  d E =-.440887E-15
  in kB      -6.16283    -5.59732    -2.14444     3.45819    -0.58128     2.96404
  largest force 5.3 meV/Å
point 9
DAV:  14    -0.631698672747E+03    0.28418E-06   -0.90137E-07  2608   0.143E-02
   1 F= -.63169867E+03 E0= -.63169867E+03  d E =-.389207E-15
  in kB      -6.10709    -5.52261    -2.08505     3.47023    -0.61034     2.99625
  largest force 7.2 meV/Å
point 10
DAV:  14    -0.631698278060E+03   -0.21420E-07   -0.22706E-06  2992   0.241E-02
   1 F= -.63169828E+03 E0= -.63169828E+03  d E =-.281395E-15
  in kB      -5.57470    -4.95530    -1.56740     3.51057    -0.67733     3.06921
  largest force 8.5 meV/Å
point 11
DAV:  14    -0.631698657269E+03   -0.12813E-06   -0.16040E-06  2728   0.166E-02
   1 F= -.63169866E+03 E0= -.63169866E+03  d E =-.376976E-15
  in kB      -5.95516    -5.36494    -1.94982     3.47529    -0.62264     3.01982
  largest force 6.0 meV/Å
point 12
DAV:  14    -0.631698557194E+03   -0.11908E-06   -0.12608E-06  2592   0.152E-02
   1 F= -.63169856E+03 E0= -.63169856E+03  d E =-.473520E-15
  in kB      -5.97385    -5.36793    -1.96997     3.48377    -0.64553     3.05516
  largest force 11.5 meV/Å
point 13
DAV:  14    -0.631698533186E+03   -0.95359E-07   -0.14245E-06  2536   0.162E-02
   1 F= -.63169853E+03 E0= -.63169853E+03  d E =-.468249E-15
  in kB      -5.90895    -5.30810    -1.93389     3.48931    -0.62891     3.06048
  largest force 12.0 meV/Å
point 14
DAV:  14    -0.631698656938E+03   -0.66419E-06   -0.14208E-06  2440   0.151E-02
   1 F= -.63169866E+03 E0= -.63169866E+03  d E =-.413423E-15
  in kB      -5.99399    -5.39777    -1.97483     3.46836    -0.62017     3.04379
  largest force 8.5 meV/Å
point 15
DAV:  14    -0.631698276990E+03   -0.27500E-05   -0.56926E-06  3576   0.342E-02
   1 F= -.63169828E+03 E0= -.63169828E+03  d E =-.411358E-15
  in kB      -5.83456    -5.27587    -1.71513     3.41223    -0.62844     2.95089
  largest force 20.0 meV/Å
point 16
DAV:  14    -0.631698728495E+03   -0.34546E-06   -0.20068E-06  2760   0.154E-02
   1 F= -.63169873E+03 E0= -.63169873E+03  d E =-.477061E-15
  in kB      -6.04230    -5.45174    -1.98964     3.44394    -0.61559     2.99910
  largest force 6.2 meV/Å
point 17
DAV:  14    -0.631698692556E+03    0.94333E-07   -0.96240E-07  2608   0.151E-02
   1 F= -.63169869E+03 E0= -.63169869E+03  d E =-.456321E-15
  in kB      -6.13882    -5.55509    -2.10358     3.40581    -0.60270     2.95977
  largest force 9.3 meV/Å
point 18
DAV:  18    -0.631698392183E+03    0.13346E-05   -0.39761E-06  2584   0.284E-02
   1 F= -.63169839E+03 E0= -.63169839E+03  d E =-.428165E-15
  in kB      -6.39466    -5.84588    -2.39139     3.38175    -0.57324     2.92455
  largest force 7.0 meV/Å
point 19
DAV:  14    -0.631698603040E+03    0.12046E-06   -0.17063E-06  2744   0.186E-02
   1 F= -.63169860E+03 E0= -.63169860E+03  d E =-.531917E-15
  in kB      -6.02680    -5.47074    -2.01629     3.45566    -0.57444     2.96640
  largest force 7.8 meV/Å
point 20
DAV:  14    -0.631698603955E+03   -0.28638E-07   -0.41273E-07  2400   0.987E-03
   1 F= -.63169860E+03 E0= -.63169860E+03  d E =-.540663E-15
  in kB      -6.18966    -5.62860    -2.17494     3.45624    -0.57649     2.96385
  largest force 5.1 meV/Å
point 21
DAV:  14    -0.631698604185E+03   -0.11620E-07   -0.81496E-08  2368   0.443E-03
   1 F= -.63169860E+03 E0= -.63169860E+03  d E =-.531222E-15
  in kB      -6.20648    -5.64362    -2.19011     3.45669    -0.57680     2.96345
  largest force 3.6 meV/Å
```

Less the offset, the relaxed stress is -0.282 -0.238 0.110 -0.065 0.259 0.347 GPa, and the opposite strain's 0.139 0.083 -0.263 0.058 -0.296 -0.346. Half their difference is -0.211 -0.160 0.186 -0.061 0.278 0.346 GPa. Doubled, that is -0.421 -0.321 0.373 -0.123 0.556 0.692 GPa, against the whole strain's -0.409 -0.304 0.383 -0.118 0.563 0.678. The difference has a part of 0.0133 GPa that is common to the three normal stresses, and at most 0.0141 GPa besides. The first is read as noise in the pressure, which any strain would have, and over a normal strain of 1% it is 1.33 GPa in a constant. The second holds noise as well as any curvature, and over the whole strain's smallest component, 1.5%, it is 0.94 GPa.

### The tensor

A least-squares fit of a tensor with the crystal's symmetry to all these stresses has 7 to spare. It leaves at most 0.87 GPa unexplained in a constant, and a standard deviation of 0.48 GPa. With the atoms relaxed it is, in GPa:

```
   152.8     75.1     28.9      0.0    -27.3      0.0
    75.1    185.9     20.2      0.0    -20.5      0.0
    28.9     20.2    220.2      0.0     25.1      0.0
     0.0      0.0      0.0     23.0      0.0     -7.9
   -27.3    -20.5     25.1      0.0     37.5      0.0
     0.0      0.0      0.0     -7.9      0.0     45.2
```

With the atoms clamped it is:

```
   201.7     92.1     67.6      0.0    -19.1      0.0
    92.1    229.9     40.4      0.0    -14.5      0.0
    67.6     40.4    300.3      0.0     38.0      0.0
     0.0      0.0      0.0     31.8      0.0     -6.8
   -19.1    -14.5     38.0      0.0     51.8      0.0
     0.0      0.0      0.0     -6.8      0.0     63.4
```

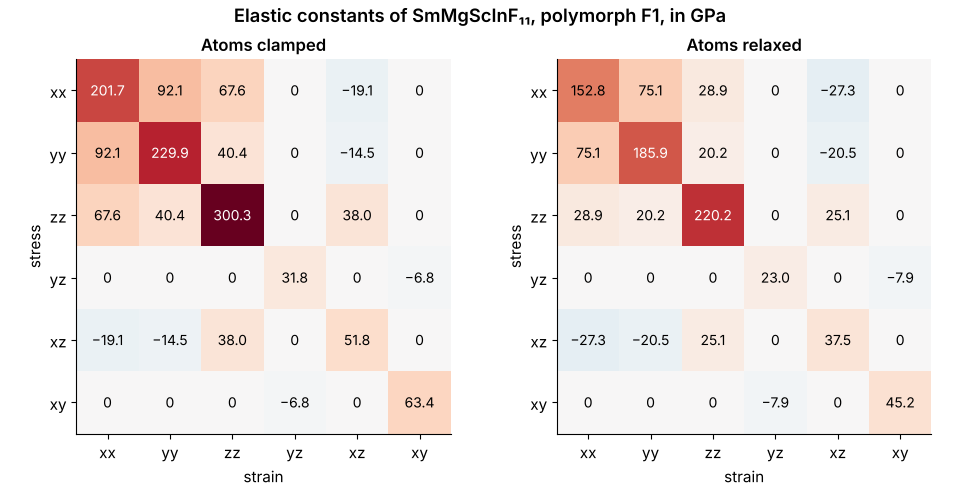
The elastic constants of polymorph F1 in GPa, with the atoms carried along by the strain (left) and after they relax (right). The atoms' own relaxation lowers the six diagonal constants by 19 to 29%.

The error bar of a constant is taken as the root of the summed squares of the fit's scatter, the change with the mesh and the change with the size of the strain, which is √(0.48² + 0.16² + 0.94²) = 1.07 GPa. A constant with an index of 1, 2 or 3 also has the noise in the pressure, which makes √(1.07² + 1.33²) = 1.71 GPa. It covers those alone, as far as the runs here test them. It leaves out the cutoff, the Fourier grids, the limit on forces, the stress left in the unstrained cell, the functional's error and the effect of temperature.

A crystal is mechanically stable if every strain costs energy, which needs all six eigenvalues to be positive in Kelvin's form, where each shear's row and column is multiplied by √2. They are 41.1, 47.8, 95.4, 96.2, 218.0 and 271.9 GPa. It is mechanically stable, since the tensor's least eigenvalue is 41.1 GPa, for a strain in the proportions ε₄ = 1, ε₆ = 0.32. This tests uniform strains only. The atoms relax within each strained cell's own size and symmetry, so an unstable vibration need not show.

In 1 of the 11 cells the relaxation stopped above the limit on forces, at up to 8 meV/Å.

### A polycrystal's moduli

The compliance is the tensor's inverse. In 1/TPa it is:

```
    9.46    -2.93    -1.71     0.00     6.43     0.00
   -2.93     6.82    -0.46     0.00     1.90     0.00
   -1.71    -0.46     5.39     0.00    -5.10     0.00
    0.00     0.00     0.00    46.12     0.00     8.01
    6.43     1.90    -5.10     0.00    35.78     0.00
    0.00     0.00     0.00     8.01     0.00    23.51
```

Voigt's bound gives every grain the same strain. With A = C₁₁ + C₂₂ + C₃₃ = 558.9, B = C₁₂ + C₁₃ + C₂₃ = 124.2 and D = C₄₄ + C₅₅ + C₆₆ = 105.8 GPa, the bulk modulus is (A + 2B)/9 = 89.7 GPa and the shear modulus (A − B + 3D)/15 = 50.1 GPa. Reuss's bound gives every grain the same stress. The same sums of the compliance are A′ = 21.67, B′ = -5.09 and D′ = 105.40 per TPa, so the bulk modulus is 1/(A′ + 2B′) = 87.1 GPa and the shear modulus 15/(4A′ − 4B′ + 3D′) = 35.4 GPa.

Hill's means of the two bounds are K = 88.4 GPa and G = 42.8 GPa. Young's modulus is then 9KG/(3K + G) = 110.5 GPa, and Poisson's ratio (3K − 2G)/(6K + 2G) = 0.292. The universal index of anisotropy comes from the ratios of the bounds, as 5 × 50.143/35.440 + 89.696/87.071 − 6 = 2.10, where an isotropic solid has 0. The bounds are so far apart that the means are only a rough guide.

Pugh's ratio K/G is 2.07. The larger it is, the more easily the crystal shears for its resistance to compression.

### How it depends on direction

Written with four indices, C_ijkl is the entry of Voigt's matrix, and S_ijkl is that of the compliance above, halved for each of its two pairs of indices that is a shear. Along a unit vector n, Young's modulus is 1/(S_ijkl n_i n_j n_k n_l), and the linear compressibility, by which a pressure shortens that direction, is S_ijkk n_i n_j. The shear modulus and Poisson's ratio also depend on a second direction at right angles, so the table has their ranges. The squares of the three sound speeds are the eigenvalues of C_ijkl n_j n_l over the density. The directions are those of the conventional cell.

| direction | Young's modulus (GPa) | linear compressibility (1/TPa) | shear modulus (GPa) | Poisson's ratio | sound speeds (km/s) |
| --- | --- | --- | --- | --- | --- |
| [1 0 0] | 105.8 | 4.82 | 27.9 to 42.6 | 0.18 to 0.31 | 2.59, 3.11, 5.83 |
| [0 1 0] | 146.6 | 3.44 | 20.5 to 47.7 | 0.02 to 0.48 | 2.10, 3.19, 6.31 |
| [0 0 1] | 117.4 | 2.58 | 24.2 to 43.6 | 0.12 to 0.58 | 2.44, 3.45, 6.53 |
| [1 1 0] | 106.7 | 4.74 | 27.4 to 43.1 | 0.17 to 0.32 | 2.56, 3.12, 5.86 |
| [1 0 1] | 71.4 | 5.67 | 32.1 to 57.4 | 0.15 to 0.45 | 2.84, 3.98, 5.12 |
| [1 0 −1] | 134.5 | 3.78 | 24.4 to 47.7 | 0.05 to 0.44 | 2.36, 3.19, 6.05 |
| [0 1 1] | 74.6 | 2.89 | 30.9 to 84.2 | 0.12 to 0.67 | 2.75, 4.42, 5.59 |
| [1 1 1] | 71.8 | 5.53 | 33.2 to 54.6 | 0.15 to 0.45 | 2.88, 3.90, 5.18 |
| [1 1 −1] | 134.9 | 3.76 | 24.2 to 47.8 | 0.05 to 0.44 | 2.35, 3.20, 6.06 |

Over all directions, given as Cartesian unit vectors, Young's modulus runs from 64.4 GPa along (-0.53, 0.63, -0.57) to 227.5 GPa along (0.18, 0.00, 0.98), and the linear compressibility runs from 2.22 per TPa along (-0.53, 0.00, 0.85) to 5.83 per TPa along (0.85, 0.00, 0.53). The shear modulus runs from 20.5 to 86.2 GPa, and Poisson's ratio from 0.02 to 0.67.

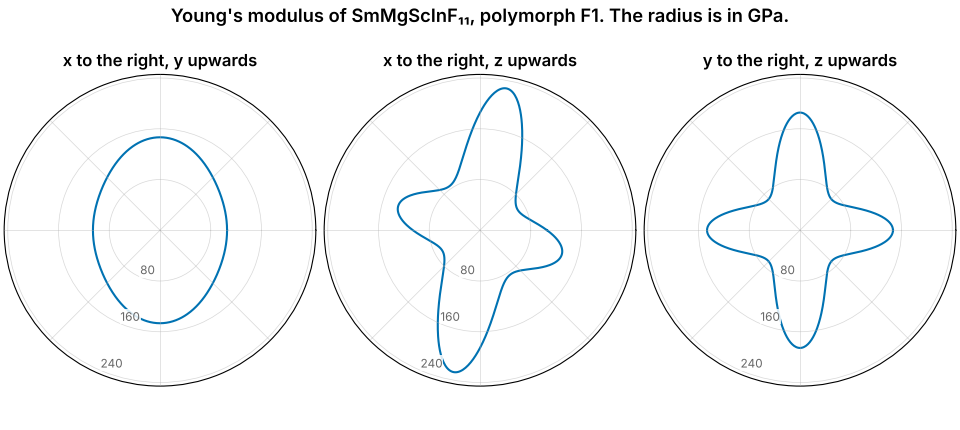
Young's modulus of polymorph F1 along each direction in the three Cartesian planes. An isotropic solid would give three equal circles. Over all directions, in these planes or not, it runs from 64.4 to 227.5 GPa.

### Sound and the Debye temperature

With the standard atomic masses, the cell's 2173.69 u in 772.02 Å³ make a density ρ of 4.675 g/cm³. In a polycrystal the longitudinal speed is √((K + 4G/3)/ρ) = 5.577 km/s and the transverse √(G/ρ) = 3.025 km/s. With these as v_l and v_t, Debye's mean speed is v = [(2/v_t³ + 1/v_l³)/3]^(−1/3) = 3.376 km/s. Averaging the single crystal's own 1/v³ over directions gives 3.244 km/s instead. With 60 atoms in the cell, Debye's wave number is k_D = (6π² N/V)^(1/3) = 1.6634 per Å, and the Debye temperature is ħ k_D v/k_B = 429 K. It governs the lattice's heat capacity at low temperatures, and ignores the optical branches.

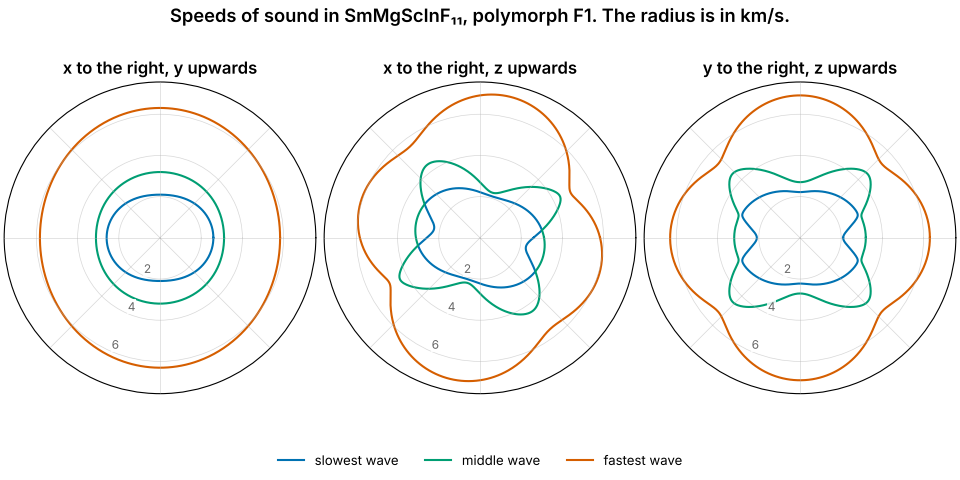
The phase speeds of the three sound waves of polymorph F1 along each direction in the three Cartesian planes. In these planes the slowest falls to 2.10 km/s, and the fastest reaches 7.01 km/s.

For error bars, the working above was repeated on 1,000 tensors. In each, every independent constant was shifted by a Gaussian draw with a standard deviation of 1.07 GPa. The noise in the pressure, 1.33 GPa, was drawn once for all the constants whose indices are both at most 3, and separately for each that has one such index. Half the range that holds the middle 68% of the results gives K = 88.4 ± 1.4 GPa, G = 42.8 ± 0.6 GPa, a Young's modulus of 110.5 ± 1.4 GPa, a Poisson's ratio of 0.292 ± 0.004, a longitudinal speed of 5.58 ± 0.03 km/s, a transverse speed of 3.03 ± 0.02 km/s and a Debye temperature of 429 ± 3 K. These leave out the uncertainty of Hill's mean itself, which the bounds put within ±1.3 GPa for K and ±7.4 GPa for G.

### Films

A film that is held to a substrate has an equal strain e in its plane and no stress on its faces. Its energy per volume is M e², where M is the plane's biaxial modulus, and its strain along the normal is proportional to e. The tensor gives these for the low-index planes:

| plane | biaxial modulus (GPa) | normal strain over e | energy at a misfit of 2% (meV/atom) |
| --- | --- | --- | --- |
| (1 0 0) | 152.3 | -1.07 | 4.9 |
| (0 1 0) | 191.0 | -0.51 | 6.1 |
| (0 0 1) | 197.9 | -0.40 | 6.4 |
| (1 1 0) | 181.5 | -0.61 | 5.8 |
| (1 0 1) | 258.3 | -0.14 | 8.3 |
| (1 0 −1) | 136.3 | -0.85 | 4.4 |
| (0 1 1) | 118.6 | -1.06 | 3.8 |
| (1 1 1) | 119.3 | -1.10 | 3.8 |
| (1 1 −1) | 121.5 | -1.01 | 3.9 |

### How far to trust it

These are the constants of a perfect crystal at 0 K without vibrations. Warming usually softens a crystal, and pores soften a polycrystal much more. No error bar here covers the functional's own error.

## Compression and biaxial strain of SmMgScInF11, polymorph F1

The elastic constants hold for small strains. These calculations go further, to see how the crystal stiffens under pressure, which of its bonds give way, and what it would cost to hold it to a substrate. They also follow its gap.

The values are for this polymorph's structure F1-1.

### The set-up

The settings and the unstrained structure are those of the elastic constants: VASP with plane waves up to 600 eV and r²SCAN+rVV10, in a cell of 60 atoms with a 3×2×2 k-mesh. There is no spin polarisation or spin–orbit coupling. The 4f electrons of Sm are frozen in the core, as in the trivalent ion, so any moment of theirs, its coupling to strain and any change of valence are left out. Normal stresses first have the finite basis's offset taken off, which the strained cells put at 0.482 GPa, with tension positive, times the unstrained volume over the cell's own. The unstrained cell keeps a stress of -0.065 -0.075 -0.083 0.000 -0.017 0.000 GPa, with tension positive and in the order xx, yy, zz, yz, xz, xy. All pressures, stresses and energies here are counted from the unstrained cell's. A gap is the least over the k-mesh and the two k-points at which an earlier k-mesh had its band edges, so an edge that moved elsewhere, or to another k-point that was equivalent before the strain, would be missed. The k-points are in the calculated cell's reciprocal vectors. A relaxation starts from a guess in the open learned potential PET-OMat, as far as that stays near the start, and DFT takes it to forces under 10 meV/Å, or 20 after eight points. One that doesn't get there may end by repeating its best geometry. For each point the listings have VASP's last cycle, its energy in eV and its stress, and then the largest force. The stress is in kbar, in the order xx, yy, zz, xy, yz, zx, and is positive in compression, so a tenth of the mean of the first three is a pressure in GPa. The unstrained cell's last point was:

```
DAV:  14    -0.631710713273E+03   -0.16356E-07   -0.24113E-07  2368   0.691E-03
   1 F= -.63171071E+03 E0= -.63171071E+03  d E =-.466628E-14
  in kB      -4.16944    -4.06183    -3.98756     0.00000    -0.00000     0.16672
```

The levels, in eV, are:

```
on the mesh  k = 0.3333 0.5000 0.5000  highest filled -1.0608  lowest empty 5.9519
on the mesh  k = 0.0000 0.0000 0.0000  highest filled -1.0663  lowest empty 5.2780
at an edge   k = 0.0000 0.0000 0.0000  highest filled -1.0661  lowest empty 5.2781
```

The gap is 5.2780 − (-1.0608) = 6.3388 eV.

### Under pressure

At each pressure the cell and the atoms relax to the least enthalpy, E + PV. The cell keeps its atoms and whatever symmetry it has, so a transition that needs a larger or less symmetric one would not show. Space groups are those found within 0.01 Å.

At a target of 1.50 GPa the points were:

```
point 1
DAV:  11    -0.631650270766E+03   -0.44101E-06   -0.10414E-05  4264   0.384E-02
   1 F= -.63165027E+03 E0= -.63165027E+03  d E =-.319616E-45
  in kB       9.70079     9.65593     9.92820     0.00000     0.00000     0.21699
  largest force 11.7 meV/Å
point 2
DAV:  11    -0.631648137204E+03    0.13757E-06   -0.11911E-05  4368   0.367E-02
   1 F= -.63164814E+03 E0= -.63164814E+03  d E =-.423755E-14
  in kB      10.63855    10.71041    10.87029    -0.00000     0.00000     0.21850
  largest force 6.4 meV/Å
point 3
DAV:  11    -0.631648571133E+03   -0.13934E-05   -0.20228E-05  4952   0.404E-02
   1 F= -.63164857E+03 E0= -.63164857E+03  d E =-.114973E-11
  in kB      11.23437    11.40451    11.35267    -0.00000     0.00000     0.16085
  largest force 10.0 meV/Å
point 4
DAV:  10    -0.631650462699E+03   -0.44922E-06   -0.12821E-05  4536   0.253E-02
   1 F= -.63165046E+03 E0= -.63165046E+03  d E =-.652761E-43
  in kB      11.02798    11.17437    11.13365    -0.00000     0.00000     0.15865
  largest force 10.8 meV/Å
point 5
DAV:  16    -0.631546012836E+03   -0.52317E-06   -0.62219E-06  3840   0.367E-02
   1 F= -.63154601E+03 E0= -.63154601E+03  d E =-.124440E-27
  in kB      -1.69725    -2.51396    -2.41147     0.00000    -0.00000    -0.23457
  largest force 301.4 meV/Å
point 6
DAV:  31    -0.631654440462E+03   -0.21264E-05   -0.22929E-06  2656   0.228E-02
   1 F= -.63165444E+03 E0= -.63165444E+03  d E =-.165085E-35
  in kB       8.25333     8.33592     8.80657    -0.00000     0.00000     0.22300
  largest force 16.6 meV/Å
point 7
DAV:   8    -0.631651511661E+03   -0.14763E-05   -0.42060E-06  3560   0.284E-02
   1 F= -.63165151E+03 E0= -.63165151E+03  d E =-.186931E-36
  in kB      10.67764    10.75687    10.83213    -0.00000     0.00000     0.12777
  largest force 17.5 meV/Å
point 8
DAV:   9    -0.631654261766E+03    0.64820E-06   -0.67679E-06  4104   0.337E-02
   1 F= -.63165426E+03 E0= -.63165426E+03  d E =-.701478E-36
  in kB      10.31717    10.36962    10.58860    -0.00000     0.00000     0.13776
  largest force 16.0 meV/Å
point 9
DAV:   8    -0.631655566144E+03    0.49989E-06   -0.89319E-06  4408   0.383E-02
   1 F= -.63165557E+03 E0= -.63165557E+03  d E =-.266436E-35
  in kB       9.97015     9.98975    10.21294     0.00000     0.00000     0.16152
  largest force 20.2 meV/Å
point 10
DAV:  11    -0.631659737426E+03   -0.38492E-06   -0.15359E-05  4808   0.393E-02
   1 F= -.63165974E+03 E0= -.63165974E+03  d E =-.235058E-33
  in kB       9.03008     9.07793     9.38571     0.00000     0.00000     0.27048
  largest force 12.7 meV/Å
point 11
DAV:  12    -0.631662064240E+03    0.25541E-05   -0.42029E-06  3584   0.386E-02
   1 F= -.63166206E+03 E0= -.63166206E+03  d E =-.165459E-31
  in kB       7.95088     8.02799     8.37245     0.00000     0.00000     0.33762
  largest force 20.6 meV/Å
point 12
DAV:   8    -0.631657806820E+03   -0.12211E-06   -0.65829E-06  3984   0.313E-02
   1 F= -.63165781E+03 E0= -.63165781E+03  d E =-.122420E-32
  in kB       8.64992     8.77231     9.05087    -0.00000     0.00000     0.30319
  largest force 19.6 meV/Å
point 13
DAV:  10    -0.631614336122E+03    0.88235E-06   -0.97231E-06  4368   0.367E-02
   1 F= -.63161434E+03 E0= -.63161434E+03  d E =-.161215E-43
  in kB      15.24112    15.63421    15.25679    -0.00000    -0.00000    -0.18928
  largest force 39.5 meV/Å
point 14
DAV:  10    -0.631648591132E+03   -0.12822E-05   -0.50935E-06  3840   0.353E-02
   1 F= -.63164859E+03 E0= -.63164859E+03  d E =-.313072E-35
  in kB      10.47422    10.63450    10.77170    -0.00000     0.00000     0.15883
  largest force 17.1 meV/Å
```

The last point's cell, positions and forces are:

```
  volume of cell :      759.42
      direct lattice vectors                 reciprocal lattice vectors
    -0.000000013  6.650456296 -0.000000003     0.038082330  0.150365622  0.009131044
    -2.085358961  0.000000000  8.697289069     0.000320698  0.000000000  0.115055250
    13.138229346 -3.325228123 -0.036620709     0.076164660  0.000000000  0.018262088

 POSITION                                       TOTAL-FORCE (eV/Angst)
 -----------------------------------------------------------------------------------
      2.25434      4.64620      7.18378         0.004346      0.000317     -0.001455
     -1.10798      1.80357      7.67415         0.001043     -0.002800      0.000103
      7.25521     -0.90562      3.76995        -0.000438     -0.000182     -0.000180
      8.79854     -1.32097      1.47688        -0.004346     -0.000317      0.001455
      1.76693      2.77929      5.01075         0.000730     -0.003366      0.005075
      4.84034      2.41961      0.54208         0.000438     -0.000182      0.000180
      5.24526      4.63392      2.44974         0.001401     -0.004968      0.002160
      4.16453     -0.42574      8.58527        -0.001435      0.003158      0.002366
      4.20258      2.01654      6.79838         0.001401      0.004968      0.002160
      6.21253      0.90562      8.11859        -0.000438      0.000182     -0.000180
      9.28594      0.54593      3.64992        -0.000730      0.003366     -0.005075
      8.66858     -1.73943      5.73252        -0.003136     -0.007128     -0.000383
     -0.29332      3.83918      5.94193        -0.002180     -0.006057      0.002484
     -0.07215     -0.23279      6.01483        -0.001747     -0.006402      0.002606
      1.34161      1.58579      7.27679         0.003136     -0.007128      0.000383
      8.38943      2.97320      3.51097         0.000591      0.000872     -0.003584
     11.34619     -0.51395      2.71874         0.002180      0.006057     -0.002484
     11.94355     -2.11817      0.37716         0.001863      0.003907      0.001238
      0.15200      1.20706      3.93487        -0.001863      0.003907     -0.001238
     11.12502      3.55802      2.64583         0.001747      0.006402     -0.002606
     11.11817     -1.52165      5.33517        -0.001043     -0.002800     -0.000103
      2.80961      3.87116      0.66210         0.000730      0.003366      0.005075
      3.29701      2.00426      2.83514         0.004346     -0.000317     -0.001455
     -0.06530      4.84688      3.32550         0.001043      0.002800      0.000103
      6.85029      1.30869      1.86228        -0.001401     -0.004968     -0.002160
      7.75586      1.32097      5.82553        -0.004346      0.000317      0.001455
      3.70612     -0.35203      0.80105        -0.000591      0.000872      0.003584
      5.20721      0.42574      4.23663        -0.001435     -0.003158      0.002366
      6.88834      3.75097      0.07539         0.001435     -0.003158     -0.002366
      5.80761     -1.30869      6.21093        -0.001401      0.004968     -0.002160
      3.79766      4.23084      4.89072         0.000438      0.000182      0.000180
      5.84566      2.89949      4.42404         0.001435      0.003158     -0.002366
      7.34675      3.67726      7.85961         0.000591     -0.000872     -0.003584
      9.71126      1.73943      1.38387        -0.003136      0.007128     -0.000383
      0.97053      0.23279      1.66619        -0.001747      0.006402      0.002606
      0.74936      2.81128      1.59328        -0.002180      0.006057      0.002484
      2.38429      5.06466      2.92815         0.003136      0.007128      0.000383
      8.24326     -0.54593      7.99857        -0.000730     -0.003366     -0.005075
     10.08234      3.09244      6.99448         0.001747     -0.006402     -0.002606
     10.90087      2.11817      4.72580         0.001863     -0.003907      0.001238
     -0.89068      5.44339      8.28351        -0.001863     -0.003907     -0.001238
     10.30351      0.51395      7.06738         0.002180     -0.006057     -0.002484
     12.16085      1.52165      0.98652        -0.001043      0.002800     -0.000103
      2.66344      0.35203      5.14970        -0.000591     -0.000872      0.003584
      5.52644     -1.66261      4.33033        -0.000000     -0.000000      0.000000
     -0.52134      1.42588      2.17432        -0.000000      0.001082     -0.000000
      6.56911      1.66261     -0.01831        -0.000000     -0.000000      0.000000
     -1.56402      5.22458      6.52297         0.000000     -0.001082      0.000000
      0.06349      1.81859      5.80340         0.007053     -0.012255      0.009524
      9.94670     -1.50664      7.20591        -0.007053     -0.012255     -0.009524
      1.10617      4.83187      1.45476         0.007053      0.012255      0.009524
     10.98938      1.50664      2.85727        -0.007053      0.012255     -0.009524
      6.15300     -1.28246      8.20101        -0.002029     -0.001096     -0.000443
      4.89987      4.60768      0.45966         0.002029      0.001096      0.000443
      7.19568      1.28246      3.85237        -0.002029      0.001096     -0.000443
      3.85719      2.04277      4.80830         0.002029     -0.001096      0.000443
      9.43007     -1.74808      3.59831        -0.002362      0.001401     -0.001190
      2.66548      1.57714      0.71371         0.002362      0.001401      0.001190
      8.38739      1.74808      7.94695        -0.002362     -0.001401     -0.001190
      1.62280      5.07331      5.06236         0.002362     -0.001401      0.001190
 -----------------------------------------------------------------------------------
    total drift:                                0.000000      0.000000      0.000000
```

The levels, in eV, are:

```
on the mesh  k = 0.3333 0.5000 0.5000  highest filled -0.9227  lowest empty 6.1525
on the mesh  k = 0.0000 0.0000 0.0000  highest filled -0.9368  lowest empty 5.4898
at an edge   k = 0.0000 0.0000 0.0000  highest filled -0.9371  lowest empty 5.4895
```

The gap is 5.4895 − (-0.9227) = 6.4122 eV.

At a target of 5.00 GPa the points were:

```
point 1
DAV:  11    -0.631056208405E+03   -0.64100E-06   -0.13744E-05  4776   0.392E-02
   1 F= -.63105621E+03 E0= -.63105621E+03  d E =-.312671E-51
  in kB      42.04687    41.04063    41.87495     0.00000     0.00000     0.58389
  largest force 42.1 meV/Å
point 2
DAV:  15    -0.631054243721E+03   -0.16919E-05   -0.11430E-05  4616   0.447E-02
   1 F= -.63105424E+03 E0= -.63105424E+03  d E =-.167201E-14
  in kB      45.55305    45.47405    45.29154     0.00000     0.00000     0.19868
  largest force 21.0 meV/Å
point 3
DAV:  12    -0.631019538992E+03    0.11016E-05   -0.59556E-06  4040   0.376E-02
   1 F= -.63101954E+03 E0= -.63101954E+03  d E =-.106246E-11
  in kB      45.76833    45.95917    46.07446    -0.00000     0.00000     0.14826
  largest force 11.2 meV/Å
point 4
DAV:  10    -0.631029499751E+03   -0.36848E-06   -0.58598E-06  3984   0.347E-02
   1 F= -.63102950E+03 E0= -.63102950E+03  d E =-.223558E-45
  in kB      45.69815    45.79917    45.91580    -0.00000     0.00000     0.17770
  largest force 8.2 meV/Å
```

The last point's cell, positions and forces are:

```
  volume of cell :      729.53
      direct lattice vectors                 reciprocal lattice vectors
    -0.000000013  6.568796772 -0.000000003     0.038867659  0.152234882  0.009604164
    -2.133274022  0.000000000  8.633272611     0.001482059  0.000000000  0.116197146
    12.904837315 -3.284398361 -0.164597212     0.077735318  0.000000000  0.019208328

 POSITION                                       TOTAL-FORCE (eV/Angst)
 -----------------------------------------------------------------------------------
      2.12349      4.54059      7.08890        -0.000287      0.002420      0.000232
     -1.15488      1.80574      7.61179         0.000315      0.000727     -0.000083
      7.07744     -0.92348      3.60050        -0.000097     -0.000270      0.001123
      8.64807     -1.25619      1.37978         0.000287     -0.002420     -0.000232
      1.65349      2.76217      4.87096         0.000297     -0.000267      0.001451
      4.76076      2.36092      0.55154         0.000097     -0.000270     -0.001123
      5.11178      4.45407      2.40301         0.001562      0.001351     -0.000144
      3.96587     -0.41651      8.38345         0.000794     -0.000372      0.001458
      4.04515      2.11473      6.71965         0.001562     -0.001351     -0.000144
      6.01080      0.92348      7.91714        -0.000097      0.000270      0.001123
      9.11808      0.52223      3.59772        -0.000297      0.000267     -0.001451
      8.39741     -1.67673      5.58277        -0.000449     -0.002568      0.000032
     -0.36258      3.81934      5.88207        -0.000502      0.000867      0.000678
     -0.09409     -0.20946      6.04325        -0.000401     -0.000845      0.000430
      1.30751      1.60767      7.20254         0.000449     -0.002568     -0.000032
      8.17164      2.90886      3.31764        -0.000462     -0.001225      0.001420
     11.13415     -0.53494      2.58660         0.000502     -0.000867     -0.000678
     11.74231     -2.21947      0.22620        -0.002811      0.003158      0.000890
      0.09589      1.06493      3.92584         0.002811      0.003158     -0.000890
     10.86565      3.49386      2.42542         0.000401      0.000845     -0.000430
     10.85981     -1.47866      5.17352        -0.000315      0.000727      0.000083
      2.72013      3.80663      0.55432         0.000297      0.000267      0.001451
      3.19013      2.02820      2.77226        -0.000287     -0.002420      0.000232
     -0.08824      4.76306      3.29516         0.000315     -0.000727     -0.000083
      6.72642      1.16967      1.74903        -0.001562      0.001351      0.000144
      7.58143      1.25619      5.69641         0.000287      0.002420     -0.000232
      3.66656     -0.37554      0.83440         0.000462     -0.001225     -0.001420
      5.03251      0.41651      4.06682         0.000794      0.000372      0.001458
      6.80569      3.70090      0.08522        -0.000794      0.000372     -0.001458
      5.65978     -1.16967      6.06566        -0.001562     -0.001351      0.000144
      3.69412      4.20787      4.86817         0.000097      0.000270     -0.001123
      5.73906      2.86789      4.40186        -0.000794     -0.000372     -0.001458
      7.10501      3.65994      7.63427        -0.000462      0.001225      0.001420
      9.46405      1.67673      1.26613        -0.000449      0.002568      0.000032
      0.97255      0.20946      1.72662        -0.000401      0.000845      0.000430
      0.70405      2.74946      1.56544        -0.000502     -0.000867      0.000678
      2.37415      4.96113      2.88591         0.000449      0.002568     -0.000032
      8.05144     -0.52223      7.91435        -0.000297     -0.000267     -0.001451
      9.79902      3.07494      6.74206         0.000401     -0.000845     -0.000430
     10.67567      2.21947      4.54284        -0.002811     -0.003158      0.000890
     -0.97075      5.50387      8.24247         0.002811     -0.003158     -0.000890
     10.06751      0.53494      6.90324         0.000502      0.000867     -0.000678
     11.92645      1.47866      0.85688        -0.000315     -0.000727      0.000083
      2.59992      0.37554      5.15104         0.000462      0.001225     -0.001420
      5.38578     -1.64220      4.23434         0.000000      0.000000     -0.000000
     -0.53332      1.37055      2.15832         0.000000     -0.000273      0.000000
      6.45242      1.64220     -0.08230         0.000000      0.000000     -0.000000
     -1.59996      5.19824      6.47495        -0.000000      0.000273     -0.000000
      0.02376      1.81551      5.74604        -0.001786     -0.007777      0.001727
      9.68117     -1.46889      7.03927         0.001786     -0.007777     -0.001727
      1.09039      4.75329      1.42940        -0.001786      0.007777      0.001727
     10.74781      1.46889      2.72264         0.001786      0.007777     -0.001727
      5.95137     -1.23617      8.05314         0.000438      0.000192      0.000258
      4.82019      4.52056      0.41553        -0.000438     -0.000192     -0.000258
      7.01801      1.23617      3.73651         0.000438     -0.000192      0.000258
      3.75355      2.04823      4.73217        -0.000438      0.000192     -0.000258
      9.23302     -1.76642      3.47777        -0.000222     -0.000073     -0.000180
      2.60518      1.51798      0.67427         0.000222     -0.000073      0.000180
      8.16638      1.76642      7.79441        -0.000222      0.000073     -0.000180
      1.53855      5.05082      4.99091         0.000222      0.000073      0.000180
 -----------------------------------------------------------------------------------
    total drift:                                0.000000      0.000000      0.000000
```

The levels, in eV, are:

```
on the mesh  k = 0.3333 0.5000 0.5000  highest filled -0.5490  lowest empty 6.6197
on the mesh  k = 0.0000 0.0000 0.0000  highest filled -0.5683  lowest empty 5.9899
at an edge   k = 0.0000 0.0000 0.0000  highest filled -0.5679  lowest empty 5.9904
```

The gap is 5.9899 − (-0.5490) = 6.5389 eV.

At a target of 10.00 GPa the points were:

```
point 1
DAV:  10    -0.628972455740E+03    0.17326E-05   -0.23172E-05  5536   0.620E-02
   1 F= -.62897246E+03 E0= -.62897246E+03  d E =-.935878E-24
  in kB      86.10211    86.28439    87.32785    -0.00000    -0.00000     1.32459
  largest force 97.7 meV/Å
point 2
DAV:  13    -0.628885112453E+03   -0.98227E-06   -0.29572E-05  5768   0.567E-02
   1 F= -.62888511E+03 E0= -.62888511E+03  d E =-.542765E-17
  in kB      95.53248    95.31632    95.02870    -0.00000    -0.00000     0.66775
  largest force 27.0 meV/Å
point 3
DAV:  11    -0.628886511004E+03    0.45975E-06   -0.12867E-05  4800   0.474E-02
   1 F= -.62888651E+03 E0= -.62888651E+03  d E =-.178038E-14
  in kB      95.68676    95.74559    95.83163    -0.00000    -0.00000     0.27102
  largest force 22.6 meV/Å
point 4
DAV:  10    -0.628900742272E+03   -0.25215E-06   -0.79285E-06  3952   0.309E-02
   1 F= -.62890074E+03 E0= -.62890074E+03  d E =-.555953E-14
  in kB      95.27993    95.39868    95.48540    -0.00000    -0.00000     0.15631
  largest force 11.8 meV/Å
point 5
DAV:   9    -0.628926049349E+03    0.10107E-05   -0.15354E-05  4632   0.511E-02
   1 F= -.62892605E+03 E0= -.62892605E+03  d E =-.895932E-14
  in kB      95.13390    95.25263    95.29706    -0.00000    -0.00000     0.19431
  largest force 5.5 meV/Å
```

The last point's cell, positions and forces are:

```
  volume of cell :      685.19
      direct lattice vectors                 reciprocal lattice vectors
    -0.000000000  6.447075476 -0.000000000     0.040270563  0.155109088  0.010742784
    -2.283479356 -0.000000000  8.559885488     0.004502156  0.000000000  0.118025011
    12.543660890 -3.223537738 -0.478487705     0.080541127  0.000000000  0.021485568

 POSITION                                       TOTAL-FORCE (eV/Angst)
 -----------------------------------------------------------------------------------
      1.76807      4.39744      6.98653        -0.000831     -0.000937      0.001227
     -1.29164      1.81418      7.52700         0.000901     -0.001821     -0.000642
      6.74754     -0.97375      3.23422        -0.002341     -0.000371     -0.000460
      8.49211     -1.17391      1.09487         0.000831      0.000937     -0.001227
      1.46490      2.75337      4.73357         0.000094     -0.000958      0.001491
      4.65438      2.24979      0.56723         0.002341     -0.000371      0.000460
      4.83882      4.09493      2.33332        -0.000690      0.000468     -0.000463
      3.56930     -0.42484      7.98034        -0.000593     -0.001762      0.000933
      3.69708      2.35214      6.61326        -0.000690     -0.000468     -0.000463
      5.60580      0.97375      7.51417        -0.002341      0.000371     -0.000460
      8.79528      0.47017      3.34783        -0.000094      0.000958     -0.001491
      7.94470     -1.60370      5.23794        -0.000148     -0.000566     -0.001299
     -0.54745      3.81049      5.74101        -0.000936     -0.001299     -0.000556
     -0.19819     -0.15868      6.07547         0.001533     -0.000377      0.000194
      1.17374      1.61983      7.12340         0.000148     -0.000566      0.001299
      7.70711      2.83222      2.85581        -0.000496      0.000485     -0.000119
     10.80763     -0.58695      2.34039         0.000936      0.001299      0.000556
     11.36518     -2.33491     -0.12864        -0.000004     -0.001350     -0.001004
      0.03675      0.88863      3.93010         0.000004     -0.001350      0.001004
     10.45837      3.38222      2.00593        -0.001533      0.000377     -0.000194
     10.41008     -1.40936      4.83435        -0.000901     -0.001821      0.000642
      2.60664      3.69371      0.45362         0.000094      0.000958      0.001491
      2.90981      2.04963      2.70659        -0.000831      0.000937      0.001227
     -0.14990      4.63290      3.24705         0.000901      0.001821     -0.000642
      6.56310      0.87140      1.46814         0.000690      0.000468      0.000463
      7.35037      1.17391      5.37481         0.000831     -0.000937     -0.001227
      3.69482     -0.39132      0.94565         0.000496      0.000485      0.000119
      4.71104      0.42484      3.70039        -0.000593      0.001762      0.000933
      6.69088      3.64837      0.10106         0.000593      0.001762     -0.000933
      5.42136     -0.87140      5.74808         0.000690     -0.000468      0.000463
      3.51264      4.19728      4.84717         0.002341      0.000371      0.000460
      5.54914      2.79870      4.38100         0.000593     -0.001762     -0.000933
      6.56537      3.61486      7.13575        -0.000496     -0.000485     -0.000119
      9.08644      1.60370      0.95799        -0.000148      0.000566     -0.001299
      0.94355      0.15868      1.79553         0.001533      0.000377      0.000194
      0.59429      2.63658      1.46106        -0.000936      0.001299     -0.000556
      2.31548      4.82724      2.84346         0.000148      0.000566      0.001299
      7.65354     -0.47017      7.62778        -0.000094     -0.000958     -0.001491
      9.31663      3.06486      6.28587        -0.001533     -0.000377     -0.000194
     10.22344      2.33491      4.15130        -0.000004      0.001350     -0.001004
     -1.10499      5.55845      8.21004         0.000004      0.001350      0.001004
      9.66590      0.58695      6.62033         0.000936     -0.001299      0.000556
     11.55182      1.40936      0.55440        -0.000901      0.001821      0.000642
      2.55308      0.39132      5.22559         0.000496     -0.000485      0.000119
      5.13009     -1.61177      4.04070         0.000000      0.000000     -0.000000
     -0.57087      1.27498      2.13997        -0.000000      0.000983     -0.000000
      6.27183      1.61177     -0.23924        -0.000000      0.000000     -0.000000
     -1.71261      5.17209      6.41991         0.000000     -0.000983      0.000000
     -0.09237      1.83635      5.67535        -0.000077      0.004996      0.002396
      9.21082     -1.38719      6.68599         0.000077      0.004996     -0.002396
      1.04937      4.61073      1.39541        -0.000077     -0.004996      0.002396
     10.35255      1.38719      2.40605         0.000077     -0.004996     -0.002396
      5.54811     -1.16429      7.73510        -0.002979      0.000642     -0.003650
      4.71207      4.38783      0.34630         0.002979     -0.000642      0.003650
      6.68985      1.16429      3.45516        -0.002979     -0.000642     -0.003650
      3.57033      2.05925      4.62624         0.002979      0.000642      0.003650
      8.87869     -1.82623      3.17776        -0.000602      0.000883     -0.000361
      2.52323      1.39731      0.62370         0.000602      0.000883      0.000361
      7.73695      1.82623      7.45770        -0.000602     -0.000883     -0.000361
      1.38149      5.04977      4.90364         0.000602     -0.000883      0.000361
 -----------------------------------------------------------------------------------
    total drift:                                0.000000     -0.000000     -0.000000
```

The levels, in eV, are:

```
on the mesh  k = 0.3333 0.0000 0.0000  highest filled 0.1708  lowest empty 7.0390
on the mesh  k = 0.0000 0.0000 0.0000  highest filled 0.1559  lowest empty 6.6158
at an edge   k = 0.0000 0.0000 0.0000  highest filled 0.1557  lowest empty 6.6157
```

The gap is 6.6157 − 0.1708 = 6.4449 eV.

Together, the points are:

| pressure (GPa) | volume (Å³/atom) | energy (meV/atom) | a, b, c (Å) | space group | gap (eV) | In–F (Å) | Mg–F (Å) | Sc–F (Å) | Sm–F (Å) |
| --- | --- | --- | --- | --- | --- | --- | --- | --- | --- |
| 0.000 | 12.867 | 0.00 | 26.4529, 6.6835, 8.9785 | C2/c | 6.339 | 2.1451 | 1.9868 | 2.0777 | 2.3336 |
| 1.478 | 12.657 | 1.04 | 26.2766, 6.6505, 8.9438 | C2/c | 6.412 | 2.1381 | 1.9766 | 2.0716 | 2.3239 |
| 5.016 | 12.159 | 11.35 | 25.8118, 6.5688, 8.8929 | C2/c | 6.539 | 2.1231 | 1.9578 | 2.0588 | 2.3045 |
| 9.991 | 11.420 | 46.41 | 25.1056, 6.4471, 8.8592 | C2/c | 6.445 | 2.1114 | 1.9443 | 2.0440 | 2.2889 |

By 9.99 GPa the crystal's lengths have changed by -3.90% on average, and its mean bond lengths by -1.57% for In–F, -2.14% for Mg–F, -1.62% for Sc–F and -1.91% for Sm–F. The columns of bonds follow the same pairs of atoms at every pressure, those that at rest are within 1.2 times an atom's nearest distance and under 1 Å longer than the sum of the covalent radii, or else under 1.1 times that sum, counting only a cation's distances to anions. No kind of bond shortens nearly as much as the cell, so the volume is lost largely by bending or from the spaces between the polyhedra.

The Birch–Murnaghan equation of third order is P = (3K/2)(x⁷ − x⁵)[1 + (3/4)(K′ − 4)(x² − 1)], with x = (V₀/V)^(1/3). With V₀ held at 12.867 Å³/atom, a fit to 4 points gives K = 90.5 ± 0.1 GPa and K′ = -0.37 ± 0.02, where the error bars are the standard errors of the fit. It returns the pressures 0.000 1.483 5.014 9.991 GPa, and misses none by more than 0.005. A single crystal under pressure has the same stress everywhere, so K should equal Reuss's bound from the elastic tensor, which is 87.1 GPa.

The parabola through the three points nearest to zero pressure gives the gap a slope of +53.7 ± 15.3 meV/GPa. Against the logarithm of the volume the slope, which is the gap's deformation potential, is -4.84 ± 1.08 eV. The error bar is the largest change as further points join the fit.

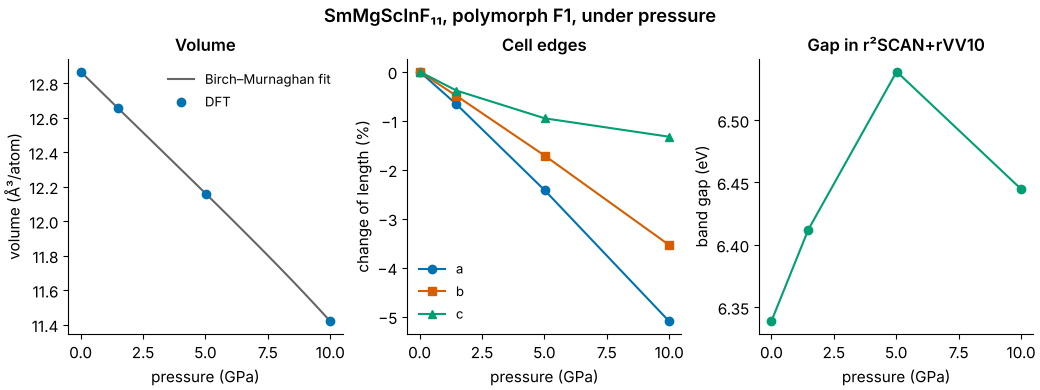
The volume of polymorph F1 against pressure (left), and the change in its cell's edges (middle) and its gap in DFT (right). That is the conventional C2/c cell of these runs, whose a, b and c at rest are 26.45, 6.68 and 8.98 Å. At 9.99 GPa the volume is 11.2% smaller than at rest.

### As a strained film

The (1 0 0) planes are the lattice's most widely spaced, with the normal (0.97, 0.00, 0.23), and are the one orientation tried for a film. That plane is stretched or squeezed equally in all directions, as a substrate would hold it, with a positive misfit for a stretch, while the atoms, the thickness and the tilt of the cell's third axis relax. The cell is bulk crystal, with no surface or interface.

At a misfit of -2.0% the points were:

```
point 1
DAV:  11    -0.631398779486E+03    0.57608E-06   -0.77826E-06  4048   0.421E-02
   1 F= -.63139878E+03 E0= -.63139878E+03  d E =-.664810E-11
  in kB      -4.79814    30.54526    21.22080    -0.00000    -0.00000    -6.56548
  largest force 25.9 meV/Å
point 2
DAV:  10    -0.631400096466E+03   -0.54276E-06   -0.23970E-05  5192   0.529E-02
   1 F= -.63140010E+03 E0= -.63140010E+03  d E =-.106642E-11
  in kB      -2.73523    31.58171    22.94150    -0.00000    -0.00000    -6.33237
  largest force 6.8 meV/Å
point 3
DAV:  12    -0.631397583084E+03   -0.39026E-06   -0.92089E-06  4408   0.347E-02
   1 F= -.63139758E+03 E0= -.63139758E+03  d E =-.449374E-43
  in kB      -2.21368    31.67337    23.53922    -0.00000    -0.00000    -6.40825
  largest force 14.4 meV/Å
point 4
DAV:  11    -0.631399850777E+03   -0.36702E-06   -0.17956E-05  5280   0.478E-02
   1 F= -.63139985E+03 E0= -.63139985E+03  d E =-.229801E-34
  in kB      -2.31659    31.94352    23.52344    -0.00000    -0.00000    -6.31477
  largest force 11.9 meV/Å
point 5
DAV:   9    -0.631400103855E+03   -0.18578E-06   -0.46364E-06  3784   0.292E-02
   1 F= -.63140010E+03 E0= -.63140010E+03  d E =-.589860E-31
  in kB      -2.53548    31.78058    23.23829    -0.00000    -0.00000    -6.29640
  largest force 4.6 meV/Å
```

The last point's cell, positions and forces are:

```
  volume of cell :      757.89
      direct lattice vectors                 reciprocal lattice vectors
    -0.000000012  6.549856300 -0.000000003     0.037034542  0.152675105  0.008608228
    -1.992121201 -0.000000000  8.570555111    -0.001575090  0.000000000  0.116312446
    13.458546706 -3.274928125  0.182254098     0.074069084  0.000000000  0.017216457

 POSITION                                       TOTAL-FORCE (eV/Angst)
 -----------------------------------------------------------------------------------
      2.44897      4.57735      7.12921        -0.001971      0.002775      0.000534
     -1.01750      1.77343      7.57816        -0.002781     -0.001273     -0.001102
      7.50837     -0.90572      3.89052         0.000904     -0.000916      0.002297
      9.01745     -1.30242      1.62360         0.001971     -0.002775     -0.000534
      1.89722      2.72349      4.97673        -0.000019     -0.002701      0.001005
      4.95411      2.36921      0.57701        -0.000904     -0.000916     -0.002297
      5.42760      4.58914      2.49982        -0.000556      0.001420     -0.000987
      4.42084     -0.41114      8.56148        -0.000256     -0.002221     -0.001611
      4.43154      1.96071      6.78510        -0.000556     -0.001420     -0.000987
      6.51231      0.90572      8.17580         0.000904      0.000916      0.002297
      9.56921      0.55143      3.77608         0.000019      0.002701     -0.001005
      9.01632     -1.73394      5.85159         0.002310     -0.001442      0.000642
     -0.19932      3.79137      5.87274        -0.000963     -0.000485     -0.002338
      0.00849     -0.23730      5.91441        -0.000603     -0.002021     -0.002795
      1.45404      1.54099      7.18650        -0.002310     -0.001442     -0.000642
      8.62270      2.94306      3.62505         0.003396     -0.000085     -0.000017
     11.66575     -0.51644      2.88007         0.000963      0.000485      0.002338
     12.22567     -2.05935      0.59575         0.000766      0.002604      0.000718
      0.23682      1.21558      3.87178        -0.000766      0.002604     -0.000718
     11.45793      3.51223      2.83840         0.000603      0.002021      0.002795
     11.48786     -1.50149      5.45993         0.002781     -0.001273      0.001102
      2.89328      3.82636      0.69146        -0.000019      0.002701      0.001005
      3.44503      1.97251      2.84394        -0.001971     -0.002775      0.000534
     -0.02143      4.77642      3.29288        -0.002781      0.001273     -0.001102
      7.03488      1.31421      1.96771         0.000556      0.001420      0.000987
      8.02139      1.30242      5.90887         0.001971      0.002775     -0.000534
      3.83979     -0.33187      0.84248        -0.003396     -0.000085      0.000017
      5.41690      0.41114      4.27621        -0.000256      0.002221     -0.001611
      7.04559      3.68606      0.19133         0.000256      0.002221      0.001611
      6.03882     -1.31421      6.25299         0.000556     -0.001420      0.000987
      3.95805      4.18064      4.86229        -0.000904      0.000916     -0.002297
      6.04953      2.86379      4.47660         0.000256     -0.002221      0.001611
      7.62664      3.60680      7.91033         0.003396      0.000085     -0.000017
     10.01238      1.73394      1.56631         0.002310      0.001442      0.000642
      1.00455      0.23730      1.62913        -0.000603      0.002021     -0.002795
      0.79674      2.75849      1.58746        -0.000963      0.000485     -0.002338
      2.45010      5.00887      2.90122        -0.002310      0.001442     -0.000642
      8.57315     -0.55143      8.06135         0.000019     -0.002701     -0.001005
     10.46187      3.03762      7.12368         0.000603     -0.002021      0.002795
     11.22961      2.05935      4.88103         0.000766     -0.002604      0.000718
     -0.75924      5.33428      8.15705        -0.000766     -0.002604     -0.000718
     10.66969      0.51644      7.16535         0.000963     -0.000485      0.002338
     12.48392      1.50150      1.17465         0.002781      0.001273      0.001102
      2.84373      0.33187      5.12775        -0.003396      0.000085      0.000017
      5.73321     -1.63746      4.37640        -0.000000     -0.000000     -0.000000
     -0.49803      1.39906      2.14264        -0.000000      0.000164     -0.000000
      6.72927      1.63746      0.09113         0.000000     -0.000000     -0.000000
     -1.49409      5.15079      6.42792         0.000000     -0.000164      0.000000
      0.13994      1.79759      5.74014         0.003565     -0.000605      0.000533
     10.33042     -1.47734      7.29795        -0.003565     -0.000605     -0.000533
      1.13600      4.75227      1.45486         0.003565      0.000605      0.000533
     11.32648      1.47734      3.01267        -0.003565      0.000605     -0.000533
      6.43484     -1.26067      8.23142         0.002746     -0.003618      0.000962
      5.03159      4.53559      0.52139        -0.002746      0.003618     -0.000962
      7.43090      1.26067      3.94614         0.002746      0.003618      0.000962
      4.03553      2.01426      4.80667        -0.002746     -0.003618     -0.000962
      9.71776     -1.71880      3.72104         0.001275     -0.001237      0.000371
      2.74473      1.55613      0.74649        -0.001275     -0.001237     -0.000371
      8.72170      1.71880      8.00632         0.001275      0.001237      0.000371
      1.74867      4.99373      5.03177        -0.001275      0.001237     -0.000371
 -----------------------------------------------------------------------------------
    total drift:                               -0.000000      0.000000     -0.000000
```

The levels, in eV, are:

```
on the mesh  k = 0.3333 0.5000 0.5000  highest filled -0.9039  lowest empty 6.1697
on the mesh  k = 0.0000 0.0000 0.0000  highest filled -0.9126  lowest empty 5.5225
at an edge   k = 0.0000 0.0000 0.0000  highest filled -0.9131  lowest empty 5.5221
```

The gap is 5.5221 − (-0.9039) = 6.4260 eV.

At a misfit of +2.0% the points were:

```
point 1
DAV:  11    -0.631428058008E+03   -0.21049E-07   -0.15650E-05  5056   0.434E-02
   1 F= -.63142806E+03 E0= -.63142806E+03  d E =-.661774E-36
  in kB      -3.66957   -34.67060   -27.28657    -0.00000    -0.00000     6.60567
  largest force 25.3 meV/Å
point 2
DAV:   9    -0.631430657654E+03   -0.12235E-06   -0.13011E-05  4912   0.460E-02
   1 F= -.63143066E+03 E0= -.63143066E+03  d E =-.290506E-14
  in kB      -5.45550   -35.53362   -28.99050    -0.00000    -0.00000     6.14049
  largest force 4.5 meV/Å
```

The last point's cell, positions and forces are:

```
  volume of cell :      786.07
      direct lattice vectors                 reciprocal lattice vectors
     0.000000013  6.817197300  0.000000003     0.038582533  0.146687848  0.009405384
    -2.169003874 -0.000000000  8.897634306     0.001677774 -0.000000000  0.112798421
    13.006392061 -3.408598675 -0.193458220     0.077165066 -0.000000000  0.018810767

 POSITION                                       TOTAL-FORCE (eV/Angst)
 -----------------------------------------------------------------------------------
      2.13830      4.79077      7.33730         0.000374      0.000993     -0.001092
     -1.18807      1.83100      7.83519        -0.000483      0.001065      0.000369
      7.12614     -0.89011      3.76010         0.001685      0.000020     -0.001954
      8.69908     -1.38217      1.36687        -0.000374     -0.000993      0.001092
      1.71599      2.83682      5.17726        -0.003134      0.000603     -0.000621
      4.79575      2.51849      0.49526        -0.001685      0.000020      0.001954
      5.17080      4.76830      2.43817        -0.001842     -0.001314     -0.000955
      4.03033     -0.45466      8.74063        -0.000235      0.000344      0.003097
      4.08630      2.04890      6.88699        -0.001842      0.001314     -0.000955
      6.04164      0.89011      8.20892         0.001685     -0.000020     -0.001954
      9.12140      0.57178      3.52692         0.003134     -0.000603      0.000621
      8.51958     -1.81396      5.69603         0.001710     -0.000828      0.000917
     -0.34488      3.89964      6.07647        -0.001526     -0.000165      0.000718
     -0.14305     -0.25617      6.12039        -0.002155      0.000539     -0.000101
      1.23331      1.59464      7.45696        -0.001710     -0.000828     -0.000917
      8.28691      3.06943      3.47825         0.003185      0.001172      0.001799
     11.18227     -0.49104      2.62770         0.001526      0.000165     -0.000718
     11.83592     -2.09152      0.22969         0.002144     -0.000106     -0.000289
      0.08597      1.31707      4.02567        -0.002144     -0.000106      0.000289
     10.98044      3.66476      2.58378         0.002155     -0.000539      0.000101
     10.94096     -1.57760      5.31780         0.000483      0.001065     -0.000369
      2.80049      3.98037      0.72844        -0.003134     -0.000603     -0.000621
      3.22281      2.02643      2.88849         0.000374     -0.000993     -0.001092
     -0.10357      4.98620      3.38637        -0.000483     -0.001065      0.000369
      6.75109      1.35970      1.81719         0.001842     -0.001314      0.000955
      7.61458      1.38217      5.81569        -0.000374      0.000993      0.001092
      3.63498     -0.33917      0.77711        -0.003185      0.001172     -0.001799
      5.11483      0.45466      4.29181        -0.000235     -0.000344      0.003097
      6.80706      3.86326     -0.03645         0.000235     -0.000344     -0.003097
      5.66658     -1.35970      6.26601         0.001842      0.001314      0.000955
      3.71124      4.29871      4.94407        -0.001685     -0.000020      0.001954
      5.72256      2.95394      4.41236         0.000235      0.000344     -0.003097
      7.20241      3.74776      7.92707         0.003185     -0.001172      0.001799
      9.60408      1.81396      1.24722         0.001710      0.000828      0.000917
      0.94145      0.25617      1.67157        -0.002155     -0.000539     -0.000101
      0.73962      2.91756      1.62766        -0.001526      0.000165      0.000718
      2.31781      5.22256      3.00814        -0.001710      0.000828     -0.000917
      8.03690     -0.57178      7.97574         0.003134      0.000603      0.000621
      9.89594      3.15243      7.03260         0.002155      0.000539      0.000101
     10.75142      2.09152      4.67851         0.002144      0.000106     -0.000289
     -0.99853      5.50012      8.47449        -0.002144      0.000106      0.000289
     10.09777      0.49104      7.07652         0.001526     -0.000165     -0.000718
     12.02546      1.57760      0.86899         0.000483     -0.001065     -0.000369
      2.55048      0.33917      5.22592        -0.003185     -0.001172     -0.001799
      5.41869     -1.70430      4.35209        -0.000000     -0.000000      0.000000
     -0.54225      1.50287      2.22441         0.000000      0.000333      0.000000
      6.50320      1.70430     -0.09673        -0.000000     -0.000000      0.000000
     -1.62675      5.31433      6.67323        -0.000000     -0.000333     -0.000000
      0.00453      1.83389      5.93588         0.000589      0.002677      0.003588
      9.74835     -1.57471      7.21711        -0.000589      0.002677     -0.003588
      1.08904      4.98331      1.48707         0.000589     -0.002677      0.003588
     10.83285      1.57471      2.76829        -0.000589     -0.002677     -0.003588
      5.99574     -1.34918      8.27112         0.004304     -0.000559     -0.000715
      4.84165      4.75778      0.43306        -0.004304      0.000559      0.000715
      7.08025      1.34918      3.82230         0.004304      0.000559     -0.000715
      3.75714      2.05942      4.88187        -0.004304     -0.000559      0.000715
      9.27989     -1.75891      3.53209         0.001256      0.000646      0.000798
      2.64200      1.64969      0.72327        -0.001256      0.000646     -0.000798
      8.19538      1.75891      7.98091         0.001256     -0.000646      0.000798
      1.55750      5.16751      5.17208        -0.001256     -0.000646     -0.000798
 -----------------------------------------------------------------------------------
    total drift:                               -0.000008     -0.000017     -0.000001
```

The levels, in eV, are:

```
on the mesh  k = 0.0000 0.0000 0.0000  highest filled -1.1654  lowest empty 5.0397
at an edge   k = 0.0000 0.0000 0.0000  highest filled -1.1657  lowest empty 5.0392
```

The gap is 5.0392 − (-1.1654) = 6.2046 eV.

The stress that the unstrained cell keeps does work on any strain, which would favour one sign. So the strain energy is the energy less V₀ σ₀:ε, where ε is the whole strain of the relaxed cell. Together, the points are:

| misfit (%) | energy (meV/atom) | strain energy (meV/atom) | from the elastic tensor (meV/atom) | mean tension in the plane (GPa) | strain along the normal (%) | space group | gap (eV) |
| --- | --- | --- | --- | --- | --- | --- | --- |
| -2.0 | 5.18 | 5.08 | 4.89 | -3.239 | 2.22 | C2/c | 6.426 |
| 0.0 | 0.00 | 0.00 | 0.00 | 0.000 | 0.00 | C2/c | 6.339 |
| 2.0 | 4.67 | 4.77 | 4.89 | 2.903 | -2.13 | C2/c | 6.205 |

The elastic tensor gives this plane a biaxial modulus M of 152.3 GPa, an energy of M e² per volume, and a strain along the normal of -1.07 e. The strain energies depart from that as the response stops being linear.

A strain can split a band edge or change which band it is, so the gap's slope is given for each side, from the unstrained point and the nearest other. For each 1% by which the misfit rises it is -44 meV when squeezed and -67 meV when stretched.

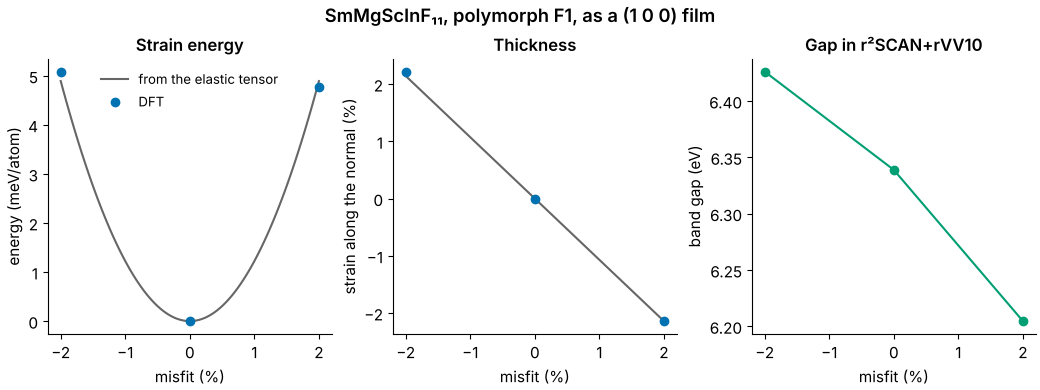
The strain energy of polymorph F1 when its (1 0 0) plane is stretched or squeezed equally in all directions (left), and its strain along the normal (middle) and its gap in DFT (right). The grey lines are what the elastic tensor predicts.

At -0.4 the fitted K′ is far from the 4 about which the Birch–Murnaghan form is expanded, so the fitted values only summarise the points.

### How far to trust it

The error bars are those of the fits, and leave out the functional's error and the effect of temperature. These runs follow this polymorph alone, in its own cell and symmetry, so they would miss most transitions. These gaps are those of r²SCAN+rVV10, which are usually too small, so their changes mean more than their sizes.

## Ideal strength of SmMgScInF11, polymorph F1

The ideal strength is the highest stress that a perfect crystal bears before it gives way. A real one fails at its flaws far sooner, but the ideal strength sets the limit, and shows which bonds go first and whether shear or tension is the easier way to fail.

The values are for this polymorph's structure F1-1.

The settings and the unstrained structure are those of the elastic constants: VASP with plane waves up to 600 eV and r²SCAN+rVV10, in a cell of 60 atoms with a 3×2×2 k-mesh. There is no spin polarisation or spin–orbit coupling. The 4f electrons of Sm are frozen in the core, as in the trivalent ion, so any moment of theirs, its coupling to strain and any change of valence are left out. A load is applied in steps, each to the last one's relaxed cell. One strain is imposed, and the other five and the atoms relax until those stresses match the unstrained cell's, to forces under 10 meV/Å, or 20 after eight points. A relaxation starts from a guess in the open learned potential PET-OMat, where that stays near the start. That guess could break a bond too soon, so where the stress falls by over 3% straight after its highest, the step is done again without it. A load ends once its stress has fallen by about 2% from its highest, or after twelve steps, or at a step that doesn't settle. So only the first peak is found, which may be a slip or a change of structure rather than a fracture. The first pull is across the most widely spaced planes. The shear slides the most widely spaced planes along their shortest repeat, in one sense only. The cell keeps whatever symmetry the load leaves it, so a weaker way of failing that breaks that symmetry, or needs a larger cell, would be missed. The numbers of k-points and of points in the Fourier grids stay as they were, so along a stretch the k-mesh gets finer and the grids coarser.

For each point the listings have VASP's last cycle, its energy in eV and its stress, and then the largest force. The stress is in kbar, in the order xx, yy, zz, xy, yz, zx, and is positive in compression. In the tables it is multiplied by −0.1 and resolved on the load. It is the true stress, and the strain is the engineering one. Normal stresses first have the finite basis's offset taken off, which is 0.482 GPa, with tension positive, times the unstrained volume over the cell's own. The unstrained cell keeps a stress of -0.065 -0.075 -0.083 0.000 -0.017 0.000 GPa, with tension positive and in the order xx, yy, zz, yz, xz, xy. Indices are the conventional cell's, and Cartesian directions refer to the frame that has x along a and y along b. The unstrained cell's last point was:

```
DAV:  14    -0.631710713273E+03   -0.16356E-07   -0.24113E-07  2368   0.691E-03
   1 F= -.63171071E+03 E0= -.63171071E+03  d E =-.466628E-14
  in kB      -4.16944    -4.06183    -3.98756     0.00000    -0.00000     0.16672
```

Gaps are followed on the k-mesh alone, whose points are in the calculated cell's reciprocal vectors, so the true one may be smaller.

The levels, in eV, are:

```
on the mesh  k = 0.3333 0.5000 0.5000  highest filled -1.0608  lowest empty 5.9519
on the mesh  k = 0.0000 0.0000 0.0000  highest filled -1.0663  lowest empty 5.2780
```

The gap is 5.2780 − (-1.0608) = 6.3388 eV.

### The pull across (1 0 0)

In Cartesian axes the pull is along (0.97, 0.00, 0.23). Each step adds a strain of 4% to the last cell. Step 7, where the stress falls, started without a guess.

Step 1:

```
point 1
DAV:  11    -0.631425376465E+03   -0.76058E-06   -0.19132E-05  5280   0.438E-02
   1 F= -.63142538E+03 E0= -.63142538E+03  d E =-.201809E-36
  in kB     -29.27638    -2.61727    -3.66844    -0.00000    -0.00000    -7.14158
  largest force 41.9 meV/Å
point 2
DAV:  12    -0.631430705723E+03    0.65775E-06   -0.25717E-05  5096   0.548E-02
   1 F= -.63143071E+03 E0= -.63143071E+03  d E =-.410724E-11
  in kB     -32.17282    -3.90024    -5.64653    -0.00000    -0.00000    -6.61975
  largest force 17.4 meV/Å
point 3
DAV:  11    -0.631431147997E+03   -0.13817E-05   -0.10180E-05  4336   0.458E-02
   1 F= -.63143115E+03 E0= -.63143115E+03  d E =-.254636E-39
  in kB     -31.74563    -3.88173    -5.30483    -0.00000    -0.00000    -6.36925
  largest force 7.4 meV/Å
point 4
DAV:  12    -0.631431415351E+03   -0.30088E-06   -0.32319E-06  3232   0.199E-02
   1 F= -.63143142E+03 E0= -.63143142E+03  d E =-.196246E-16
  in kB     -32.03041    -4.16319    -5.64399    -0.00000    -0.00000    -6.41490
  largest force 14.0 meV/Å
point 5
DAV:  18    -0.631358767210E+03    0.24673E-05   -0.25490E-05  6816   0.578E-02
   1 F= -.63135877E+03 E0= -.63135877E+03  d E =-.509495E-37
  in kB     -34.73836    -5.27119    -8.51798    -0.00000    -0.00000    -7.72858
  largest force 101.3 meV/Å
point 6
DAV:  16    -0.631429930714E+03   -0.14698E-05   -0.11365E-05  4496   0.428E-02
   1 F= -.63142993E+03 E0= -.63142993E+03  d E =-.392127E-39
  in kB     -32.49128    -4.03384    -5.38219    -0.00000    -0.00000    -6.48313
  largest force 26.3 meV/Å
point 7
DAV:  12    -0.631431205517E+03   -0.16535E-05   -0.51457E-06  3608   0.307E-02
   1 F= -.63143121E+03 E0= -.63143121E+03  d E =-.147413E-37
  in kB     -31.89854    -3.75587    -5.22152    -0.00000    -0.00000    -6.48301
  largest force 16.1 meV/Å
point 8
DAV:   9    -0.631431298515E+03    0.83286E-06   -0.45436E-06  3656   0.350E-02
   1 F= -.63143130E+03 E0= -.63143130E+03  d E =-.207603E-36
  in kB     -32.05368    -3.98473    -5.45294    -0.00000    -0.00000    -6.45494
  largest force 8.1 meV/Å
```

The last point's cell, positions and forces are:

```
  volume of cell :      785.24
      direct lattice vectors                 reciprocal lattice vectors
    -0.000000012  6.635043539 -0.000000003     0.036447896  0.150714912  0.008280419
    -1.959927647 -0.000000000  8.627008124    -0.002378552  0.000000000  0.115374669
    13.654261291 -3.317521745  0.281494781     0.072895793  0.000000000  0.016560838

 POSITION                                       TOTAL-FORCE (eV/Angst)
 -----------------------------------------------------------------------------------
      2.55351      4.66681      7.22432        -0.000231      0.001207      0.000246
     -0.99396      1.78186      7.62092         0.000059     -0.000384      0.000095
      7.64556     -0.88862      3.99879        -0.000176      0.000116      0.001570
      9.14083     -1.34929      1.68418         0.000231     -0.001207     -0.000246
      1.98573      2.74303      5.08876         0.001385     -0.001052      0.004481
      5.02874      2.42890      0.59621         0.000176      0.000116     -0.001570
      5.52286      4.70540      2.55258         0.003528     -0.001288     -0.000540
      4.56842     -0.42375      8.70246        -0.000143     -0.000246     -0.000752
      4.54290      1.92964      6.86609         0.003528      0.001288     -0.000540
      6.66559      0.88862      8.31230        -0.000176     -0.000116      0.001570
      9.70861      0.57449      3.81974        -0.001385      0.001052     -0.004481
      9.24514     -1.77402      5.95120         0.000341     -0.008033      0.000319
     -0.14339      3.82210      5.91776        -0.000519     -0.000132     -0.000641
      0.04052     -0.25547      5.91926        -0.000770     -0.000991     -0.002538
      1.46923      1.54350      7.27080        -0.000341     -0.008033     -0.000319
      8.78343      3.00640      3.74040        -0.001720      0.001626     -0.003116
     11.83772     -0.50458      2.99074         0.000519      0.000132      0.000641
     12.41350     -1.98886      0.70110        -0.001985      0.004488      0.001173
      0.26080      1.32866      3.89390         0.001985      0.004488     -0.001173
     11.65381      3.57300      2.98925         0.000770      0.000991      0.002538
     11.70833     -1.53566      5.60109        -0.000059     -0.000384     -0.000095
      2.96569      3.89201      0.77526         0.001385      0.001052      0.004481
      3.53347      1.96823      2.91082        -0.000231     -0.001207      0.000246
     -0.01400      4.85319      3.30741         0.000059      0.000384      0.000095
      7.15143      1.38788      2.04241        -0.003528     -0.001288      0.000540
      8.16086      1.34929      5.99768         0.000231      0.001207     -0.000246
      3.89087     -0.31112      0.85460         0.001720      0.001626      0.003116
      5.54838      0.42375      4.38896        -0.000143      0.000246     -0.000752
      7.12591      3.74127      0.20604         0.000143      0.000246      0.000752
      6.17147     -1.38788      6.35592        -0.003528      0.001288      0.000540
      4.04878      4.20614      4.90971         0.000176     -0.000116     -0.001570
      6.14595      2.89378      4.51955         0.000143     -0.000246      0.000752
      7.80347      3.62864      8.05390        -0.001720     -0.001626     -0.003116
     10.22511      1.77402      1.63770         0.000341      0.008033      0.000319
      1.02048      0.25547      1.60575        -0.000770      0.000991     -0.002538
      0.83657      2.81294      1.60426        -0.000519      0.000132     -0.000641
      2.44919      5.09154      2.95730        -0.000341      0.008033     -0.000319
      8.72864     -0.57449      8.13324        -0.001385     -0.001052     -0.004481
     10.67385      3.06205      7.30275         0.000770     -0.000991      0.002538
     11.43353      1.98886      5.01461        -0.001985     -0.004488      0.001173
     -0.71916      5.30638      8.20740         0.001985     -0.004488     -0.001173
     10.85776      0.50458      7.30425         0.000519     -0.000132      0.000641
     12.68829      1.53566      1.28759        -0.000059      0.000384     -0.000095
      2.91090      0.31112      5.16811         0.001720     -0.001626      0.003116
      5.84717     -1.65876      4.45425         0.000000      0.000000      0.000000
     -0.48998      1.44532      2.15675         0.000000     -0.000244      0.000000
      6.82713      1.65876      0.14075         0.000000      0.000000      0.000000
     -1.46995      5.18972      6.47026        -0.000000      0.000244     -0.000000
      0.16697      1.80603      5.79732        -0.000314      0.005714      0.000524
     10.54740     -1.51149      7.42468         0.000314      0.005714     -0.000524
      1.14694      4.82901      1.48382        -0.000314     -0.005714      0.000524
     11.52736      1.51149      3.11118         0.000314     -0.005714     -0.000524
      6.59167     -1.30470      8.33837        -0.000058      0.000303      0.000388
      5.10266      4.62222      0.57013         0.000058     -0.000303     -0.000388
      7.57163      1.30470      4.02487        -0.000058     -0.000303      0.000388
      4.12270      2.01282      4.88363         0.000058      0.000303     -0.000388
      9.86840     -1.70907      3.79576        -0.000722     -0.000112     -0.000539
      2.80590      1.60846      0.79924         0.000722     -0.000112      0.000539
      8.88844      1.70907      8.10926        -0.000722      0.000112     -0.000539
      1.82593      5.02659      5.11274         0.000722      0.000112      0.000539
 -----------------------------------------------------------------------------------
    total drift:                               -0.000000      0.000000     -0.000000
```

The levels, in eV, are:

```
on the mesh  k = 0.0000 0.0000 0.0000  highest filled -1.1911  lowest empty 5.0508
```

The gap is 5.0508 − (-1.1911) = 6.2419 eV.

Step 2:

```
point 1
DAV:  11    -0.630630375405E+03    0.11570E-05   -0.71989E-06  4144   0.468E-02
   1 F= -.63063038E+03 E0= -.63063038E+03  d E =-.857152E-13
  in kB     -49.38204    -3.07568    -4.47209    -0.00000    -0.00000   -11.97973
  largest force 35.8 meV/Å
point 2
DAV:  12    -0.630636282870E+03   -0.94238E-06   -0.15784E-05  4696   0.438E-02
   1 F= -.63063628E+03 E0= -.63063628E+03  d E =-.736316E-28
  in kB     -52.69980    -3.83907    -6.77367    -0.00000    -0.00000   -11.53669
  largest force 12.6 meV/Å
point 3
DAV:  13    -0.630636306089E+03   -0.20723E-06   -0.46756E-06  3272   0.325E-02
   1 F= -.63063631E+03 E0= -.63063631E+03  d E =-.252628E-24
  in kB     -52.31321    -3.75228    -6.39851    -0.00000    -0.00000   -11.24262
  largest force 7.8 meV/Å
```

The last point's cell, positions and forces are:

```
  volume of cell :      799.26
      direct lattice vectors                 reciprocal lattice vectors
    -0.000000000  6.591334204  0.000000000     0.035171682  0.151714352  0.007488897
    -1.816185466  0.000000000  8.529734205    -0.005037663 -0.000000000  0.116164308
    14.085915451 -3.295667102  0.610859652     0.070343363 -0.000000000  0.014977793

 POSITION                                       TOTAL-FORCE (eV/Angst)
 -----------------------------------------------------------------------------------
      2.85719      4.64012      7.26808        -0.002403     -0.000476     -0.000863
     -0.90191      1.76272      7.53348         0.000313     -0.000287      0.001019
      7.98082     -0.87287      4.18575         0.000916      0.000973     -0.002671
      9.41254     -1.34445      1.87251         0.002403      0.000476      0.000863
      2.19417      2.69875      5.14812        -0.003925     -0.000623     -0.005319
      5.19701      2.42280      0.68998        -0.000916      0.000973      0.002671
      5.77158      4.70595      2.67087        -0.004822     -0.002266      0.001507
      4.93376     -0.41554      8.77205        -0.000575     -0.000560     -0.000674
      4.86349      1.88538      6.93574        -0.004822      0.002266      0.001507
      7.07272      0.87287      8.45061         0.000916     -0.000973     -0.002671
     10.07556      0.59692      3.99247         0.003925      0.000623      0.005319
      9.78126     -1.80543      6.13013         0.000556      0.003972     -0.000340
      0.01430      3.79886      5.86451        -0.000259      0.001361      0.003606
      0.17349     -0.27276      5.82697         0.001075     -0.001361      0.004169
      1.58038      1.49023      7.27534        -0.000556      0.003972      0.000340
      9.09604      3.01707      3.90804         0.000509      0.000417      0.001416
     12.25543     -0.50319      3.27608         0.000259     -0.001361     -0.003606
     12.80013     -1.88270      1.03057         0.005305     -0.003789     -0.002269
      0.37769      1.41297      3.84516        -0.005305     -0.003789      0.002269
     12.09624      3.56842      3.31362        -0.001075      0.001361     -0.004169
     12.26355     -1.53295      5.87198        -0.000313     -0.000287     -0.001019
      3.10226      3.89259      0.88326        -0.003925      0.000623     -0.005319
      3.76528      1.95121      3.00321        -0.002403      0.000476     -0.000863
      0.00618      4.82861      3.26861         0.000313      0.000287      0.001019
      7.40624      1.41029      2.20486         0.004822     -0.002266     -0.001507
      8.50445      1.34445      6.13738         0.002403     -0.000476      0.000863
      4.08178     -0.27860      0.96769        -0.000509      0.000417     -0.001416
      5.84185      0.41554      4.50718        -0.000575      0.000560     -0.000674
      7.33597      3.71121      0.36855         0.000575      0.000560      0.000674
      6.49815     -1.41029      6.46972         0.004822      0.002266     -0.001507
      4.28891      4.16854      4.95485        -0.000916     -0.000973      0.002671
      6.42788      2.88012      4.63341         0.000575     -0.000560      0.000674
      8.18795      3.57427      8.17290         0.000509     -0.000417      0.001416
     10.68935      1.80543      1.86526         0.000556     -0.003972     -0.000340
      1.08158      0.27276      1.56210         0.001075      0.001361      0.004169
      0.92239      2.79248      1.59965        -0.000259     -0.001361      0.003606
      2.48847      5.10110      3.01047        -0.000556     -0.003972      0.000340
      9.16747     -0.59692      8.25734         0.003925     -0.000623      0.005319
     11.18815      3.02291      7.57849        -0.001075     -0.001361     -0.004169
     11.89204      1.88270      5.29544         0.005305      0.003789     -0.002269
     -0.53040      5.17836      8.11002        -0.005305      0.003789      0.002269
     11.34734      0.50319      7.54095         0.000259      0.001361     -0.003606
     13.17164      1.53295      1.60712        -0.000313      0.000287     -0.001019
      3.17369      0.27860      5.23256        -0.000509     -0.000417     -0.001416
      6.13486     -1.64783      4.57030         0.000000      0.000000      0.000000
     -0.45405      1.45278      2.13243         0.000000     -0.001593     -0.000000
      7.04296      1.64783      0.30543         0.000000      0.000000      0.000000
     -1.36214      5.13855      6.39730         0.000000      0.001593      0.000000
      0.27628      1.78729      5.77530         0.000821      0.003051      0.007094
     11.08536     -1.50837      7.63016        -0.000821      0.003051     -0.007094
      1.18437      4.80404      1.51043         0.000821     -0.003051      0.007094
     11.99345      1.50837      3.36529        -0.000821     -0.003051     -0.007094
      6.98244     -1.31062      8.43761         0.001299      0.000472     -0.000190
      5.28729      4.60629      0.70298        -0.001299     -0.000472      0.000190
      7.89053      1.31062      4.17274         0.001299     -0.000472     -0.000190
      4.37920      1.98505      4.96785        -0.001299      0.000472      0.000190
     10.22993     -1.67597      3.95024        -0.001539      0.000081     -0.000002
      2.94790      1.61970      0.92548         0.001539      0.000081      0.000002
      9.32183      1.67597      8.21511        -0.001539     -0.000081     -0.000002
      2.03980      4.97164      5.19035         0.001539     -0.000081      0.000002
 -----------------------------------------------------------------------------------
    total drift:                                0.000000      0.000000      0.000000
```

The levels, in eV, are:

```
on the mesh  k = 0.0000 0.0000 0.0000  highest filled -1.3323  lowest empty 4.8206
```

The gap is 4.8206 − (-1.3323) = 6.1529 eV.

Step 3:

```
point 1
DAV:  11    -0.629511351349E+03    0.14361E-05   -0.66806E-06  4112   0.432E-02
   1 F= -.62951135E+03 E0= -.62951135E+03  d E =-.260545E-19
  in kB     -61.94131    -3.36336    -5.37659    -0.00000    -0.00000   -14.24870
  largest force 47.0 meV/Å
point 2
DAV:  14    -0.629515868023E+03    0.10791E-05   -0.50392E-06  3920   0.287E-02
   1 F= -.62951587E+03 E0= -.62951587E+03  d E =-.290198E-13
  in kB     -63.51933    -3.50549    -7.73308    -0.00000    -0.00000   -14.41601
  largest force 32.5 meV/Å
point 3
DAV:  13    -0.629518195783E+03    0.45984E-07   -0.33364E-06  3568   0.313E-02
   1 F= -.62951820E+03 E0= -.62951820E+03  d E =-.447551E-42
  in kB     -63.20043    -3.55479    -6.72909    -0.00000    -0.00000   -13.91325
  largest force 23.7 meV/Å
point 4
DAV:  12    -0.629517138843E+03    0.28377E-05   -0.54143E-06  3776   0.266E-02
   1 F= -.62951714E+03 E0= -.62951714E+03  d E =-.725889E-38
  in kB     -63.52839    -3.55809    -7.09587    -0.00000    -0.00000   -14.12727
  largest force 13.2 meV/Å
point 5
DAV:   9    -0.629517663163E+03   -0.49330E-06   -0.84429E-06  4400   0.361E-02
   1 F= -.62951766E+03 E0= -.62951766E+03  d E =-.163609E-35
  in kB     -64.11400    -4.26059    -7.41829    -0.00000    -0.00000   -13.96372
  largest force 14.0 meV/Å
point 6
DAV:  11    -0.629517930753E+03   -0.56921E-06   -0.52936E-06  3552   0.228E-02
   1 F= -.62951793E+03 E0= -.62951793E+03  d E =-.287591E-33
  in kB     -64.24280    -4.33919    -7.50027    -0.00000    -0.00000   -13.89994
  largest force 13.2 meV/Å
point 7
DAV:  11    -0.629517046585E+03    0.23163E-05   -0.20051E-05  5144   0.409E-02
   1 F= -.62951705E+03 E0= -.62951705E+03  d E =-.107794E-32
  in kB     -63.88710    -3.77683    -7.13116    -0.00000    -0.00000   -13.88678
  largest force 16.7 meV/Å
point 8
DAV:  11    -0.629518040726E+03   -0.95039E-06   -0.98768E-06  4256   0.382E-02
   1 F= -.62951804E+03 E0= -.62951804E+03  d E =-.489692E-30
  in kB     -63.52642    -3.40759    -6.78569    -0.00000    -0.00000   -13.93030
  largest force 8.6 meV/Å
point 9
DAV:   9    -0.629518091226E+03   -0.13903E-06   -0.15130E-05  4920   0.397E-02
   1 F= -.62951809E+03 E0= -.62951809E+03  d E =-.319854E-28
  in kB     -63.66400    -3.83788    -7.18035    -0.00000    -0.00000   -13.88285
  largest force 11.9 meV/Å
```

The last point's cell, positions and forces are:

```
  volume of cell :      812.88
      direct lattice vectors                 reciprocal lattice vectors
    -0.000000011  6.554303890 -0.000000002     0.033999293  0.152571504  0.006563824
    -1.628118650 -0.000000000  8.433328994    -0.008183925  0.000000000  0.116997167
    14.510236791 -3.277151920  1.014987719     0.067998587  0.000000000  0.013127647

 POSITION                                       TOTAL-FORCE (eV/Angst)
 -----------------------------------------------------------------------------------
      3.21459      4.60776      7.37110         0.002380     -0.000020     -0.002341
     -0.81582      1.73859      7.44271         0.000896     -0.002412     -0.000104
      8.32190     -0.85390      4.38383        -0.001081      0.000652     -0.002380
      9.66753     -1.33061      2.07722        -0.002380      0.000020      0.002341
      2.43427      2.65082      5.25280        -0.002453     -0.001592     -0.007025
      5.37428      2.42325      0.84782         0.001081      0.000652      0.002380
      6.02667      4.70002      2.83756        -0.001315      0.001510     -0.002219
      5.33642     -0.40697      8.87757        -0.000233     -0.000586      0.001536
      5.21261      1.85429      7.05422        -0.001315     -0.001510     -0.002219
      7.50784      0.85390      8.60049        -0.001081     -0.000652     -0.002380
     10.44784      0.62634      4.19552         0.002453      0.001592      0.007025
     10.38462     -1.82362      6.31750        -0.001847      0.011782      0.000101
      0.20773      3.77639      5.80610        -0.002212      0.000730      0.000751
      0.36211     -0.29242      5.76062         0.005877     -0.000268      0.005417
      1.68344      1.45353      7.34748         0.001847      0.011782     -0.000101
      9.40895      3.03037      4.08852         0.002298     -0.000152      0.003758
     12.67439     -0.49923      3.64222         0.002212     -0.000730     -0.000751
     13.17605     -1.78858      1.42775         0.002210     -0.001664      0.000029
      0.52012      1.48858      3.80390        -0.002210     -0.001664     -0.000029
     12.52001      3.56957      3.68769        -0.005877      0.000268     -0.005417
     12.88388     -1.53856      6.22227        -0.000896     -0.002412      0.000104
      3.24833      3.90349      1.03613        -0.002453      0.001592     -0.007025
      4.02864      1.94654      3.15443         0.002380      0.000020     -0.002341
     -0.00176      4.81571      3.22604         0.000896      0.002412     -0.000104
      7.66951      1.42287      2.39410         0.001315      0.001510      0.002219
      8.85347      1.33061      6.29388        -0.002380     -0.000020      0.002341
      4.28723     -0.24678      1.14314        -0.002298     -0.000152     -0.003758
      6.15048      0.40697      4.66091        -0.000233      0.000586      0.001536
      7.54570      3.68412      0.57075         0.000233      0.000586     -0.001536
      6.85545     -1.42287      6.61076         0.001315     -0.001510      0.002219
      4.56022      4.13105      5.06449         0.001081     -0.000652      0.002380
      6.73164      2.87018      4.78741         0.000233     -0.000586     -0.001536
      8.59489      3.52394      8.30518         0.002298      0.000152      0.003758
     11.19868      1.82362      2.10083        -0.001847     -0.011782      0.000101
      1.17617      0.29242      1.54396         0.005877      0.000268      0.005417
      1.02178      2.77792      1.58943        -0.002212     -0.000730      0.000751
      2.49750      5.10078      3.13082         0.001847     -0.011782     -0.000101
      9.63378     -0.62634      8.41219         0.002453     -0.001592      0.007025
     11.70595      2.98473      7.90436        -0.005877     -0.000268     -0.005417
     12.36200      1.78858      5.64441         0.002210      0.001664      0.000029
     -0.29394      5.06573      8.02057        -0.002210      0.001664     -0.000029
     11.86033      0.49923      7.85889         0.002212      0.000730     -0.000751
     13.69793      1.53856      2.00561        -0.000896      0.002412      0.000104
      3.47317      0.24678      5.35980        -0.002298      0.000152     -0.003758
      6.44106     -1.63858      4.72416         0.000000      0.000000      0.000000
     -0.40703      1.46913      2.10833        -0.000000      0.000247     -0.000000
      7.25512      1.63858      0.50749         0.000000      0.000000      0.000000
     -1.22109      5.08517      6.32500         0.000000     -0.000247      0.000000
      0.41739      1.76315      5.76639        -0.002111     -0.010074      0.002786
     11.65067     -1.51400      7.89860         0.002111     -0.010074     -0.002786
      1.23145      4.79116      1.54972        -0.002111      0.010074      0.002786
     12.46472      1.51400      3.68193         0.002111      0.010074     -0.002786
      7.40232     -1.31870      8.56008         0.000195      0.000644     -0.001251
      5.47980      4.59585      0.88824        -0.000195     -0.000644      0.001251
      8.21638      1.31870      4.34342         0.000195     -0.000644     -0.001251
      4.66574      1.95845      5.10490        -0.000195      0.000644      0.001251
     10.58251     -1.64133      4.11006        -0.000281      0.000329     -0.000390
      3.11367      1.63582      1.12159         0.000281      0.000329      0.000390
      9.76845      1.64133      8.32672        -0.000281     -0.000329     -0.000390
      2.29961      4.91848      5.33826         0.000281     -0.000329      0.000390
 -----------------------------------------------------------------------------------
    total drift:                               -0.000000      0.000000     -0.000000
```

The levels, in eV, are:

```
on the mesh  k = 0.0000 0.0000 0.0000  highest filled -1.3818  lowest empty 4.6027
```

The gap is 4.6027 − (-1.3818) = 5.9845 eV.

Step 4:

```
point 1
DAV:  12    -0.628116491992E+03    0.79568E-06   -0.57845E-06  3984   0.299E-02
   1 F= -.62811649E+03 E0= -.62811649E+03  d E =-.334549E-51
  in kB     -78.37048    -3.50660    -6.26762    -0.00000    -0.00000   -17.74199
  largest force 47.8 meV/Å
point 2
DAV:  13    -0.628115331765E+03   -0.15956E-05   -0.14175E-05  4440   0.436E-02
   1 F= -.62811533E+03 E0= -.62811533E+03  d E =-.269661E-13
  in kB     -78.71102    -3.92690    -7.77869    -0.00000    -0.00000   -17.69305
  largest force 52.2 meV/Å
point 3
DAV:  14    -0.628120263054E+03    0.36584E-07   -0.42056E-06  3720   0.256E-02
   1 F= -.62812026E+03 E0= -.62812026E+03  d E =-.343563E-27
  in kB     -78.04388    -3.78641    -8.41760    -0.00000    -0.00000   -17.43478
  largest force 15.5 meV/Å
point 4
DAV:  11    -0.628120515341E+03    0.17379E-05   -0.10466E-05  4472   0.370E-02
   1 F= -.62812052E+03 E0= -.62812052E+03  d E =-.109298E-21
  in kB     -78.20248    -3.90140    -7.94594    -0.00000    -0.00000   -17.42632
  largest force 11.4 meV/Å
point 5
DAV:  11    -0.628120788978E+03    0.20659E-06   -0.62044E-06  3792   0.294E-02
   1 F= -.62812079E+03 E0= -.62812079E+03  d E =-.840093E-21
  in kB     -78.23711    -3.72219    -7.60053    -0.00000    -0.00000   -17.48760
  largest force 7.5 meV/Å
point 6
DAV:  12    -0.628115851330E+03   -0.12246E-05   -0.20663E-05  4736   0.543E-02
   1 F= -.62811585E+03 E0= -.62811585E+03  d E =-.222977E-21
  in kB     -78.84699    -3.73592    -7.66305    -0.00000    -0.00000   -17.64180
  largest force 32.7 meV/Å
point 7
DAV:  12    -0.628121013119E+03   -0.21509E-05   -0.12926E-05  4712   0.340E-02
   1 F= -.62812101E+03 E0= -.62812101E+03  d E =-.587254E-18
  in kB     -78.32486    -3.70357    -7.80600    -0.00000    -0.00000   -17.51869
  largest force 7.4 meV/Å
```

The last point's cell, positions and forces are:

```
  volume of cell :      823.86
      direct lattice vectors                 reciprocal lattice vectors
     0.000000000  6.504081186 -0.000000000     0.032849332  0.153749618  0.005773859
    -1.462727223 -0.000000000  8.321923796    -0.010931955  0.000000000  0.118243036
    14.977618516 -3.252040593  1.384729763     0.065698664  0.000000000  0.011547717

 POSITION                                       TOTAL-FORCE (eV/Angst)
 -----------------------------------------------------------------------------------
      3.54512      4.57315      7.43735         0.003060     -0.000084     -0.001348
     -0.73145      1.68819      7.35034         0.001967      0.001261     -0.000153
      8.68713     -0.81897      4.54652        -0.002768      0.000088     -0.000702
      9.96977     -1.32111      2.26930        -0.003060      0.000084      0.001348
      2.63619      2.60458      5.31623         0.002159      0.000692      0.002438
      5.55913      2.43307      0.99917         0.002768      0.000088      0.000702
      6.28214      4.68778      2.98012         0.001691      0.000931     -0.000623
      5.73274     -0.39584      8.95413         0.000734      0.000692      0.000414
      5.55077      1.81630      7.14108         0.001691     -0.000931     -0.000623
      7.95576      0.81897      8.70748        -0.002768     -0.000088     -0.000702
     10.87871      0.64747      4.39042        -0.002159     -0.000692     -0.002438
     10.99653     -1.81278      6.47239        -0.001468      0.001931      0.000860
      0.36907      3.74021      5.72724        -0.001218     -0.000421     -0.007272
      0.55452     -0.31007      5.70029         0.003862      0.001091      0.001024
      1.78699      1.43926      7.39523         0.001468      0.001931     -0.000860
      9.76122      3.03519      4.25924        -0.002356      0.000201      0.000116
     13.14582     -0.48817      3.97941         0.001218      0.000421      0.007272
     13.59535     -1.72965      1.78772         0.002389     -0.000905     -0.000782
      0.65090      1.52239      3.75798        -0.002389     -0.000905      0.000782
     12.96038      3.56211      4.00637        -0.003862     -0.001091     -0.001024
     13.51498     -1.56385      6.51727        -0.001967      0.001261      0.000153
      3.36755      3.89951      1.15527         0.002159     -0.000692      0.002438
      4.27648      1.93094      3.27639         0.003060      0.000084     -0.001348
     -0.00009      4.81589      3.18938         0.001967     -0.001261     -0.000153
      7.96412      1.43574      2.56557        -0.001691      0.000931      0.000623
      9.23841      1.32111      6.43027        -0.003060     -0.000084      0.001348
      4.48503     -0.21685      1.28645         0.002356      0.000201     -0.000116
      6.46410      0.39584      4.79316         0.000734     -0.000692      0.000414
      7.78215      3.64788      0.75253        -0.000734     -0.000692     -0.000414
      7.23276     -1.43574      6.72653        -0.001691     -0.000931      0.000623
      4.82776      4.07101      5.16013         0.002768     -0.000088      0.000702
      7.05079      2.85620      4.91349        -0.000734      0.000692     -0.000414
      9.02986      3.46889      8.42021        -0.002356     -0.000201      0.000116
     11.72790      1.81278      2.31142        -0.001468     -0.001931      0.000860
      1.28588      0.31007      1.53933         0.003862     -0.001091      0.001024
      1.10044      2.76387      1.56628        -0.001218      0.000421     -0.007272
      2.51836      5.06482      3.23427         0.001468     -0.001931     -0.000860
     10.14734     -0.64747      8.55139        -0.002159      0.000692     -0.002438
     12.22901      2.94197      8.16733        -0.003862      0.001091     -0.001024
     12.86399      1.72965      5.94868         0.002389      0.000905     -0.000782
     -0.08046      4.98169      7.91894        -0.002389      0.000905      0.000782
     12.41445      0.48817      8.14037         0.001218     -0.000421      0.007272
     14.24635      1.56385      2.35631        -0.001967     -0.001261      0.000153
      3.75367      0.21685      5.44741         0.002356     -0.000201     -0.000116
      6.75745     -1.62602      4.85333        -0.000000      0.000000     -0.000000
     -0.36568      1.48121      2.08048        -0.000000     -0.000486     -0.000000
      7.48881      1.62602      0.69236        -0.000000      0.000000     -0.000000
     -1.09705      5.02287      6.24144        -0.000000      0.000486     -0.000000
      0.55366      1.73294      5.74177        -0.001098      0.002673     -0.003685
     12.22986     -1.51910      8.12585         0.001098      0.002673      0.003685
      1.28503      4.77115      1.58080        -0.001098     -0.002673     -0.003685
     12.96123      1.51910      3.96489         0.001098     -0.002673      0.003685
      7.82983     -1.33090      8.66096        -0.003454      0.001223     -0.000847
      5.68506      4.58294      1.04569         0.003454     -0.001223      0.000847
      8.56120      1.33090      4.50000        -0.003454     -0.001223     -0.000847
      4.95370      1.92114      5.20665         0.003454      0.001223      0.000847
     10.98730     -1.60517      4.26038        -0.000289      0.000166      0.000267
      3.25896      1.64687      1.28531         0.000289      0.000166     -0.000267
     10.25593      1.60517      8.42134        -0.000289     -0.000166      0.000267
      2.52759      4.85721      5.44628         0.000289     -0.000166     -0.000267
 -----------------------------------------------------------------------------------
    total drift:                               -0.000000      0.000000      0.000000
```

The levels, in eV, are:

```
on the mesh  k = 0.0000 0.0000 0.0000  highest filled -1.2198  lowest empty 4.3883
```

The gap is 4.3883 − (-1.2198) = 5.6081 eV.

Step 5:

```
point 1
DAV:  13    -0.626355728689E+03   -0.67571E-06   -0.31432E-06  3648   0.250E-02
   1 F= -.62635573E+03 E0= -.62635573E+03  d E =-.533608E-49
  in kB     -93.12630    -3.16563    -7.38359     0.00000     0.00000   -22.01567
  largest force 38.2 meV/Å
point 2
DAV:  12    -0.626365019600E+03    0.38106E-06   -0.10642E-05  4448   0.394E-02
   1 F= -.62636502E+03 E0= -.62636502E+03  d E =-.388711E-42
  in kB     -92.19800    -3.68160    -8.58450     0.00000     0.00000   -21.01496
  largest force 13.8 meV/Å
point 3
DAV:  15    -0.626365494673E+03   -0.22171E-05   -0.29790E-05  5424   0.315E-02
   1 F= -.62636549E+03 E0= -.62636549E+03  d E =-.115130E-35
  in kB     -92.12437    -3.82430    -8.72419     0.00000     0.00000   -20.64303
  largest force 8.3 meV/Å
```

The last point's cell, positions and forces are:

```
  volume of cell :      835.90
      direct lattice vectors                 reciprocal lattice vectors
     0.000000010  6.437883476  0.000000002     0.031658401  0.155330553  0.005296687
    -1.375447688  0.000000000  8.221077622    -0.012502121 -0.000000000  0.119546857
    15.522009269 -3.218941763  1.623280114     0.063316802 -0.000000000  0.010593374

 POSITION                                       TOTAL-FORCE (eV/Angst)
 -----------------------------------------------------------------------------------
      3.78868      4.53480      7.46063        -0.002447      0.000933     -0.003180
     -0.68184      1.62318      7.26990         0.000756      0.000599      0.000286
      9.07762     -0.75775      4.62763         0.002206     -0.002645      0.003852
     10.35788     -1.31585      2.38373         0.002447     -0.000933      0.003180
      2.72226      2.57004      5.32195        -0.003143     -0.002492     -0.002995
      5.75667      2.46119      1.10619        -0.002206     -0.002645     -0.003852
      6.55473      4.65533      3.06380        -0.001088      0.000542     -0.000097
      6.08155     -0.38164      8.97025         0.002110     -0.002054     -0.001448
      5.86701      1.78255      7.17434        -0.001088     -0.000542     -0.000097
      8.38990      0.75775      8.73817         0.002206      0.002645      0.003852
     11.42430      0.64890      4.52241         0.003143      0.002492      0.002995
     11.59147     -1.79303      6.54655        -0.000130      0.003451      0.001345
      0.44862      3.70809      5.65147        -0.004435      0.001620      0.001224
      0.71727     -0.31334      5.65170         0.001332     -0.004513      0.003401
      1.86737      1.42591      7.40834         0.000130      0.003451     -0.001345
     10.14007      3.02688      4.34819         0.004861      0.000445      0.001767
     13.69794     -0.48915      4.19289         0.004435     -0.001620     -0.001224
     14.11223     -1.70090      2.01748         0.005682      0.000479     -0.001310
      0.72206      1.51804      3.71634        -0.005682      0.000479      0.001310
     13.42929      3.53228      4.19266        -0.001332      0.004513     -0.003401
     14.14068     -1.59576      6.68499        -0.000756      0.000599     -0.000286
      3.40998      3.86784      1.21141        -0.003143      0.002492     -0.002995
      4.47641      1.90309      3.35009        -0.002447     -0.000933     -0.003180
      0.00588      4.81471      3.15936         0.000756     -0.000599      0.000286
      8.27955      1.43639      2.67002         0.001088      0.000542      0.000097
      9.67015      1.31585      6.49427         0.002447      0.000933      0.003180
      4.69421     -0.19206      1.38563        -0.004861      0.000445     -0.001767
      6.76927      0.38164      4.85971         0.002110      0.002054     -0.001448
      8.06501      3.60058      0.87411        -0.002110      0.002054      0.001448
      7.59183     -1.43639      6.78056         0.001088     -0.000542      0.000097
      5.06894      3.97670      5.21673        -0.002206      0.002645     -0.003852
      7.37729      2.83731      4.98465        -0.002110     -0.002054      0.001448
      9.45235      3.41100      8.45873         0.004861     -0.000445      0.001767
     12.27919      1.79303      2.43602        -0.000130     -0.003451      0.001345
      1.40500      0.31334      1.54116         0.001332      0.004513      0.003401
      1.13634      2.72980      1.54093        -0.004435     -0.001620      0.001224
      2.55509      5.01197      3.29780         0.000130     -0.003451     -0.001345
     10.73658     -0.64890      8.63294         0.003143     -0.002492      0.002995
     12.74157      2.90561      8.30320        -0.001332     -0.004513     -0.003401
     13.42451      1.70090      6.12802         0.005682     -0.000479     -0.001310
      0.03433      4.91984      7.82688        -0.005682     -0.000479      0.001310
     13.01022      0.48915      8.30343         0.004435      0.001620     -0.001224
     14.82840      1.59576      2.57446        -0.000756     -0.000599     -0.000286
      4.00649      0.19206      5.49617        -0.004861     -0.000445     -0.001767
      7.07328     -1.60947      4.92218         0.000000     -0.000000      0.000000
     -0.34386      1.46890      2.05527        -0.000000     -0.004270     -0.000000
      7.76100      1.60947      0.81164         0.000000     -0.000000      0.000000
     -1.03159      4.96899      6.16581         0.000000      0.004270      0.000000
      0.63765      1.71425      5.70781        -0.003363     -0.000597      0.000024
     12.82119     -1.50469      8.24708         0.003363     -0.000597     -0.000024
      1.32537      4.72363      1.59727        -0.003363      0.000597      0.000024
     13.50891      1.50469      4.13654         0.003363      0.000597     -0.000024
      8.22142     -1.35481      8.70982         0.006896     -0.003025     -0.003405
      5.92514      4.57376      1.13454        -0.006896      0.003025      0.003405
      8.90914      1.35481      4.59928         0.006896      0.003025     -0.003405
      5.23742      1.86413      5.24508        -0.006896     -0.003025      0.003405
     11.46342     -1.57879      4.34630         0.000221     -0.001116     -0.000272
      3.37086      1.64016      1.38752        -0.000221     -0.001116      0.000272
     10.77570      1.57879      8.45684         0.000221      0.001116     -0.000272
      2.68314      4.79773      5.49806        -0.000221      0.001116      0.000272
 -----------------------------------------------------------------------------------
    total drift:                               -0.000000      0.000000      0.000000
```

The levels, in eV, are:

```
on the mesh  k = 0.0000 0.0000 0.0000  highest filled -1.1287  lowest empty 4.0823
```

The gap is 4.0823 − (-1.1287) = 5.2110 eV.

Step 6:

```
point 1
DAV:  13    -0.624378046886E+03   -0.19741E-05   -0.41204E-06  3680   0.304E-02
   1 F= -.62437805E+03 E0= -.62437805E+03  d E =-.136563E-52
  in kB     -93.69876    -1.72716    -8.04185     0.00000     0.00000   -21.91409
  largest force 60.4 meV/Å
point 2
DAV:  17    -0.624391229767E+03    0.21063E-05   -0.10863E-05  4352   0.318E-02
   1 F= -.62439123E+03 E0= -.62439123E+03  d E =-.108549E-31
  in kB     -94.18033    -3.56985    -8.92193     0.00000     0.00000   -21.55419
  largest force 14.3 meV/Å
point 3
DAV:  12    -0.624393156771E+03   -0.22524E-05   -0.56603E-06  3888   0.321E-02
   1 F= -.62439316E+03 E0= -.62439316E+03  d E =-.953533E-28
  in kB     -93.06019    -3.49101    -8.46782     0.00000     0.00000   -21.13569
  largest force 8.1 meV/Å
point 4
DAV:  11    -0.624393224939E+03    0.21749E-05   -0.28897E-05  5440   0.431E-02
   1 F= -.62439322E+03 E0= -.62439322E+03  d E =-.840095E-28
  in kB     -93.47474    -3.66160    -8.60040     0.00000     0.00000   -21.12985
  largest force 11.1 meV/Å
point 5
DAV:  11    -0.624393250687E+03   -0.27863E-05   -0.22880E-06  3240   0.207E-02
   1 F= -.62439325E+03 E0= -.62439325E+03  d E =-.677051E-27
  in kB     -93.40922    -3.66156    -8.61203     0.00000     0.00000   -21.13473
  largest force 8.2 meV/Å
```

The last point's cell, positions and forces are:

```
  volume of cell :      855.74
      direct lattice vectors                 reciprocal lattice vectors
     0.000000010  6.360809462  0.000000002     0.030398272  0.157212695  0.005210835
    -1.402055606  0.000000000  8.179123629    -0.012393231 -0.000000000  0.120138055
    16.162497927 -3.180404756  1.667294933     0.060796543 -0.000000000  0.010421671

 POSITION                                       TOTAL-FORCE (eV/Angst)
 -----------------------------------------------------------------------------------
      3.96939      4.48270      7.45121        -0.003203      0.000153      0.000566
     -0.69532      1.49820      7.22709         0.000052     -0.001233      0.000184
      9.46862     -0.67421      4.61442        -0.000823      0.000056      0.000007
     10.79105     -1.30229      2.39521         0.003203     -0.000153     -0.000566
      2.69231      2.50653      5.24206        -0.001162      0.001332      0.000875
      5.99285      2.50620      1.14244         0.000823      0.000056     -0.000007
      6.82586      4.62420      3.07624         0.001456     -0.001740     -0.000367
      6.35991     -0.36665      8.94837        -0.003246      0.000335     -0.001126
      6.12483      1.73661      7.16580         0.001456      0.001740     -0.000367
      8.76760      0.67421      8.70398        -0.000823     -0.000056      0.000007
     12.06814      0.67388      4.60436         0.001162     -0.001332     -0.000875
     12.17012     -1.67802      6.52699        -0.000862     -0.002664     -0.000248
      0.43040      3.65957      5.62616        -0.002509      0.003582     -0.000150
      0.92287     -0.31878      5.65647        -0.004084      0.002150     -0.000168
      1.88930      1.50238      7.40899         0.000862     -0.002664      0.000248
     10.54367      3.02566      4.36980         0.002448     -0.001805     -0.002274
     14.33005     -0.47917      4.22026         0.002509     -0.003582      0.000150
     14.79542     -1.71484      2.06325        -0.000747      0.000648     -0.000497
      0.66605      1.46557      3.69361         0.000747      0.000648      0.000497
     13.83757      3.49919      4.18995         0.004084     -0.002150      0.000168
     14.75473     -1.68221      6.70889        -0.000052     -0.001233     -0.000184
      3.39333      3.85428      1.15250        -0.001162     -0.001332      0.000875
      4.67042      1.87811      3.36164        -0.003203     -0.000153      0.000566
      0.00571      4.86261      3.13753         0.000052      0.001233      0.000184
      8.63561      1.44379      2.68062        -0.001456     -0.001740      0.000367
     10.09003      1.30229      6.48478         0.003203      0.000153     -0.000566
      4.91780     -0.15474      1.38706        -0.002448     -0.001805      0.002274
      7.06094      0.36665      4.85881        -0.003246     -0.000335     -0.001126
      8.40053      3.54706      0.89805         0.003246     -0.000335      0.001126
      7.93459     -1.44379      6.77018        -0.001456      0.001740      0.000367
      5.29182      3.85461      5.23200         0.000823     -0.000056     -0.000007
      7.69951      2.81375      4.98761         0.003246      0.000335      0.001126
      9.84264      3.33515      8.45936         0.002448      0.001805     -0.002274
     12.87115      1.67802      2.43742        -0.000862      0.002664     -0.000248
      1.62390      0.31878      1.56691        -0.004084     -0.002150     -0.000168
      1.13142      2.70124      1.53660        -0.002509     -0.003582     -0.000150
      2.59032      4.85843      3.31943         0.000862      0.002664      0.000248
     11.36711     -0.67388      8.69392         0.001162      0.001332     -0.000875
     13.13655      2.86162      8.27951         0.004084      0.002150      0.000168
     14.09439      1.71484      6.15281        -0.000747     -0.000648     -0.000497
     -0.03498      4.89524      7.78317         0.000747     -0.000648      0.000497
     13.62902      0.47917      8.30982         0.002509      0.003582      0.000150
     15.45576      1.68221      2.61933        -0.000052      0.001233     -0.000184
      4.21677      0.15474      5.47662        -0.002448      0.001805      0.002274
      7.38022     -1.59020      4.92321        -0.000000     -0.000000      0.000000
     -0.35051      1.48004      2.04478         0.000000      0.000030      0.000000
      8.08125      1.59020      0.83365        -0.000000     -0.000000      0.000000
     -1.05154      4.88077      6.13434        -0.000000     -0.000030     -0.000000
      0.63517      1.67627      5.68497        -0.001745      0.007971      0.001125
     13.42425     -1.50414      8.25101         0.001745      0.007971     -0.001125
      1.33619      4.68454      1.59541        -0.001745     -0.007971      0.001125
     14.12528      1.50414      4.16145         0.001745     -0.007971     -0.001125
      8.55737     -1.40373      8.71025         0.002766      0.000086     -0.001469
      6.20307      4.58414      1.13617        -0.002766     -0.000086      0.001469
      9.25840      1.40373      4.62069         0.002766     -0.000086     -0.001469
      5.50204      1.77667      5.22573        -0.002766      0.000086      0.001469
     11.96183     -1.52295      4.34445         0.000873     -0.000328     -0.000801
      3.49964      1.65745      1.41240        -0.000873     -0.000328      0.000801
     11.26080      1.52295      8.43402         0.000873      0.000328     -0.000801
      2.79862      4.70336      5.50197        -0.000873      0.000328      0.000801
 -----------------------------------------------------------------------------------
    total drift:                                0.000000      0.000000      0.000000
```

The levels, in eV, are:

```
on the mesh  k = 0.0000 0.0000 0.0000  highest filled -1.1304  lowest empty 3.6718
```

The gap is 3.6718 − (-1.1304) = 4.8022 eV.

Step 7:

```
point 1
DAV:  19    -0.621918602033E+03   -0.19299E-06   -0.15801E-06  3464   0.224E-02
   1 F= -.62191860E+03 E0= -.62191860E+03  d E =-.238633E-33
  in kB    -128.59567   -28.68105   -38.77386     0.00000     0.00000   -28.26569
  largest force 329.7 meV/Å
point 2
DAV:  18    -0.622337316160E+03   -0.79915E-06   -0.20503E-06  3520   0.249E-02
   1 F= -.62233732E+03 E0= -.62233732E+03  d E =-.468114E-14
  in kB     -99.00850    -7.31694   -14.43941     0.00000     0.00000   -24.42936
  largest force 116.9 meV/Å
point 3
DAV:  23    -0.622387451935E+03   -0.24172E-05   -0.26337E-06  3440   0.231E-02
   1 F= -.62238745E+03 E0= -.62238745E+03  d E =-.123249E-49
  in kB     -80.88871    -2.40905    -7.93467     0.00000     0.00000   -18.53531
  largest force 215.9 meV/Å
point 4
DAV:  17    -0.622417327374E+03   -0.72876E-07   -0.31694E-06  3520   0.273E-02
   1 F= -.62241733E+03 E0= -.62241733E+03  d E =-.865131E-17
  in kB     -86.12036    -3.27602    -5.84306     0.00000     0.00000   -18.18063
  largest force 88.3 meV/Å
point 5
DAV:  19    -0.622421669140E+03   -0.39345E-06   -0.16410E-06  3152   0.170E-02
   1 F= -.62242167E+03 E0= -.62242167E+03  d E =-.274504E-29
  in kB     -87.00928    -3.01106    -7.48002     0.00000     0.00000   -19.43377
  largest force 66.8 meV/Å
point 6
DAV:  14    -0.622426426051E+03    0.23108E-05   -0.13642E-05  4560   0.301E-02
   1 F= -.62242643E+03 E0= -.62242643E+03  d E =-.708142E-28
  in kB     -84.81658    -3.64820    -8.86466     0.00000     0.00000   -19.22450
  largest force 57.4 meV/Å
point 7
DAV:  14    -0.622425939159E+03    0.14319E-05   -0.95966E-06  4392   0.477E-02
   1 F= -.62242594E+03 E0= -.62242594E+03  d E =-.672605E-28
  in kB     -83.03630    -2.89700    -7.26723     0.00000     0.00000   -18.34223
  largest force 64.4 meV/Å
point 8
DAV:  16    -0.622428773112E+03   -0.15931E-05   -0.31098E-06  3432   0.267E-02
   1 F= -.62242877E+03 E0= -.62242877E+03  d E =-.102219E-23
  in kB     -85.12666    -3.71289    -7.63951     0.00000     0.00000   -18.50532
  largest force 14.7 meV/Å
point 9
DAV:  12    -0.622429866429E+03   -0.19970E-05   -0.21726E-06  3488   0.204E-02
   1 F= -.62242987E+03 E0= -.62242987E+03  d E =-.591009E-25
  in kB     -85.11906    -3.38842    -7.59733     0.00000     0.00000   -18.66055
  largest force 23.3 meV/Å
point 10
DAV:  21    -0.622430842635E+03   -0.13646E-05   -0.21248E-06  2752   0.166E-02
   1 F= -.62243084E+03 E0= -.62243084E+03  d E =-.737498E-31
  in kB     -84.71368    -2.99566    -7.83409     0.00000     0.00000   -18.96034
  largest force 42.0 meV/Å
point 11
DAV:  11    -0.622430872214E+03    0.96430E-06   -0.23327E-05  6256   0.573E-02
   1 F= -.62243087E+03 E0= -.62243087E+03  d E =-.189459E-28
  in kB     -84.80695    -3.29724    -7.75511     0.00000     0.00000   -18.79315
  largest force 14.1 meV/Å
```

The last point's cell, positions and forces are:

```
  volume of cell :      877.15
      direct lattice vectors                 reciprocal lattice vectors
     0.000000009  6.281932818  0.000000002     0.029142218  0.159186675  0.005288734
    -1.476937668  0.000000000  8.138287965    -0.011622150 -0.000000000  0.120766777
    16.862732151 -3.140966434  1.622807294     0.058284435 -0.000000000  0.010577468

 POSITION                                       TOTAL-FORCE (eV/Angst)
 -----------------------------------------------------------------------------------
      4.02404      4.38091      7.43836         0.002075     -0.001471      0.002385
     -0.74857      1.38931      7.18977         0.000664     -0.002289     -0.000550
      9.78371     -0.61065      4.52243         0.000196      0.002519      0.000498
     11.36176     -1.23994      2.32274        -0.002075      0.001471     -0.002385
      2.63865      2.45434      5.18427        -0.005735     -0.000488     -0.002265
      6.34055      2.53032      1.16953        -0.000196      0.002519     -0.000498
      7.08062      4.56638      3.05206        -0.000399      0.000371      0.000696
      6.52005     -0.34988      8.86949        -0.003421      0.001461      0.000115
      6.34215      1.71555      7.12120        -0.000399     -0.000371      0.000696
      9.04524      0.61065      8.59157         0.000196     -0.002519      0.000498
     12.74714      0.68663      4.57682         0.005735      0.000488      0.002265
     12.78276     -1.58006      6.44328         0.003080      0.000840      0.000844
      0.36464      3.60533      5.58612        -0.002529     -0.000689     -0.000559
      1.08253     -0.31522      5.65929        -0.002477      0.004768      0.000383
      1.86457      1.56091      7.38696        -0.003080      0.000840     -0.000844
     11.01971      3.02256      4.31540        -0.006062     -0.003375     -0.000142
     15.02116     -0.46437      4.17497         0.002529      0.000689      0.000559
     15.50212     -1.72700      2.01942         0.002578     -0.002140      0.003135
      0.62214      1.41396      3.67253        -0.002578     -0.002140     -0.003135
     14.30327      3.45619      4.10180         0.002477     -0.004768     -0.000383
     15.39589     -1.75166      6.64046        -0.000664     -0.002289      0.000550
      3.37712      3.82759      1.11513        -0.005735      0.000488     -0.002265
      4.76250      1.90102      3.36921         0.002075      0.001471      0.002385
     -0.01010      4.89263      3.12063         0.000664      0.002289     -0.000550
      9.04365      1.42542      2.63989         0.000399      0.000371     -0.000696
     10.62329      1.23994      6.39188        -0.002075     -0.001471     -0.002385
      5.10455     -0.11841      1.37655         0.006062     -0.003375      0.000142
      7.25851      0.34988      4.80035        -0.003421     -0.001461      0.000115
      8.86575      3.49084      0.89161         0.003421     -0.001461     -0.000115
      8.30518     -1.42542      6.70904         0.000399     -0.000371     -0.000696
      5.60208      3.75161      5.23867        -0.000196     -0.002519     -0.000498
      8.12728      2.79109      4.96075         0.003421      0.001461     -0.000115
     10.28124      3.25937      8.38455        -0.006062      0.003375     -0.000142
     13.52122      1.58006      2.37414         0.003080     -0.000840      0.000844
      1.82100      0.31522      1.59015        -0.002477     -0.004768      0.000383
      1.10311      2.67660      1.51698        -0.002529      0.000689     -0.000559
      2.60304      4.72103      3.31781        -0.003080     -0.000840     -0.000844
     12.00867     -0.68663      8.64597         0.005735     -0.000488      0.002265
     13.56480      2.82575      8.17095         0.002477      0.004768     -0.000383
     14.76365      1.72700      6.08857         0.002578      0.002140      0.003135
     -0.11633      4.86797      7.74167        -0.002578      0.002140     -0.003135
     14.28269      0.46437      8.24412         0.002529     -0.000689      0.000559
     16.13436      1.75166      2.57132        -0.000664      0.002289      0.000550
      4.36608      0.11841      5.44569         0.006062      0.003375      0.000142
      7.69290     -1.57048      4.88055         0.000000     -0.000000      0.000000
     -0.36923      1.50428      2.03457        -0.000000     -0.001632     -0.000000
      8.43137      1.57048      0.81140         0.000000     -0.000000      0.000000
     -1.10770      4.77766      6.10372         0.000000      0.001632      0.000000
      0.59731      1.63486      5.66161         0.007534      0.010025      0.006517
     14.05002     -1.50611      8.16863        -0.007534      0.010025     -0.006517
      1.33577      4.64707      1.59246         0.007534     -0.010025      0.006517
     14.78849      1.50611      4.09949        -0.007534     -0.010025     -0.006517
      8.93748     -1.45115      8.64615         0.009293      0.002104      0.001348
      6.44831      4.59212      1.11494        -0.009293     -0.002104     -0.001348
      9.67595      1.45115      4.57701         0.009293     -0.002104      0.001348
      5.70984      1.68982      5.18409        -0.009293      0.002104     -0.001348
     12.51242     -1.48230      4.27618        -0.001195      0.001488     -0.002026
      3.61184      1.65867      1.41577         0.001195      0.001488      0.002026
     11.77396      1.48230      8.34533        -0.001195     -0.001488     -0.002026
      2.87337      4.62326      5.48491         0.001195     -0.001488      0.002026
 -----------------------------------------------------------------------------------
    total drift:                               -0.000000      0.000000     -0.000000
```

The levels, in eV, are:

```
on the mesh  k = 0.3333 0.0000 0.0000  highest filled -1.2406  lowest empty 3.8356
on the mesh  k = 0.0000 0.0000 0.0000  highest filled -1.2422  lowest empty 3.3610
```

The gap is 3.3610 − (-1.2406) = 4.6016 eV.

The table follows the longest of each kind of bond that the unstrained crystal has, which are the contacts within 1.2 times an atom's nearest distance and under 1 Å longer than the sum of the covalent radii, or else under 1.1 times that sum, counting only a cation's distances to anions. Together, the steps are:

| strain (%) | stress (GPa) | energy (meV/atom) | volume (Å³/atom) | space group | gap on the mesh (eV) | longest In–F (Å) | longest Mg–F (Å) | longest Sc–F (Å) | longest Sm–F (Å) |
| --- | --- | --- | --- | --- | --- | --- | --- | --- | --- |
| 0.00 | -0.073 | 0.00 | 12.867 | C2/c | 6.339 | 2.228 | 2.126 | 2.205 | 2.464 |
| 4.00 | 2.880 | 4.66 | 13.087 | C2/c | 6.242 | 2.268 | 2.105 | 2.166 | 2.584 |
| 8.17 | 5.026 | 17.91 | 13.321 | C2/c | 6.153 | 2.306 | 2.085 | 2.214 | 2.802 |
| 12.53 | 6.232 | 36.54 | 13.548 | C2/c | 5.984 | 2.341 | 2.067 | 2.263 | 3.125 |
| 17.09 | 7.792 | 59.83 | 13.731 | C2/c | 5.608 | 2.419 | 2.114 | 2.297 | 3.389 |
| 21.80 | 9.251 | 89.09 | 13.932 | C2/c | 5.211 | 2.613 | 2.198 | 2.286 | 3.555 |
| 26.63 | 9.404 | 121.96 | 14.262 | C2/c | 4.802 | 2.903 | 2.340 | 2.262 | 3.663 |
| 31.62 | 8.490 | 154.66 | 14.619 | C2/c | 4.602 | 3.165 | 2.531 | 2.251 | 3.739 |

In the relaxed steps the other five stresses stay within 0.034 GPa of the unstrained cell's. The first step's rise in stress over its strain is 73.9 GPa, where the elastic tensor, calculated separately, gives 78.4 for a very small one. The work of a step is the mean of stress times volume at its two ends, times its logarithmic strain, summed over the components. Up to step 6 that comes to 120.6 meV per atom, against a rise in energy of 122.0.

The highest stress is 9.40 GPa, at step 6, so the peak lies at a strain between 21.8 and 31.6%. If the curve bends downwards, no step rises by more than the one before it, so the peak is at most 2 × 9.251 − 7.792 = 10.71 GPa. The strength is then 9.40 to 10.71 GPa. At step 7 the bond that has stretched most in proportion, which need not be the longest, is Sm–F, from 2.46 Å at rest to 3.74.

### The shear on (−1 0 0) along [0 1 0]

In Cartesian axes the plane's normal is (-0.97, 0.00, -0.23), and the side that it faces slides along (0.00, 1.00, 0.00). Each step adds a strain of 5.3% to the last cell.

Step 1:

```
point 1
DAV:  11    -0.631309304400E+03    0.13714E-06   -0.98606E-06  4408   0.433E-02
   1 F= -.63130930E+03 E0= -.63130930E+03  d E =-.709570E-48
  in kB      -1.19981    -2.33135    -3.93556    32.05576     0.40762    -0.26080
  largest force 495.4 meV/Å
point 2
DAV:  14    -0.631461846260E+03   -0.15763E-05   -0.16612E-05  5256   0.396E-02
   1 F= -.63146185E+03 E0= -.63146185E+03  d E =-.910438E-37
  in kB      -3.81793    -3.95922    -4.42266    19.68884     3.43127    -0.11287
  largest force 45.7 meV/Å
point 3
DAV:  15    -0.631468270882E+03    0.18616E-05   -0.82163E-06  4088   0.445E-02
   1 F= -.63146827E+03 E0= -.63146827E+03  d E =-.135015E-19
  in kB      -3.98872    -4.17607    -4.03156    18.13621     4.29720     0.00658
  largest force 38.3 meV/Å
point 4
DAV:  15    -0.631470799761E+03   -0.10538E-05   -0.11896E-05  4360   0.305E-02
   1 F= -.63147080E+03 E0= -.63147080E+03  d E =-.191051E-13
  in kB      -4.53784    -4.47363    -4.31925    17.80659     4.67120     0.06324
  largest force 22.7 meV/Å
point 5
DAV:  12    -0.631472345847E+03   -0.94149E-06   -0.16772E-05  5296   0.375E-02
   1 F= -.63147235E+03 E0= -.63147235E+03  d E =-.430250E-13
  in kB      -4.45537    -4.50978    -4.53759    18.03534     4.45093     0.07152
  largest force 16.5 meV/Å
point 6
DAV:  12    -0.631474055530E+03   -0.83702E-06   -0.48262E-06  3760   0.285E-02
   1 F= -.63147406E+03 E0= -.63147406E+03  d E =-.765677E-12
  in kB      -4.48987    -4.41190    -4.62333    18.24420     4.25946     0.03911
  largest force 18.8 meV/Å
point 7
DAV:  18    -0.631467678554E+03    0.18864E-05   -0.79260E-06  4104   0.344E-02
   1 F= -.63146768E+03 E0= -.63146768E+03  d E =-.859107E-14
  in kB      -4.90412    -4.12762    -7.09735    19.13269     2.94332    -0.70537
  largest force 104.3 meV/Å
point 8
DAV:  16    -0.631476564741E+03   -0.12529E-05   -0.22903E-05  5264   0.437E-02
   1 F= -.63147656E+03 E0= -.63147656E+03  d E =-.145114E-53
  in kB      -3.69291    -3.46456    -3.44142    18.16608     4.10163     0.11854
  largest force 20.5 meV/Å
point 9
DAV:  13    -0.631476663010E+03    0.42219E-06   -0.57173E-06  3296   0.351E-02
   1 F= -.63147666E+03 E0= -.63147666E+03  d E =-.675262E-52
  in kB      -4.24771    -4.12236    -4.22193    18.08285     4.09347     0.02437
  largest force 15.7 meV/Å
```

The last point's cell, positions and forces are:

```
  volume of cell :      771.11
      direct lattice vectors                 reciprocal lattice vectors
     0.017481051  6.671552153 -0.073420620     0.045131854  0.149909365  0.012491067
    -2.079964920 -0.101388994  8.731986876     0.000034719  0.001260473  0.114544379
    13.228879061 -3.986019482  0.039853349     0.075538015  0.000000088  0.017993205

 POSITION                                       TOTAL-FORCE (eV/Angst)
 -----------------------------------------------------------------------------------
      2.32259      4.44593      7.17079         0.000196      0.002118      0.000328
     -1.12406      1.67259      7.70453        -0.002282     -0.003349      0.001948
      7.31441     -1.34337      3.84944        -0.002393      0.000976      0.000356
      8.84380     -1.86179      1.52763        -0.000196     -0.002118     -0.000328
      1.86016      2.52694      5.17375         0.005979      0.005540      0.003763
      4.86606      2.18697      0.51833        -0.001958     -0.000780     -0.003212
      5.28122      4.34758      2.41336        -0.002525      0.001671     -0.003275
      4.24752     -0.85180      8.67976        -0.000637      0.000631     -0.002348
      4.29337      1.58342      6.81675         0.000913      0.001504     -0.004475
      6.30034      0.39718      8.18009         0.001958      0.000780      0.003212
      9.30624      0.05721      3.52467        -0.005979     -0.005540     -0.003763
      8.74693     -2.27015      5.82605         0.001868      0.005214     -0.001036
     -0.22549      3.70724      5.99428         0.007032     -0.003831      0.005743
     -0.05433     -0.38940      5.90347        -0.001972      0.004716     -0.008111
      1.31190      1.27070      7.32543        -0.000982     -0.012268      0.009661
      8.48952      2.50825      3.58987        -0.006228      0.000778      0.003468
     11.39189     -1.12309      2.70414        -0.007032      0.003831     -0.005743
     11.95652     -2.83071      0.43116        -0.003577     -0.006140     -0.005368
      0.10405      1.36719      3.92190         0.003783      0.006943     -0.006596
     11.22072      2.97354      2.79495         0.001972     -0.004716      0.008111
     11.18964     -2.21312      5.44015        -0.001758      0.001834     -0.000931
      2.81716      3.71058      0.56254        -0.003278     -0.001899     -0.000916
      3.32013      1.78640      2.85904        -0.000557     -0.000912     -0.000330
     -0.02325      4.79726      3.25827         0.001758     -0.001834      0.000931
      6.87303      1.00072      1.88167        -0.000913     -0.001504      0.004475
      7.84626      0.79774      5.83938         0.000557      0.000912      0.000330
      3.73935     -0.54108      0.86489         0.001087     -0.001221      0.006154
      5.25993      0.05389      4.28344         0.000365     -0.000311      0.005467
      6.91887      3.43595      0.01866         0.000637     -0.000631      0.002348
      5.88518     -1.76343      6.28506         0.002525     -0.001671      0.003275
      3.85198      3.92752      4.84898         0.002393     -0.000976     -0.000356
      5.90647      2.53026      4.41498        -0.000365      0.000311     -0.005467
      7.42704      3.12523      7.83353        -0.001087      0.001221     -0.006154
      9.85449      1.31345      1.37299         0.000982      0.012268     -0.009661
      0.94548      0.15486      1.74908        -0.000311     -0.001459     -0.002187
      0.73602      2.75502      1.51690         0.003495      0.001955     -0.003204
      2.41946      4.85430      2.87237        -0.001868     -0.005214      0.001036
      8.34924     -1.12644      8.13588         0.003278      0.001899      0.000916
     10.22092      2.42928      6.94934         0.000311      0.001459      0.002187
     11.06234      1.21696      4.77652        -0.003783     -0.006943      0.006596
     -0.79012      5.41485      8.26726         0.003577      0.006140      0.005368
     10.43038     -0.17088      7.18152        -0.003495     -0.001955      0.003204
     12.29045      0.91155      0.99389         0.002282      0.003349     -0.001948
      2.67687      0.07589      5.10855         0.006228     -0.000778     -0.003468
      5.57446     -2.04370      4.38592         0.000000      0.000000     -0.000000
     12.66964     -2.56172      2.19294         0.002437     -0.000912     -0.003777
      6.62318      1.34277     -0.01678         0.000000      0.000000     -0.000000
     -1.50325      5.14586      6.50548        -0.002437      0.000912      0.003777
      0.05435      1.66998      5.85119        -0.001495      0.002514      0.010017
     10.02263     -2.18507      7.31273         0.005961     -0.009249     -0.000070
      1.14376      4.76921      1.38568        -0.005961      0.009249      0.000070
     11.11205      0.91416      2.84723         0.001495     -0.002514     -0.010017
      6.23733     -1.80611      8.27790         0.001381      0.009614     -0.006412
      4.92907      4.39025      0.42052        -0.001381     -0.009614      0.006412
      7.24998      0.85439      3.86868         0.001504      0.003573     -0.004081
      3.91641      1.72975      4.82974        -0.001504     -0.003573      0.004081
      9.48611     -2.22959      3.67003        -0.001084      0.004857      0.006359
      2.67340      1.40099      0.72589        -0.003668      0.000424     -0.007630
      8.49299      1.18315      7.97253         0.003668     -0.000424      0.007630
      1.68029      4.81373      5.02839         0.001084     -0.004857     -0.006359
 -----------------------------------------------------------------------------------
    total drift:                               -0.000000     -0.000000      0.000000
```

The levels, in eV, are:

```
on the mesh  k = 0.0000 0.0000 0.0000  highest filled -1.0141  lowest empty 5.2765
```

The gap is 5.2765 − (-1.0141) = 6.2906 eV.

Step 2:

```
point 1
DAV:  11    -0.630600665342E+03   -0.82262E-07   -0.17163E-05  5112   0.433E-02
   1 F= -.63060067E+03 E0= -.63060067E+03  d E =-.233289E-39
  in kB       0.52108    -2.71474    -4.13182    50.00829     4.37789    -1.02814
  largest force 533.6 meV/Å
point 2
DAV:  16    -0.630775788657E+03   -0.35579E-06   -0.35988E-06  3688   0.290E-02
   1 F= -.63077579E+03 E0= -.63077579E+03  d E =-.875530E-29
  in kB      -3.68977    -4.56424    -4.73794    37.19949     7.05067    -0.25811
  largest force 55.3 meV/Å
point 3
DAV:  20    -0.630815899154E+03   -0.30026E-06   -0.33079E-06  3360   0.275E-02
   1 F= -.63081590E+03 E0= -.63081590E+03  d E =-.270196E-20
  in kB      -5.50337    -4.99066    -6.08155    34.14531     8.09861    -0.48060
  largest force 164.5 meV/Å
point 4
DAV:  16    -0.630842923035E+03    0.15241E-06   -0.28037E-05  6304   0.541E-02
   1 F= -.63084292E+03 E0= -.63084292E+03  d E =-.231854E-16
  in kB      -8.01044    -6.65412    -8.70090    31.45388     8.93367    -0.89334
  largest force 240.0 meV/Å
point 5
DAV:  27    -0.630863629059E+03    0.15124E-05   -0.42949E-06  2704   0.324E-02
   1 F= -.63086363E+03 E0= -.63086363E+03  d E =-.115859E-17
  in kB      -8.31321    -6.77103    -5.92614    27.89050    10.98251     0.33065
  largest force 183.5 meV/Å
point 6
DAV:  18    -0.630889908048E+03    0.15914E-05   -0.11962E-05  4912   0.398E-02
   1 F= -.63088991E+03 E0= -.63088991E+03  d E =-.117847E-20
  in kB     -10.17957    -7.17403   -10.05118    25.76114     9.74216    -1.04192
  largest force 209.7 meV/Å
point 7
DAV:  16    -0.630887111667E+03   -0.21410E-05   -0.61476E-06  3936   0.526E-02
   1 F= -.63088711E+03 E0= -.63088711E+03  d E =-.901632E-26
  in kB      -2.48127    -1.29256    -2.35495    30.15185     5.92623     0.20483
  largest force 240.1 meV/Å
point 8
DAV:  28    -0.630931488432E+03    0.23977E-05   -0.12693E-06  2688   0.168E-02
   1 F= -.63093149E+03 E0= -.63093149E+03  d E =-.166811E-27
  in kB      -9.06746    -8.68754    -8.66499    28.92974     7.20069     0.09295
  largest force 71.2 meV/Å
point 9
DAV:  19    -0.630886333824E+03    0.88687E-06   -0.43572E-06  3392   0.311E-02
   1 F= -.63088633E+03 E0= -.63088633E+03  d E =-.564958E-41
  in kB      -4.87467    -5.98383    -6.57553    24.93348     8.58560    -0.84859
  largest force 289.6 meV/Å
point 10
DAV:  17    -0.630937061613E+03    0.18480E-05   -0.14683E-05  4800   0.491E-02
   1 F= -.63093706E+03 E0= -.63093706E+03  d E =-.751128E-37
  in kB      -2.12429    -2.13743    -1.84834    28.39226     6.83560    -0.12838
  largest force 48.8 meV/Å
point 11
DAV:  16    -0.630939268603E+03   -0.29220E-07   -0.85034E-06  4336   0.414E-02
   1 F= -.63093927E+03 E0= -.63093927E+03  d E =-.104815E-33
  in kB      -6.44950    -6.23760    -6.50769    27.79552     7.43622    -0.30433
  largest force 64.8 meV/Å
point 12
DAV:  13    -0.630940989077E+03   -0.23312E-05   -0.14586E-05  5288   0.493E-02
   1 F= -.63094099E+03 E0= -.63094099E+03  d E =-.786353E-35
  in kB      -3.81482    -3.73442    -3.93185    28.12130     6.73284    -0.11149
  largest force 15.5 meV/Å
```

The last point's cell, positions and forces are:

```
  volume of cell :      755.22
      direct lattice vectors                 reciprocal lattice vectors
     0.046775950  6.599934819 -0.195414312     0.052532871  0.151659230  0.017390279
    -2.101033005 -0.269394819  8.696209452     0.000477687  0.003407919  0.115213613
    13.151350148 -4.564694022  0.080492948     0.075927289  0.000005030  0.018344440

 POSITION                                       TOTAL-FORCE (eV/Angst)
 -----------------------------------------------------------------------------------
      2.34977      4.29017      7.03318         0.005086      0.000403      0.004968
     -1.15755      1.44942      7.63840        -0.002487     -0.000842     -0.004571
      7.27267     -1.76805      3.85280         0.002893     -0.001889      0.000116
      8.74733     -2.52432      1.54811        -0.005086     -0.000403     -0.004968
      1.95476      2.16250      5.45242         0.005527     -0.003612      0.006088
      4.79277      1.90895      0.37769         0.001860     -0.000699      0.000044
      5.25833      3.94264      2.28212         0.000137     -0.001492      0.001192
      6.34551     -1.03451      0.08626         0.001692     -0.001217      0.006064
      4.29740      0.92898      6.71479        -0.004480     -0.001930     -0.004609
      6.30433     -0.14311      8.20359        -0.001860      0.000699     -0.000044
      9.14233     -0.39665      3.12887        -0.005527      0.003612     -0.006088
      8.68494     -2.61197      5.86776         0.006665      0.003125      0.006620
     -0.14843      3.49178      6.10014         0.000589      0.002746     -0.007441
     -0.18837      6.02971      5.36857        -0.004288     -0.004071      0.001028
      1.17135      0.64218      7.25222         0.002971     -0.004149     -0.003861
      8.56823      2.01410      3.72908         0.002863     -0.001168      0.003909
     11.24552     -1.72593      2.48115        -0.000589     -0.002746      0.007441
     11.85471     -3.58958      0.44471         0.001719      0.002108     -0.002907
      0.14107      1.86075      3.88134        -0.004866      0.006288     -0.002142
     11.28546     -4.26387      3.21271         0.004288      0.004071     -0.001028
     11.10555     -2.87873      5.47113        -0.001597     -0.000231      0.003348
      2.75667      3.49011      0.28871         0.001749      0.000676      0.004599
      3.27272      1.55610      2.81385         0.003419     -0.001272     -0.002277
     -0.00846      4.64457      3.11016         0.001597      0.000231     -0.003348
      6.79969      0.83687      1.86650         0.004480      0.001930      0.004609
      7.82438      0.20974      5.76744        -0.003419      0.001272      0.002277
      3.65183     -0.77393      1.01153        -0.005648     -0.004419     -0.001597
      5.21139     -0.35053      4.21554        -0.002045      0.000383      0.000519
      4.75159      2.80036      8.49503        -0.001692      0.001217     -0.006064
      5.83876     -2.17679      6.29917        -0.000137      0.001492     -0.001192
      3.82442      3.53390      4.72849        -0.002893      0.001889     -0.000116
      5.88570      2.11638      4.36574         0.002045     -0.000383     -0.000519
      7.44526      2.53977      7.56976         0.005648      0.004419      0.001597
      9.92574      1.12366      1.32907        -0.002971      0.004149      0.003861
      0.92571      0.07042      1.91707         0.001598     -0.000745     -0.000867
      0.67501      2.64618      1.32291        -0.005897     -0.002375     -0.000362
      2.41215      4.37781      2.71353        -0.006665     -0.003125     -0.006620
      8.34043     -1.72427      8.29258        -0.001749     -0.000676     -0.004599
     10.17139      1.69543      6.66422        -0.001598      0.000745      0.000867
     10.95603     -0.09490      4.69995         0.004866     -0.006288      0.002142
     -0.75762      5.35543      8.13658        -0.001719     -0.002108      0.002907
     10.42209     -0.88033      7.25837         0.005897      0.002375      0.000362
     12.25465      0.31642      0.94288         0.002487      0.000842      0.004571
      2.52886     -0.24825      4.85221        -0.002863      0.001168     -0.003909
      5.52516     -2.41704      4.38835        -0.000000     -0.000000      0.000000
     12.58484     -3.16422      2.23520         0.005329     -0.001571      0.003239
      6.59906      1.01762     -0.05746        -0.000000      0.000000      0.000000
     -1.48775      4.93007      6.34609        -0.005329      0.001571     -0.003239
      0.02346      1.44100      5.82845         0.001094     -0.010913      0.003145
      9.92284     -2.86860      7.34691        -0.002566     -0.002207     -0.002056
      1.17425      4.63444      1.23438         0.002566      0.002207      0.002056
     11.07363      0.32484      2.75284        -0.001094      0.010913     -0.003145
      6.21134     -2.34423      8.28305        -0.000344     -0.003012      0.009404
      4.88575      4.11008      0.29824         0.000344      0.003012     -0.009404
      7.20928      0.43566      3.81209         0.011593      0.009492     -0.003851
      3.88782      1.33018      4.76920        -0.011593     -0.009492      0.003851
      9.44606     -2.62413      3.71562        -0.005554     -0.013812      0.002174
      2.60661      1.17667      0.67326        -0.002281     -0.000206      0.005184
      8.49048      0.58917      7.90803         0.002281      0.000206     -0.005184
      1.65103      4.38998      4.86567         0.005554      0.013812     -0.002174
 -----------------------------------------------------------------------------------
    total drift:                                0.000000      0.000000      0.000000
```

The levels, in eV, are:

```
on the mesh  k = 0.3333 0.5000 0.0000  highest filled -0.7590  lowest empty 5.9822
on the mesh  k = 0.0000 0.0000 0.0000  highest filled -0.7678  lowest empty 5.4238
```

The gap is 5.4238 − (-0.7590) = 6.1828 eV.

Step 3:

```
point 1
DAV:  11    -0.630042157380E+03    0.23695E-06   -0.16937E-05  5104   0.523E-02
   1 F= -.63004216E+03 E0= -.63004216E+03  d E =-.103095E-11
  in kB      -6.50283    -5.96357    -6.74001    37.91696     9.31181    -0.41483
  largest force 96.0 meV/Å
point 2
DAV:  19    -0.630083054029E+03   -0.28181E-05   -0.24084E-06  3216   0.278E-02
   1 F= -.63008305E+03 E0= -.63008305E+03  d E =-.180908E-12
  in kB      -5.00788    -5.46103    -5.25731    39.67203     9.76957     0.31036
  largest force 64.8 meV/Å
point 3
DAV:  18    -0.630081521537E+03    0.10157E-05   -0.28066E-05  5800   0.351E-02
   1 F= -.63008152E+03 E0= -.63008152E+03  d E =-.390062E-13
  in kB      -4.36979    -4.87160    -4.98991    40.06040     9.76685     0.12226
  largest force 64.5 meV/Å
point 4
DAV:  12    -0.630084671335E+03   -0.15575E-05   -0.10210E-05  4640   0.349E-02
   1 F= -.63008467E+03 E0= -.63008467E+03  d E =-.166023E-41
  in kB      -4.00009    -3.85618    -3.79720    40.11282     9.61050     0.21338
  largest force 13.7 meV/Å
point 5
DAV:  15    -0.630082469660E+03    0.17290E-05   -0.66719E-06  3912   0.315E-02
   1 F= -.63008247E+03 E0= -.63008247E+03  d E =-.503705E-32
  in kB      -3.78666    -3.10302    -2.78383    39.82507     9.38992     0.28189
  largest force 53.8 meV/Å
point 6
DAV:  16    -0.630085322889E+03   -0.69100E-07   -0.15126E-05  4448   0.310E-02
   1 F= -.63008532E+03 E0= -.63008532E+03  d E =-.802153E-23
  in kB      -4.40420    -4.18713    -4.02798    40.00298     9.55745     0.21581
  largest force 8.4 meV/Å
```

The last point's cell, positions and forces are:

```
  volume of cell :      743.79
      direct lattice vectors                 reciprocal lattice vectors
     0.070640260  6.572218884 -0.294000951     0.060491451  0.152485873  0.021917161
    -2.132694328 -0.403795813  8.695603160     0.001291856  0.005155425  0.115556892
    13.022174743 -5.178203152  0.085439017     0.076675519  0.000017148  0.018806328

 POSITION                                       TOTAL-FORCE (eV/Angst)
 -----------------------------------------------------------------------------------
      2.33241      4.08927      6.95346        -0.005696      0.000789     -0.005379
     -1.22200      1.29625      7.59617        -0.000817      0.000583      0.000100
      7.19238     -2.18394      3.81819         0.000715     -0.000746      0.001973
      8.62771     -3.09905      1.53359         0.005696     -0.000789      0.005379
      1.93903      1.86581      5.56930        -0.001758      0.003241     -0.001878
      4.74731      1.63975      0.31248        -0.004728     -0.000237      0.000844
      5.18062      3.62890      2.16656         0.001768      0.000239      0.002633
      6.32034     -1.34005      0.20438         0.000571      0.004430     -0.000424
      4.20425      0.37652      6.65599         0.002066     -0.002960      0.003107
      6.21281     -0.64953      8.17456         0.004728      0.000237     -0.000844
      9.02109     -0.87559      2.91774         0.001758     -0.003241      0.001878
      8.53826     -3.05269      5.85313         0.001310      0.002669      0.001780
     -0.17962      3.32434      6.08888        -0.002044     -0.000075      0.000745
     -0.31135      5.84946      5.19203        -0.001746     -0.001579     -0.000319
      1.03770      0.30239      7.21602        -0.001699     -0.001279      0.001594
      8.59697      1.50684      3.74552         0.000263      0.002779      0.004792
     11.13974     -2.33412      2.39816         0.002044      0.000075     -0.000745
     11.76887     -4.19645      0.43468         0.001113      0.000843     -0.000437
      0.20109      1.95526      3.89762        -0.000352     -0.000973     -0.002714
     11.27147     -4.85924      3.29501         0.001746      0.001579      0.000319
     10.92871     -3.58265      5.46579         0.001301      0.000449      0.000591
      2.73995      3.29658      0.11690        -0.001731     -0.000327     -0.000567
      3.26941      1.27726      2.78646        -0.002819      0.001370     -0.001306
      0.03141      4.57287      3.02125        -0.001301     -0.000449     -0.000591
      6.75587      0.61370      1.83105        -0.002066      0.002960     -0.003107
      7.69071     -0.28704      5.70059         0.002819     -0.001370      0.001306
      3.44245     -1.01906      1.07504        -0.004012     -0.000245     -0.000013
      5.13602     -0.73485      4.18421        -0.001718     -0.001802      0.000211
      4.63978      2.33027      8.28266        -0.000571     -0.004430      0.000424
      5.77950     -2.63868      6.32049        -0.001768     -0.000239     -0.002633
      3.76775      3.17416      4.66885        -0.000715      0.000746     -0.001973
      5.82410      1.72507      4.30283         0.001718      0.001802     -0.000211
      7.51767      2.00928      7.41200         0.004012      0.000245      0.000013
      9.92242      0.68783      1.27102         0.001699      0.001279     -0.001594
      0.90884      0.01941      1.97235        -0.001840      0.000412     -0.000747
      0.69140      2.58814      1.26457        -0.001397      0.000276     -0.000407
      2.42187      4.04291      2.63391        -0.001310     -0.002669     -0.001780
      8.22017     -2.30636      8.37014         0.001731      0.000327      0.000567
     10.05128      0.97081      6.51470         0.001840     -0.000412      0.000747
     10.75903     -0.96504      4.58942         0.000352      0.000973      0.002714
     -0.80875      5.18667      8.05237        -0.001113     -0.000843      0.000437
     10.26872     -1.59792      7.22247         0.001397     -0.000276      0.000407
     12.18212     -0.30603      0.89087         0.000817     -0.000583     -0.000100
      2.36315     -0.51662      4.74152        -0.000263     -0.002779     -0.004792
      5.44474     -2.79100      4.39052         0.000000      0.000000     -0.000000
     12.48501     -3.76775      2.25006         0.000366      0.000153     -0.000127
      6.54641      0.69701     -0.10428         0.000000      0.000000     -0.000000
     -1.52489      4.75797      6.23698        -0.000366     -0.000153      0.000127
     -0.04519      1.24703      5.82284         0.007618      0.002391      0.000211
      9.70567     -3.57413      7.32219         0.001583      0.000493     -0.004234
      1.25446      4.56435      1.16485        -0.001583     -0.000493      0.004234
     11.00532     -0.25681      2.66420        -0.007618     -0.002391     -0.000211
      6.13500     -2.86799      8.30045         0.004138      0.003763     -0.003210
      4.82512      3.85821      0.18659        -0.004138     -0.003763      0.003210
      7.14107      0.02472      3.73835        -0.002032     -0.005019      0.006414
      3.81905      0.96550      4.74869         0.002032      0.005019     -0.006414
      9.35287     -3.05918      3.71866         0.001553      0.003892      0.000851
      2.54256      1.02569      0.63475         0.000302      0.000429     -0.000147
      8.41756     -0.03547      7.85229        -0.000302     -0.000429      0.000147
      1.60725      4.04940      4.76838        -0.001553     -0.003892     -0.000851
 -----------------------------------------------------------------------------------
    total drift:                                0.000000     -0.000000     -0.000000
```

The levels, in eV, are:

```
on the mesh  k = 0.3333 0.5000 0.0000  highest filled -0.5735  lowest empty 5.9777
on the mesh  k = 0.0000 0.0000 0.0000  highest filled -0.5908  lowest empty 5.4188
```

The gap is 5.4188 − (-0.5735) = 5.9923 eV.

Step 4:

```
point 1
DAV:  11    -0.628857270269E+03    0.27799E-06   -0.12872E-05  4728   0.465E-02
   1 F= -.62885727E+03 E0= -.62885727E+03  d E =-.106792E-10
  in kB      -5.66914    -5.03017    -5.83481    53.35065    13.28982     0.03244
  largest force 64.6 meV/Å
point 2
DAV:  16    -0.628873207543E+03    0.64958E-06   -0.11409E-05  4680   0.320E-02
   1 F= -.62887321E+03 E0= -.62887321E+03  d E =-.204237E-23
  in kB      -4.42939    -4.56750    -4.33702    54.59771    13.27300     0.36714
  largest force 19.3 meV/Å
point 3
DAV:  14    -0.628874852954E+03   -0.66406E-06   -0.60409E-06  4000   0.392E-02
   1 F= -.62887485E+03 E0= -.62887485E+03  d E =-.236118E-11
  in kB      -3.89645    -4.04106    -3.85030    54.92972    13.19513     0.28538
  largest force 24.4 meV/Å
point 4
DAV:  15    -0.628861598426E+03    0.27461E-05   -0.13337E-05  4824   0.472E-02
   1 F= -.62886160E+03 E0= -.62886160E+03  d E =-.510521E-13
  in kB      -5.74975    -6.01273    -6.02843    54.87143    13.24123     0.02932
  largest force 66.8 meV/Å
point 5
DAV:  17    -0.628874664380E+03    0.26556E-05   -0.25972E-06  3592   0.303E-02
   1 F= -.62887466E+03 E0= -.62887466E+03  d E =-.289766E-11
  in kB      -4.20346    -4.03540    -3.83393    54.94281    13.13042     0.29403
  largest force 17.9 meV/Å
point 6
DAV:  10    -0.628874887974E+03    0.30019E-06   -0.47203E-06  3880   0.290E-02
   1 F= -.62887489E+03 E0= -.62887489E+03  d E =-.110385E-10
  in kB      -4.38985    -4.18456    -4.02379    54.95285    13.15304     0.25708
  largest force 12.4 meV/Å
point 7
DAV:  17    -0.628803094554E+03    0.84264E-06   -0.34027E-06  3736   0.388E-02
   1 F= -.62880309E+03 E0= -.62880309E+03  d E =-.963346E-14
  in kB      -7.12808    -6.94514    -7.99644    54.80415    13.55971    -0.38934
  largest force 276.7 meV/Å
point 8
DAV:  18    -0.628874735527E+03    0.12550E-05   -0.34650E-06  3640   0.338E-02
   1 F= -.62887474E+03 E0= -.62887474E+03  d E =-.782310E-46
  in kB      -4.66754    -4.45405    -4.37412    54.95041    13.20816     0.23131
  largest force 20.2 meV/Å
point 9
DAV:  10    -0.628874952975E+03    0.16491E-05   -0.26956E-05  5432   0.422E-02
   1 F= -.62887495E+03 E0= -.62887495E+03  d E =-.432488E-45
  in kB      -4.50566    -4.30349    -4.21048    54.97168    13.17777     0.21788
  largest force 16.2 meV/Å
point 10
DAV:  11    -0.628874978849E+03    0.55513E-06   -0.20165E-06  2672   0.234E-02
   1 F= -.62887498E+03 E0= -.62887498E+03  d E =-.401443E-45
  in kB      -4.67863    -4.42138    -4.32566    54.98838    13.15696     0.13255
  largest force 14.9 meV/Å
```

The last point's cell, positions and forces are:

```
  volume of cell :      740.82
      direct lattice vectors                 reciprocal lattice vectors
     0.085261005  6.567899588 -0.352441805     0.068162680  0.152736618  0.025452115
    -2.159907067 -0.482819945  8.681767352     0.001898063  0.006200118  0.116000941
    13.008664245 -5.821837588  0.098316604     0.076740240  0.000028381  0.019093519

 POSITION                                       TOTAL-FORCE (eV/Angst)
 -----------------------------------------------------------------------------------
      2.35623      3.90222      6.91948         0.000170      0.001657      0.003542
     -1.27930      1.21203      7.54784         0.000460     -0.000323     -0.001003
      7.16760     -2.61355      3.77113         0.002390      0.003781      0.004946
      8.57779     -3.63897      1.50817        -0.000170     -0.001657     -0.003542
      1.91197      1.64424      5.58600        -0.003835      0.004633      0.002925
      4.75089      1.37207      0.29270         0.000130      0.003530     -0.002044
      5.13831      3.34705      2.10263        -0.004514     -0.002313     -0.005337
      6.35399     -1.66542      0.29453        -0.002177     -0.008350      0.001594
      4.14973     -0.06112      6.61440        -0.003626      0.000304     -0.008228
      6.18312     -1.10883      8.13494        -0.000130     -0.003530      0.002044
      9.02204     -1.38099      2.84165         0.003835     -0.004633     -0.002925
      8.48076     -3.53269      5.83257         0.001127     -0.004528     -0.002023
     -0.18838      3.24304      6.05732        -0.002742      0.000514     -0.001478
     -0.40122      5.77875      5.08255        -0.002956      0.000054      0.000119
      0.93766      0.11166      7.18439        -0.002667     -0.002883     -0.000548
      8.63689      0.98943      3.75642         0.002858     -0.009411      0.000928
     11.12240     -2.97980      2.37032         0.002742     -0.000514      0.001478
     11.76966     -4.80404      0.41723         0.002152      0.000779      0.000397
      0.21668      1.93457      3.88882         0.003117     -0.000931     -0.000867
     11.33523     -5.51551      3.34509         0.002956     -0.000054     -0.000119
     10.84374     -4.23114      5.44869         0.001167      0.001329      0.000216
      2.76624      3.12794      0.02594         0.000196     -0.000780     -0.000796
      3.30670      1.04276      2.77472        -0.001355     -0.001834     -0.000745
      0.09028      4.49438      2.97896        -0.001167     -0.001329     -0.000216
      6.78429      0.32436      1.81324         0.003626     -0.000304      0.008228
      7.62731     -0.77952      5.65292         0.001355      0.001834      0.000745
      3.33229     -1.20600      1.12455        -0.005162      0.003663     -0.000412
      5.11905     -1.09581      4.17416         0.002896     -0.001339     -0.000854
      4.58002      1.92866      8.13311         0.002177      0.008350     -0.001594
      5.79571     -3.08381      6.32501         0.004514      0.002313      0.005337
      3.76642      2.87679      4.65651        -0.002390     -0.003781     -0.004946
      5.81497      1.35905      4.25348        -0.002896      0.001339      0.000854
      7.60173      1.46924      7.30310         0.005162     -0.003663      0.000412
      9.99636      0.15158      1.24325         0.002667      0.002883      0.000548
      0.89604     -0.02646      2.00320        -0.002173      0.000983     -0.001843
      0.70665      2.53654      1.22387        -0.000323      0.000684      0.000323
      2.45326      3.79593      2.59507        -0.001127      0.004528      0.002023
      8.16777     -2.86470      8.40171        -0.000196      0.000780      0.000796
     10.03798      0.28970      6.42445         0.002173     -0.000983      0.001843
     10.71734     -1.67133      4.53882        -0.003117      0.000931      0.000867
     -0.83564      5.06728      8.01042        -0.002152     -0.000779     -0.000397
     10.22737     -2.27330      7.20377         0.000323     -0.000684     -0.000323
     12.21332     -0.94879      0.87980        -0.000460      0.000323      0.001003
      2.29712     -0.72619      4.67122        -0.002858      0.009411     -0.000928
      5.42438     -3.15233      4.39004        -0.000000     -0.000000      0.000000
     12.47041     -4.41728      2.24533         0.002493     -0.001991      0.001655
      6.54696      0.37303     -0.12706        -0.000000     -0.000000      0.000000
     -1.53639      4.68052      6.18232        -0.002493      0.001991     -0.001655
     -0.11476      1.14115      5.81032         0.011950     -0.004888     -0.007477
      9.61822     -4.23742      7.26791         0.003792     -0.004101     -0.001507
      1.31580      4.50066      1.15973        -0.003792      0.004101      0.001507
     11.04878     -0.87791      2.61732        -0.011950      0.004888      0.007477
      6.11078     -3.33998      8.30416        -0.007696     -0.001020      0.000554
      4.82324      3.60323      0.12348         0.007696      0.001020     -0.000554
      7.12460     -0.40711      3.68938         0.002006      0.003440     -0.011769
      3.80942      0.67035      4.73826        -0.002006     -0.003440      0.011769
      9.30428     -3.55557      3.70453        -0.004791     -0.000395     -0.003639
      2.51450      0.89899      0.62687         0.001855     -0.003292      0.004366
      8.41952     -0.63575      7.80077        -0.001855      0.003292     -0.004366
      1.62974      3.81881      4.72311         0.004791      0.000395      0.003639
 -----------------------------------------------------------------------------------
    total drift:                                0.000000      0.000000     -0.000000
```

The levels, in eV, are:

```
on the mesh  k = 0.3333 0.0000 0.5000  highest filled -0.4610  lowest empty 5.6980
on the mesh  k = 0.0000 0.0000 0.0000  highest filled -0.4627  lowest empty 5.2805
```

The gap is 5.2805 − (-0.4610) = 5.7415 eV.

Step 5:

```
point 1
DAV:  11    -0.627086899587E+03   -0.24658E-06   -0.22275E-05  5648   0.493E-02
   1 F= -.62708690E+03 E0= -.62708690E+03  d E =-.399106E-14
  in kB       4.18248     2.92267    -4.91697    87.40221    15.37446    -3.43479
  largest force 620.2 meV/Å
point 2
DAV:  20    -0.627337724964E+03   -0.19508E-06   -0.46346E-06  3664   0.401E-02
   1 F= -.62733772E+03 E0= -.62733772E+03  d E =-.242903E-24
  in kB      -0.99394    -2.87710    -6.05035    65.10370    15.32197    -2.05994
  largest force 149.0 meV/Å
point 3
DAV:  14    -0.627374749251E+03   -0.22797E-05   -0.14520E-05  4992   0.490E-02
   1 F= -.62737475E+03 E0= -.62737475E+03  d E =-.326730E-12
  in kB      -3.56232    -4.02799    -5.19889    62.38921    16.06019    -0.82863
  largest force 74.8 meV/Å
point 4
DAV:  21    -0.627389415361E+03    0.29977E-05   -0.19199E-05  4840   0.491E-02
   1 F= -.62738942E+03 E0= -.62738942E+03  d E =-.185204E-12
  in kB      -2.21794    -5.19951    -6.34973    55.80162    15.41414    -1.69211
  largest force 278.8 meV/Å
point 5
DAV:  23    -0.627372882167E+03    0.51272E-06   -0.60522E-06  3008   0.347E-02
   1 F= -.62737288E+03 E0= -.62737288E+03  d E =-.857216E-24
  in kB     -12.57512    -9.76743    -6.44287    53.64543    11.64403     1.74870
  largest force 355.5 meV/Å
point 6
DAV:  18    -0.627422306027E+03   -0.25610E-06   -0.33768E-06  3424   0.311E-02
   1 F= -.62742231E+03 E0= -.62742231E+03  d E =-.110749E-36
  in kB      -4.46026    -4.30257    -3.23134    56.63741    13.28176     0.56645
  largest force 92.6 meV/Å
point 7
DAV:  13    -0.627433417124E+03   -0.41024E-06   -0.60619E-06  4248   0.326E-02
   1 F= -.62743342E+03 E0= -.62743342E+03  d E =-.167472E-25
  in kB      -5.78017    -5.28890    -4.79183    55.07477    12.85166    -0.05990
  largest force 79.6 meV/Å
point 8
DAV:  13    -0.627445508413E+03    0.10867E-05   -0.19938E-05  5400   0.541E-02
   1 F= -.62744551E+03 E0= -.62744551E+03  d E =-.379875E-16
  in kB      -6.10187    -5.56479    -5.72699    53.02359    12.11965    -0.77123
  largest force 119.2 meV/Å
point 9
DAV:  17    -0.627461535540E+03    0.41221E-06   -0.31766E-06  3504   0.262E-02
   1 F= -.62746154E+03 E0= -.62746154E+03  d E =-.146491E-49
  in kB      -6.25474    -5.93868    -7.61480    49.70885    11.06958    -2.27902
  largest force 229.5 meV/Å
point 10
DAV:  16    -0.627469270789E+03   -0.28773E-05   -0.71167E-06  3792   0.478E-02
   1 F= -.62746927E+03 E0= -.62746927E+03  d E =-.408015E-11
  in kB      -0.93317    -1.55852    -6.06752    49.51404    10.69520    -2.81053
  largest force 406.6 meV/Å
point 11
DAV:  17    -0.627516709041E+03   -0.41605E-06   -0.54332E-06  3976   0.373E-02
   1 F= -.62751671E+03 E0= -.62751671E+03  d E =-.295871E-14
  in kB      -5.76214    -3.67141    -6.59866    45.27732     9.81864    -1.95091
  largest force 513.3 meV/Å
point 12
DAV:  27    -0.627558515356E+03    0.75551E-06   -0.23288E-06  2760   0.223E-02
   1 F= -.62755852E+03 E0= -.62755852E+03  d E =-.306983E-25
  in kB     -10.79874    -9.67476    -9.38730    41.14647     6.31610     1.58237
  largest force 466.9 meV/Å
point 13
DAV:  21    -0.627652414735E+03    0.33006E-06   -0.29219E-06  3280   0.280E-02
   1 F= -.62765241E+03 E0= -.62765241E+03  d E =-.232611E-22
  in kB     -10.77875    -8.60164    -6.70613    41.24036     7.25311     2.22925
  largest force 301.4 meV/Å
point 14
DAV:  11    -0.627652403133E+03    0.23142E-05   -0.10445E-05  4376   0.613E-02
   1 F= -.62765240E+03 E0= -.62765240E+03  d E =-.233433E-39
  in kB     -10.90356    -8.71550    -6.83129    41.23287     7.25802     2.22284
  largest force 300.0 meV/Å
point 15
DAV:  15    -0.627759690624E+03   -0.61007E-06   -0.11039E-05  4720   0.350E-02
   1 F= -.62775969E+03 E0= -.62775969E+03  d E =-.939932E-17
  in kB      -5.46322    -4.69871    -4.65832    38.05763     7.31776    -0.99093
  largest force 58.9 meV/Å
point 16
DAV:  15    -0.627831044598E+03    0.28958E-07   -0.10315E-05  4736   0.351E-02
   1 F= -.62783104E+03 E0= -.62783104E+03  d E =-.207127E-22
  in kB      -3.19807    -3.73599    -4.34770    34.82846     6.55523    -2.12446
  largest force 119.6 meV/Å
point 17
DAV:  15    -0.627921148009E+03   -0.41655E-07   -0.12560E-05  4688   0.379E-02
   1 F= -.62792115E+03 E0= -.62792115E+03  d E =-.947679E-28
  in kB      -1.93072    -2.98650    -4.39872    31.91991     5.77047    -2.33565
  largest force 212.2 meV/Å
point 18
DAV:  19    -0.628001210969E+03    0.10753E-05   -0.47744E-06  3696   0.273E-02
   1 F= -.62800121E+03 E0= -.62800121E+03  d E =-.785341E-30
  in kB      -3.61114    -2.75180    -3.31391    28.38593     5.51696     0.01759
  largest force 287.5 meV/Å
point 19
DAV:  17    -0.627940586662E+03    0.15446E-05   -0.53495E-06  3784   0.324E-02
   1 F= -.62794059E+03 E0= -.62794059E+03  d E =-.213328E-26
  in kB       4.94550     1.41552    -0.17076    23.90350     6.40631    -2.20402
  largest force 600.6 meV/Å
point 20
DAV:  14    -0.628001212896E+03   -0.15748E-05   -0.19164E-05  5016   0.405E-02
   1 F= -.62800121E+03 E0= -.62800121E+03  d E =-.528506E-22
  in kB      -3.38299    -2.53029    -3.10033    28.38521     5.52381     0.02294
  largest force 284.4 meV/Å
```

The last point's cell, positions and forces are:

```
  volume of cell :      693.48
      direct lattice vectors                 reciprocal lattice vectors
     0.159053073  6.494177368 -0.594210330     0.078227869  0.155523548  0.037764221
    -2.523542430 -0.817452131  8.593965329     0.008042873  0.010759638  0.119745889
    12.633179858 -6.285552959 -0.283740705     0.079778342  0.000191235  0.023444400

 POSITION                                       TOTAL-FORCE (eV/Angst)
 -----------------------------------------------------------------------------------
      2.25668     -2.40979      7.47750         0.008109      0.097383      0.004057
     -1.52640      0.90366      7.23534        -0.044246     -0.077534     -0.019788
      6.91992     -3.05060      3.22280        -0.076803     -0.027713      0.055623
      8.01202      1.80096      0.23851        -0.008109     -0.097383     -0.004057
      1.37217      1.76491      6.22613         0.011857      0.013938      0.094656
      4.72534      1.08066     -0.13854        -0.036828      0.012570      0.019725
      4.79049      2.90999      1.66582        -0.023866     -0.057873     -0.034637
      6.40304     -2.15993      0.68189         0.060292     -0.018316      0.045330
      3.66801     -0.80346      6.13443        -0.050759     -0.040578     -0.026022
      5.54335     -1.68949      7.85455         0.036828     -0.012570     -0.019725
      8.89652     -2.37373      1.48988        -0.011857     -0.013938     -0.094656
      7.78341     -4.68870      5.01119        -0.013207     -0.064733      0.029900
     -0.57089      3.06015      5.62318        -0.038662      0.027336     -0.011992
     -1.19414      5.43686      4.61365        -0.073333     -0.016608      0.091069
      0.41343     -0.66113      6.73664        -0.015007     -0.096697      0.018144
      8.74106     -0.26032      3.10822         0.028528      0.010854     -0.001895
     10.83958     -3.66898      2.09283         0.038662     -0.027336      0.011992
     11.55761     -5.18832      0.01406        -0.002774      0.002220     -0.009929
      0.57770      1.88736      3.82368         0.030134      0.044050     -0.054827
     11.46283     -6.04569      3.10236         0.073333      0.016608     -0.091069
     10.20513     -4.90670      4.82508        -0.033830     -0.014991      0.039592
      2.75012      3.01286     -0.10803        -0.038488      0.017258      0.068291
      3.25567      0.86112      2.47986         0.003869      0.009245     -0.034822
      0.06356      4.29788      2.89093         0.033830      0.014991     -0.039592
      6.60068      0.19464      1.58158         0.050759      0.040578      0.026022
      7.01302     -1.46995      5.23615        -0.003869     -0.009245      0.034822
      3.19392     -1.29293      1.09099         0.018866     -0.005225     -0.021416
      4.75757     -1.50790      3.81188         0.010240     -0.034225      0.001368
      3.86565      1.55110      7.03412        -0.060292      0.018316     -0.045330
      5.47820     -3.51882      6.05019         0.023866      0.057873      0.034637
      3.34878      2.44177      4.49321         0.076803      0.027713     -0.055623
      5.51112      0.89907      3.90413        -0.010240      0.034225     -0.001368
      7.07477      0.68410      6.62502        -0.018866      0.005225      0.021416
      9.85526      0.05230      0.97937         0.015007      0.096697     -0.018144
      0.95897     -0.06927      1.92966        -0.035962      0.000907     -0.023957
      0.89496      2.45909      1.18429        -0.017556     -0.011642     -0.015027
      2.48528      4.07987      2.70482         0.013207      0.064733     -0.029900
      7.51857     -3.62168      7.82405         0.038488     -0.017258     -0.068291
      9.30972     -0.53956      5.78636         0.035962     -0.000907      0.023957
      9.69099     -2.49619      3.89233        -0.030134     -0.044050      0.054827
     -1.28892      4.57949      7.70195         0.002774     -0.002220      0.009929
      9.37374     -3.06792      6.53173         0.017556      0.011642      0.015027
     11.79509     -1.51249      0.48067         0.044246      0.077534      0.019788
      1.52763     -0.34851      4.60779        -0.028528     -0.010854      0.001895
      5.05482     -3.55150      4.15511         0.000000      0.000000     -0.000000
     -0.34988      1.39311      2.12170        -0.013688      0.047731      0.036197
      6.39612      0.10431     -0.43898         0.000000      0.000000     -0.000000
     10.61857     -2.00194      5.59431         0.013688     -0.047731     -0.036197
     -0.39133      0.82626      5.40240         0.146857      0.238419      0.049855
      8.84749     -5.02495      6.64856        -0.008782      0.020226      0.018094
      1.42121      4.41612      1.06745         0.008782     -0.020226     -0.018094
     10.66003     -1.43509      2.31361        -0.146857     -0.238419     -0.049855
      5.47963     -3.91331      8.07782         0.046573      0.086167      0.149338
      4.78907      3.30449     -0.36180        -0.046573     -0.086167     -0.149338
      6.75088     -0.91103      3.29429        -0.006720     -0.033703     -0.006196
      3.51781      0.30221      4.42172         0.006720      0.033703      0.006196
      8.81369     -4.47547      2.93605        -0.045777      0.162648     -0.000342
      2.46216      0.74383      0.32723         0.051724      0.001151      0.007635
      7.80653     -1.35266      7.38879        -0.051724     -0.001151     -0.007635
      1.45501      3.86664      4.77996         0.045777     -0.162648      0.000342
 -----------------------------------------------------------------------------------
    total drift:                                0.000000     -0.000000      0.000000
```

The levels, in eV, are:

```
on the mesh  k = 0.0000 0.0000 0.0000  highest filled 0.4421  lowest empty 5.7414
```

The gap is 5.7414 − 0.4421 = 5.2993 eV.

The table follows the longest of each kind of bond that the unstrained crystal has, which are the contacts within 1.2 times an atom's nearest distance and under 1 Å longer than the sum of the covalent radii, or else under 1.1 times that sum, counting only a cation's distances to anions. Together, the steps are:

| strain (%) | stress (GPa) | energy (meV/atom) | volume (Å³/atom) | space group | gap on the mesh (eV) | longest In–F (Å) | longest Mg–F (Å) | longest Sc–F (Å) | longest Sm–F (Å) |
| --- | --- | --- | --- | --- | --- | --- | --- | --- | --- |
| 0.00 | 0.000 | 0.00 | 12.867 | C2/c | 6.339 | 2.228 | 2.126 | 2.205 | 2.464 |
| 5.32 | 1.854 | 3.90 | 12.852 | P-1 | 6.291 | 2.243 | 2.124 | 2.207 | 2.492 |
| 10.55 | 2.892 | 12.83 | 12.587 | P-1 | 6.183 | 2.280 | 2.097 | 2.218 | 2.515 |
| 15.78 | 4.113 | 27.09 | 12.397 | P-1 | 5.992 | 2.327 | 2.089 | 2.223 | 2.665 |
| 21.01 | 5.654 | 47.26 | 12.347 | P-1 | 5.742 | 2.355 | 2.098 | 2.296 | 2.845 |
| 25.79 | 2.889 | 61.83 | 11.558 | P-1 | 5.299 | 3.162 | 2.526 | 2.307 | 3.084 |

At step 5 the atoms were still moving when the relaxation stopped, with a force of 284 meV/Å, so that row is no relaxed state. In the relaxed steps the other five stresses stay within 0.046 GPa of the unstrained cell's. The first step's rise in stress over its strain is 34.8 GPa, where the elastic tensor, calculated separately, gives 35.3 for a very small one. The work of a step is the mean of stress times volume at its two ends, times its logarithmic strain, summed over the components. Up to step 4 that comes to 49.0 meV per atom, against a rise in energy of 47.3.

The stress was at its highest in the last relaxed step, and the next step did not settle, so that stress, 5.65 GPa at a strain of 21.0%, is only a lower bound on this path's strength. By the last relaxed step a new bond has formed, Sm–F, from 3.43 Å at rest to 2.49, so the structure is rearranging and not only stretching. A contact that was no bond at rest counts as a new one once it comes from beyond 1.25 to within 1.15 times its atom's nearest distance at rest, or from beyond 1.5 to within 1.2, if it is then under 1 Å longer than the sum of the covalent radii.

### All the loads

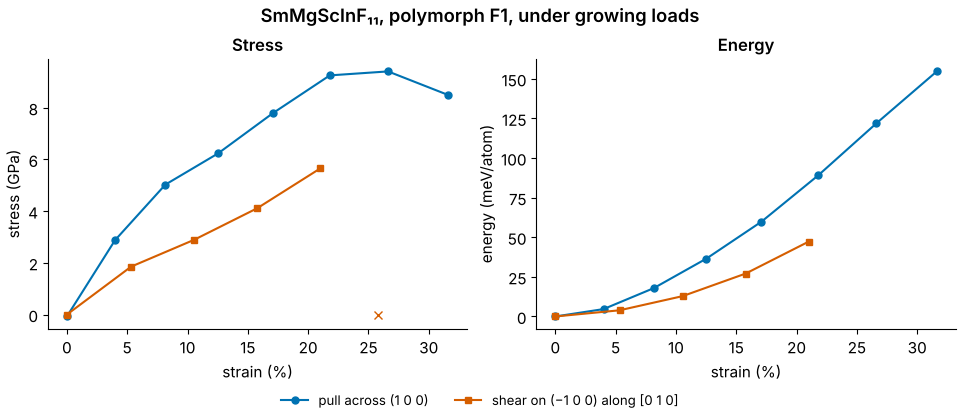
The stress (left) and the energy (right) of polymorph F1 along each load, with the other strains and the atoms relaxed at every step. A curve's peak, which lies near its highest point, is its ideal strength. A curve that ends without a peak gives only a lower bound on its strength. A cross at zero stress marks the strain of a further step, which isn't drawn since its atoms didn't settle.

In the shear on (−1 0 0) along [0 1 0], the atoms were still moving when the last step stopped, with a force of 284 meV/Å. By then the volume had changed by -6.4% in that step and one Sm–F contact had come from 4.26 Å at rest to a bond's 2.37, so the structure may have been changing into another. These strengths are for a perfect crystal at 0 K, with its symmetry kept, and along these loads alone. The weakest direction may be another, and vibrations and flaws would lower them all. Their ranges come from the steps' size alone, and leave out the k-mesh and the functional's error.

## Vibrations at the zone centre, in DFT: polymorph F1 of SmMgScInF11

The state of this polymorph that was run is F1-1.

### The relaxed cell

Frequencies are curvatures of the energy at its minimum, and a low one moves a lot with a small error in the structure. So the cell and the atoms were relaxed again with the settings that give the forces: r²SCAN+rVV10 in our DFT code, with projector-augmented waves up to 500 eV and a mesh of 4×3×2 k-points through Γ. All the runs here are without spin polarisation or spin–orbit coupling. Our DFT code's steps follow, between which the energy can also shift slightly as the basis follows the cell. The aim was forces under 0.004 eV/Å and stresses under 0.01 GPa.

| Step | Energy above the lowest (meV/atom) | Largest force component (eV/Å) | Pressure (GPa) |
| --- | --- | --- | --- |
| 1 | 0.106 | 0.0697 | -0.093 |
| 2 | 0.025 | 0.0217 | 0.099 |
| 3 | 0.002 | 0.0110 | -0.007 |
| 4 | 0.001 | 0.0095 | 0.003 |
| 5 | 0.000 | 0.0037 | 0.003 |

The volume went from 12.883 to 12.874 Å³ per atom. The total energy at rest is -1719.5747 eV per atom, which compares only with runs of the same build and settings. The space group is C2/c and the point group 2/m. The gap on this mesh is 6.37 eV. The primitive cell that it returned, averaged over that symmetry, has these vectors, as rows in Å. They fix the Cartesian axes x, y and z of every tensor below:

```
 0.0000   6.6857   0.0000
-2.0806   0.0000   8.7388
13.2233  -3.3428  -0.0091
```

The conventional cell, to whose axes a, b and c the modes' labels refer, is:

```
26.4466   0.0000  -0.0183
 0.0000   6.6857   0.0000
-2.0806   0.0000   8.7388
```

| Atom | Fractional coordinates in the primitive cell |
| --- | --- |
| F1 | 0.85308 0.32790 0.30331 |
| F2 | 0.29684 0.38231 0.05551 |
| F3 | 0.17747 0.93776 0.62216 |
| F4 | 0.14692 0.67210 0.69669 |
| F5 | 0.52968 0.08099 0.22781 |
| F6 | 0.55531 0.56224 0.37784 |
| F7 | 0.92327 0.78250 0.44448 |
| F8 | 0.17274 0.49133 0.47532 |
| F9 | 0.52121 0.28250 0.44448 |
| F10 | 0.44469 0.43776 0.62216 |
| F11 | 0.47032 0.91901 0.77219 |
| F12 | 0.11938 0.16128 0.76644 |
| F13 | 0.61836 0.18356 0.08709 |
| F14 | 0.01463 0.18925 0.10405 |
| F15 | 0.35294 0.33872 0.23356 |
| F16 | 0.80199 0.90809 0.70373 |
| F17 | 0.38164 0.81644 0.91291 |
| F18 | 0.14684 0.54765 0.91687 |
| F19 | 0.22998 0.95235 0.08313 |
| F20 | 0.98537 0.81075 0.89595 |
| F21 | 0.24133 0.11769 0.94449 |
| F22 | 0.69813 0.58099 0.22781 |
| F23 | 0.45023 0.82790 0.30331 |
| F24 | 0.75867 0.88231 0.05551 |
| F25 | 0.47879 0.71750 0.55552 |
| F26 | 0.54977 0.17210 0.69669 |
| F27 | 0.09826 0.59191 0.29627 |
| F28 | 0.30258 0.99133 0.47532 |
| F29 | 0.82726 0.50867 0.52468 |
| F30 | 0.07673 0.21750 0.55552 |
| F31 | 0.82253 0.06224 0.37784 |
| F32 | 0.69742 0.00867 0.52468 |
| F33 | 0.90174 0.40809 0.70373 |
| F34 | 0.64706 0.66128 0.76644 |
| F35 | 0.08942 0.68925 0.10405 |
| F36 | 0.46873 0.68356 0.08709 |
| F37 | 0.88062 0.83872 0.23356 |
| F38 | 0.30187 0.41901 0.77219 |
| F39 | 0.91058 0.31075 0.89595 |
| F40 | 0.77002 0.04765 0.91687 |
| F41 | 0.85316 0.45235 0.08313 |
| F42 | 0.53127 0.31644 0.91291 |
| F43 | 0.70316 0.61769 0.94449 |
| F44 | 0.19801 0.09191 0.29627 |
| Mg1 | 0.00000 0.00000 0.50000 |
| Mg2 | 0.21732 0.75000 0.00000 |
| Mg3 | 0.50000 0.50000 0.50000 |
| Mg4 | 0.78268 0.25000 0.00000 |
| Sc1 | 0.32646 0.16853 0.11067 |
| Sc2 | 0.21578 0.33147 0.88933 |
| Sc3 | 0.78422 0.66853 0.11067 |
| Sc4 | 0.67354 0.83147 0.88933 |
| In1 | 0.11371 0.44551 0.61870 |
| In2 | 0.88629 0.55449 0.38130 |
| In3 | 0.50499 0.94551 0.61870 |
| In4 | 0.49501 0.05449 0.38130 |
| Sm1 | 0.13238 0.91616 0.78338 |
| Sm2 | 0.34900 0.58384 0.21662 |
| Sm3 | 0.65100 0.41616 0.78338 |
| Sm4 | 0.86762 0.08384 0.21662 |

The PAW data set of Sm is a trivalent one, with the 4f shell in the core. That fixes the shell's number of electrons, and leaves it with no bands and no magnetic moment in this calculation. So transitions from or to 4f levels are in none of the results, and nor is any coupling of those transitions to the vibrations.

### Displaced cells and force constants

Each atom that symmetry doesn't relate to an earlier one was moved by 0.015 Å, in as many directions as its site's symmetry needs, and in both senses unless symmetry turns one into the other. That takes 90 cells, where there would be 360 without symmetry. Our DFT code returned these energies in eV (at zero smearing) and forces along x, y and z in eV/Å, with the shifts in Å:

```
at rest; energy -103174.482556
F1 0.00047 -0.00011 0.00083
F2 -0.00003 -0.00035 -0.00004
F3 -0.00119 0.00009 0.00008
F4 -0.00047 0.00011 -0.00083
F5 0.00157 -0.00016 -0.00027
F6 0.00118 0.00010 -0.00008
F7 0.00041 -0.00004 0.00014
F8 0.00000 0.00008 0.00005
F9 0.00041 0.00003 0.00014
F10 -0.00118 -0.00010 0.00008
F11 -0.00157 0.00016 0.00027
F12 -0.00315 -0.00049 -0.00228
F13 0.00053 -0.00020 -0.00062
F14 0.00065 0.00000 -0.00039
F15 0.00315 -0.00048 0.00227
F16 -0.00065 -0.00093 -0.00003
F17 -0.00053 0.00020 0.00062
F18 0.00011 0.00020 -0.00106
F19 -0.00012 0.00020 0.00106
F20 -0.00065 0.00000 0.00039
F21 0.00003 -0.00035 0.00003
F22 0.00156 0.00016 -0.00028
F23 0.00046 0.00011 0.00083
F24 -0.00003 0.00035 -0.00003
F25 -0.00041 -0.00003 -0.00014
F26 -0.00046 -0.00011 -0.00083
F27 0.00065 -0.00093 0.00003
F28 0.00000 -0.00009 0.00005
F29 0.00000 -0.00008 -0.00005
F30 -0.00041 0.00004 -0.00014
F31 0.00119 -0.00009 -0.00008
F32 0.00000 0.00009 -0.00005
F33 -0.00065 0.00093 -0.00003
F34 -0.00315 0.00048 -0.00227
F35 0.00066 -0.00001 -0.00039
F36 0.00053 0.00020 -0.00061
F37 0.00315 0.00049 0.00228
F38 -0.00156 -0.00016 0.00028
F39 -0.00066 0.00001 0.00039
F40 0.00012 -0.00020 -0.00106
F41 -0.00011 -0.00020 0.00106
F42 -0.00053 -0.00020 0.00061
F43 0.00003 0.00035 0.00004
F44 0.00065 0.00093 0.00003
Mg1 0.00000 0.00000 0.00000
Mg2 0.00000 -0.00068 0.00000
Mg3 0.00000 0.00000 0.00000
Mg4 0.00000 0.00068 0.00000
Sc1 -0.00371 0.00013 -0.00283
Sc2 0.00371 0.00013 0.00282
Sc3 -0.00371 -0.00013 -0.00282
Sc4 0.00371 -0.00013 0.00283
In1 0.00284 -0.00041 0.00061
In2 -0.00284 0.00041 -0.00061
In3 0.00283 0.00041 0.00061
In4 -0.00283 -0.00041 -0.00061
Sm1 0.00309 -0.00058 0.00048
Sm2 -0.00308 -0.00058 -0.00048
Sm3 0.00308 0.00058 0.00048
Sm4 -0.00309 0.00058 -0.00048

F1 moved by 0.00000 0.01500 0.00000; energy -103174.482350
F1 0.00218 -0.02729 0.01213
F2 0.00035 -0.00002 0.00006
F3 -0.00125 0.00005 0.00003
F4 -0.00049 -0.00010 -0.00083
F5 0.00285 0.00205 0.00482
F6 0.00104 0.00574 -0.00401
F7 0.00046 -0.00068 -0.00012
F8 0.00580 0.00180 0.00378
F9 -0.00087 0.00258 0.00136
F10 -0.00095 0.00059 -0.00011
F11 -0.00174 0.00012 0.00029
F12 -0.00317 -0.00049 -0.00227
F13 0.00229 -0.00107 0.00098
F14 -0.00199 0.00220 -0.00135
F15 0.00430 0.00414 0.00271
F16 -0.00081 -0.00098 -0.00007
F17 -0.00060 0.00009 0.00061
F18 0.00011 0.00025 -0.00113
F19 -0.00004 0.00093 0.00123
F20 -0.00077 0.00010 0.00037
F21 0.00011 -0.00013 0.00010
F22 0.00622 -0.00034 -0.00496
F23 0.00056 0.00066 0.00032
F24 -0.00173 0.00025 -0.00156
F25 -0.00073 0.00051 -0.00037
F26 -0.00053 -0.00007 -0.00088
F27 -0.00154 0.00287 0.00554
F28 0.00038 0.00019 -0.00003
F29 -0.00315 -0.00108 -0.00093
F30 -0.00014 -0.00035 -0.00023
F31 0.00085 -0.00228 0.00187
F32 -0.00017 0.00014 0.00003
F33 -0.00099 0.00099 0.00005
F34 -0.00330 0.00054 -0.00243
F35 0.00063 0.00040 -0.00056
F36 0.00098 0.00022 -0.00084
F37 0.00396 0.00041 -0.00082
F38 -0.00156 -0.00018 0.00027
F39 -0.00084 0.00008 0.00044
F40 -0.00009 -0.00037 -0.00112
F41 -0.00051 -0.00082 0.00154
F42 -0.00051 -0.00029 0.00058
F43 -0.00011 0.00033 -0.00014
F44 0.00201 0.00550 -0.00353
Mg1 -0.00009 0.00058 0.00034
Mg2 -0.00002 -0.00090 0.00011
Mg3 0.00177 -0.00394 0.00033
Mg4 0.00081 0.00190 -0.00004
Sc1 -0.00610 -0.00518 -0.00436
Sc2 0.00364 -0.00003 0.00278
Sc3 -0.00444 0.00176 -0.00132
Sc4 0.00455 0.00001 0.00310
In1 0.00192 0.00182 0.00039
In2 -0.00299 0.00848 -0.00034
In3 0.00300 0.00010 0.00083
In4 -0.00251 -0.00456 -0.00308
Sm1 0.00338 -0.00054 0.00051
Sm2 -0.00504 -0.00729 0.00105
Sm3 0.00338 0.00041 0.00062
Sm4 -0.00779 0.01022 -0.01176

F1 moved by 0.00000 -0.01500 0.00000; energy -103174.482352
F1 -0.00109 0.02736 -0.00984
F2 -0.00043 -0.00068 -0.00013
F3 -0.00114 0.00013 0.00013
F4 -0.00045 0.00032 -0.00083
F5 0.00025 -0.00240 -0.00548
F6 0.00134 -0.00557 0.00396
F7 0.00035 0.00061 0.00040
F8 -0.00573 -0.00167 -0.00361
F9 0.00172 -0.00254 -0.00110
F10 -0.00141 -0.00079 0.00026
F11 -0.00140 0.00021 0.00026
F12 -0.00313 -0.00048 -0.00228
F13 -0.00122 0.00071 -0.00223
F14 0.00326 -0.00220 0.00054
F15 0.00193 -0.00517 0.00184
F16 -0.00050 -0.00088 0.00002
F17 -0.00047 0.00030 0.00063
F18 0.00012 0.00014 -0.00099
F19 -0.00020 -0.00054 0.00087
F20 -0.00053 -0.00011 0.00041
F21 -0.00006 -0.00057 -0.00003
F22 -0.00306 0.00072 0.00440
F23 0.00036 -0.00044 0.00134
F24 0.00169 0.00047 0.00151
F25 -0.00008 -0.00058 0.00010
F26 -0.00040 -0.00015 -0.00078
F27 0.00285 -0.00477 -0.00540
F28 -0.00037 -0.00037 0.00013
F29 0.00311 0.00094 0.00083
F30 -0.00068 0.00042 -0.00005
F31 0.00151 0.00213 -0.00200
F32 0.00018 0.00004 -0.00014
F33 -0.00031 0.00088 -0.00010
F34 -0.00299 0.00043 -0.00212
F35 0.00069 -0.00041 -0.00022
F36 0.00009 0.00020 -0.00038
F37 0.00231 0.00058 0.00542
F38 -0.00157 -0.00014 0.00029
F39 -0.00048 -0.00007 0.00035
F40 0.00032 -0.00002 -0.00100
F41 0.00029 0.00042 0.00058
F42 -0.00056 -0.00011 0.00064
F43 0.00018 0.00038 0.00021
F44 -0.00069 -0.00361 0.00349
Mg1 0.00010 -0.00058 -0.00034
Mg2 0.00003 -0.00045 -0.00011
Mg3 -0.00180 0.00394 -0.00036
Mg4 -0.00081 -0.00054 0.00003
Sc1 -0.00124 0.00542 -0.00124
Sc2 0.00380 0.00028 0.00285
Sc3 -0.00301 -0.00201 -0.00432
Sc4 0.00285 -0.00026 0.00256
In1 0.00377 -0.00263 0.00083
In2 -0.00300 -0.00764 -0.00199
In3 0.00264 0.00072 0.00040
In4 -0.00318 0.00371 0.00190
Sm1 0.00280 -0.00062 0.00045
Sm2 -0.00108 0.00612 -0.00207
Sm3 0.00278 0.00076 0.00033
Sm4 0.00175 -0.00934 0.01116

F1 moved by -0.00347 0.00000 0.01459; energy -103174.481038
F1 -0.04357 0.00987 -0.21993
F2 -0.00038 -0.00048 -0.00248
F3 -0.00082 0.00028 0.00084
F4 0.00121 0.00011 0.00115
F5 0.00327 0.00901 0.00315
F6 0.00113 -0.01165 0.00269
F7 0.00047 0.00005 0.00566
F8 0.01111 0.00854 -0.00153
F9 -0.00112 0.00079 -0.00533
F10 0.00107 0.00085 -0.00084
F11 -0.00032 0.00042 0.00039
F12 -0.00268 -0.00045 -0.00220
F13 0.00589 0.00275 -0.00289
F14 0.00562 -0.00395 -0.00330
F15 0.00158 -0.00073 -0.00443
F16 -0.00003 -0.00069 0.00049
F17 0.00040 0.00063 0.00117
F18 0.00024 0.00017 -0.00092
F19 0.00132 -0.00016 0.00255
F20 0.00032 -0.00041 0.00082
F21 0.00191 -0.00028 -0.00010
F22 -0.01775 -0.00578 0.01316
F23 0.00013 0.00062 0.00727
F24 0.00764 0.00154 0.00851
F25 0.00089 -0.00019 0.00296
F26 -0.00040 -0.00008 -0.00112
F27 -0.00960 0.01563 0.00962
F28 -0.00212 0.00012 0.00129
F29 0.00975 -0.00287 -0.00130
F30 -0.00161 -0.00040 -0.00312
F31 -0.01083 0.00505 0.01054
F32 -0.00234 0.00068 0.00114
F33 0.00083 0.00031 -0.00058
F34 -0.00196 0.00035 -0.00095
F35 -0.00131 -0.00093 0.00165
F36 -0.00233 0.00017 0.00159
F37 -0.00059 0.00165 0.01910
F38 -0.00051 -0.00016 -0.00001
F39 -0.00002 0.00007 -0.00014
F40 0.00142 -0.00025 -0.00055
F41 -0.00222 0.00008 0.00008
F42 0.00020 -0.00015 0.00000
F43 0.00031 0.00028 0.00148
F44 -0.00465 -0.00910 0.00221
Mg1 0.00514 0.00102 -0.00425
Mg2 -0.00003 -0.00036 -0.00267
Mg3 -0.00374 0.00031 0.00353
Mg4 -0.00300 0.00082 0.00347
Sc1 -0.00806 -0.00143 0.00387
Sc2 0.00216 0.00011 0.00406
Sc3 0.00332 -0.00343 -0.01582
Sc4 -0.00176 -0.00039 -0.00029
In1 -0.00434 -0.00124 0.00498
In2 0.02879 -0.00232 0.11447
In3 0.00295 0.00007 -0.00262
In4 0.00635 -0.00383 -0.00402
Sm1 0.00000 -0.00053 -0.00158
Sm2 0.00723 0.00010 -0.00189
Sm3 0.00051 0.00080 0.00065
Sm4 0.01497 -0.01106 0.05032

F1 moved by 0.00347 0.00000 -0.01459; energy -103174.481038
F1 0.04293 -0.01078 0.21683
F2 0.00032 -0.00022 0.00240
F3 -0.00157 -0.00009 -0.00068
F4 -0.00216 0.00011 -0.00283
F5 -0.00018 -0.00953 -0.00371
F6 0.00127 0.01169 -0.00287
F7 0.00036 -0.00013 -0.00552
F8 -0.01109 -0.00834 0.00150
F9 0.00192 -0.00070 0.00568
F10 -0.00345 -0.00106 0.00099
F11 -0.00283 -0.00009 0.00016
F12 -0.00361 -0.00052 -0.00235
F13 -0.00480 -0.00316 0.00175
F14 -0.00434 0.00399 0.00262
F15 0.00477 -0.00022 0.00899
F16 -0.00128 -0.00117 -0.00055
F17 -0.00148 -0.00025 0.00008
F18 -0.00002 0.00023 -0.00121
F19 -0.00157 0.00057 -0.00041
F20 -0.00164 0.00041 -0.00004
F21 -0.00184 -0.00042 0.00018
F22 0.02055 0.00592 -0.01349
F23 0.00081 -0.00041 -0.00563
F24 -0.00791 -0.00088 -0.00874
F25 -0.00171 0.00012 -0.00326
F26 -0.00053 -0.00014 -0.00053
F27 0.01078 -0.01722 -0.00946
F28 0.00213 -0.00030 -0.00118
F29 -0.00972 0.00269 0.00113
F30 0.00078 0.00047 0.00288
F31 0.01353 -0.00537 -0.01097
F32 0.00236 -0.00052 -0.00125
F33 -0.00215 0.00157 0.00053
F34 -0.00435 0.00062 -0.00363
F35 0.00263 0.00094 -0.00245
F36 0.00339 0.00021 -0.00283
F37 0.00695 -0.00070 -0.01472
F38 -0.00264 -0.00016 0.00057
F39 -0.00130 -0.00006 0.00093
F40 -0.00120 -0.00014 -0.00154
F41 0.00202 -0.00047 0.00197
F42 -0.00126 -0.00025 0.00122
F43 -0.00027 0.00043 -0.00144
F44 0.00605 0.01114 -0.00213
Mg1 -0.00519 -0.00104 0.00422
Mg2 0.00005 -0.00100 0.00268
Mg3 0.00376 -0.00030 -0.00348
Mg4 0.00297 0.00054 -0.00350
Sc1 0.00061 0.00164 -0.00968
Sc2 0.00528 0.00014 0.00158
Sc3 -0.01071 0.00316 0.01038
Sc4 0.00928 0.00014 0.00596
In1 0.01013 0.00042 -0.00374
In2 -0.03074 0.00287 -0.10543
In3 0.00272 0.00075 0.00386
In4 -0.01207 0.00302 0.00267
Sm1 0.00621 -0.00062 0.00254
Sm2 -0.01347 -0.00126 0.00107
Sm3 0.00570 0.00036 0.00033
Sm4 -0.02318 0.01336 -0.05646

F1 moved by 0.01454 -0.00368 -0.00001; energy -103174.482227
F1 -0.04365 0.00813 -0.05507
F2 0.00095 -0.00023 -0.00066
F3 -0.00029 0.00011 0.00018
F4 0.00115 0.00014 0.00123
F5 -0.00196 0.00195 -0.00011
F6 -0.00240 -0.00518 0.00238
F7 -0.00055 0.00024 0.00093
F8 0.00563 0.00717 0.00365
F9 0.00041 -0.00198 -0.00269
F10 0.00118 0.00057 -0.00011
F11 -0.00013 0.00036 0.00036
F12 -0.00197 -0.00041 -0.00167
F13 0.00569 0.00358 0.00255
F14 0.00403 -0.00384 0.00128
F15 0.00154 -0.00089 0.00042
F16 0.00037 -0.00049 0.00027
F17 0.00055 0.00038 0.00084
F18 0.00091 0.00015 -0.00074
F19 0.00013 -0.00015 0.00212
F20 0.00041 -0.00027 0.00057
F21 0.00208 -0.00017 0.00049
F22 -0.00009 0.00246 -0.00504
F23 -0.00094 -0.00012 0.00028
F24 0.00247 0.00051 0.00181
F25 0.00010 -0.00010 0.00170
F26 0.00032 -0.00005 -0.00057
F27 -0.00348 -0.00031 -0.00257
F28 -0.00071 0.00014 -0.00015
F29 0.00724 -0.00247 0.00282
F30 0.00103 0.00031 -0.00146
F31 0.00002 -0.00037 -0.00692
F32 0.00016 -0.00030 -0.00026
F33 0.00153 -0.00016 -0.00019
F34 -0.00178 0.00034 -0.00109
F35 0.00051 -0.00089 -0.00021
F36 0.00063 0.00088 -0.00044
F37 0.00031 0.00075 0.00885
F38 0.00046 -0.00014 0.00005
F39 0.00093 -0.00004 0.00015
F40 0.00142 -0.00022 0.00013
F41 0.00170 -0.00025 -0.00101
F42 0.00116 0.00006 0.00030
F43 0.00184 0.00036 0.00057
F44 -0.00366 -0.00278 -0.00014
Mg1 -0.00023 -0.00041 0.00128
Mg2 -0.00143 -0.00061 -0.00081
Mg3 -0.00064 0.00116 -0.00083
Mg4 -0.00569 0.00117 -0.00026
Sc1 -0.00355 -0.00055 -0.00348
Sc2 -0.00054 0.00017 0.00273
Sc3 -0.00548 -0.00063 -0.00268
Sc4 -0.00058 -0.00034 0.00064
In1 -0.00604 -0.00223 0.00006
In2 0.01756 -0.00213 0.02929
In3 0.00102 0.00053 -0.00057
In4 0.00244 0.00254 0.00358
Sm1 -0.00073 -0.00060 -0.00165
Sm2 0.00239 0.00000 0.00181
Sm3 -0.00192 0.00090 -0.00012
Sm4 0.01815 -0.00575 0.01820

F1 moved by -0.01454 0.00368 0.00001; energy -103174.482211
F1 0.04485 -0.00842 0.05694
F2 -0.00100 -0.00048 0.00060
F3 -0.00210 0.00008 -0.00003
F4 -0.00208 0.00008 -0.00288
F5 0.00512 -0.00225 -0.00041
F6 0.00472 0.00538 -0.00253
F7 0.00136 -0.00032 -0.00066
F8 -0.00563 -0.00692 -0.00348
F9 0.00041 0.00201 0.00295
F10 -0.00354 -0.00077 0.00026
F11 -0.00301 -0.00003 0.00018
F12 -0.00432 -0.00056 -0.00288
F13 -0.00473 -0.00405 -0.00389
F14 -0.00278 0.00392 -0.00212
F15 0.00477 -0.00006 0.00415
F16 -0.00168 -0.00136 -0.00032
F17 -0.00162 0.00001 0.00041
F18 -0.00068 0.00024 -0.00137
F19 -0.00035 0.00055 -0.00001
F20 -0.00171 0.00026 0.00021
F21 -0.00201 -0.00054 -0.00043
F22 0.00327 -0.00216 0.00453
F23 0.00187 0.00034 0.00137
F24 -0.00250 0.00020 -0.00184
F25 -0.00092 0.00003 -0.00198
F26 -0.00125 -0.00016 -0.00109
F27 0.00484 -0.00161 0.00262
F28 0.00070 -0.00031 0.00025
F29 -0.00715 0.00226 -0.00283
F30 -0.00183 -0.00023 0.00117
F31 0.00237 0.00018 0.00667
F32 -0.00017 0.00047 0.00016
F33 -0.00282 0.00202 0.00014
F34 -0.00451 0.00063 -0.00345
F35 0.00082 0.00088 -0.00057
F36 0.00045 -0.00047 -0.00079
F37 0.00599 0.00022 -0.00435
F38 -0.00359 -0.00017 0.00050
F39 -0.00225 0.00005 0.00063
F40 -0.00119 -0.00017 -0.00225
F41 -0.00195 -0.00014 0.00317
F42 -0.00223 -0.00046 0.00092
F43 -0.00177 0.00035 -0.00049
F44 0.00497 0.00461 0.00022
Mg1 0.00024 0.00041 -0.00126
Mg2 0.00142 -0.00075 0.00081
Mg3 0.00067 -0.00113 0.00082
Mg4 0.00573 0.00018 0.00026
Sc1 -0.00392 0.00079 -0.00218
Sc2 0.00797 0.00008 0.00290
Sc3 -0.00197 0.00039 -0.00298
Sc4 0.00798 0.00009 0.00502
In1 0.01168 0.00137 0.00115
In2 -0.02368 0.00308 -0.03039
In3 0.00465 0.00028 0.00181
In4 -0.00806 -0.00336 -0.00479
Sm1 0.00691 -0.00056 0.00260
Sm2 -0.00860 -0.00117 -0.00277
Sm3 0.00809 0.00027 0.00108
Sm4 -0.02419 0.00688 -0.01947

F2 moved by 0.00000 0.01500 0.00000; energy -103174.482244
F1 0.00068 0.00022 0.00075
F2 0.00527 -0.04130 0.00445
F3 -0.00128 0.00010 0.00005
F4 -0.00047 0.00008 -0.00090
F5 0.00161 -0.00069 -0.00028
F6 0.00070 -0.00042 0.00011
F7 0.00044 0.00000 0.00020
F8 -0.00005 0.00014 0.00006
F9 0.00030 0.00001 0.00017
F10 -0.00118 -0.00011 0.00009
F11 -0.00162 0.00019 0.00019
F12 -0.00331 -0.00053 -0.00297
F13 0.00509 0.00656 -0.00872
F14 -0.00416 0.00568 0.00604
F15 -0.00058 -0.00671 0.00314
F16 -0.00067 -0.00093 -0.00003
F17 -0.00072 0.00007 0.00059
F18 0.00378 -0.00226 -0.00318
F19 -0.00034 -0.00033 0.00027
F20 -0.00052 0.00009 0.00021
F21 0.00008 -0.00631 0.00010
F22 0.00298 0.00109 0.00102
F23 0.00033 -0.00001 -0.00046
F24 0.00010 0.00090 -0.00026
F25 -0.00046 -0.00002 -0.00019
F26 -0.00071 0.00011 -0.00096
F27 0.00032 -0.00097 -0.00037
F28 -0.00014 -0.00005 0.00005
F29 -0.00003 -0.00014 -0.00005
F30 -0.00046 0.00002 -0.00015
F31 0.00105 -0.00013 -0.00009
F32 -0.00011 0.00009 -0.00005
F33 -0.00052 0.00111 -0.00008
F34 -0.00319 0.00050 -0.00226
F35 0.00073 0.00117 -0.00268
F36 0.00041 0.00058 0.00424
F37 0.00306 0.00082 0.00233
F38 -0.00159 -0.00080 0.00014
F39 0.00604 0.00466 0.00147
F40 0.00013 0.00066 -0.00093
F41 0.00019 0.00687 -0.00067
F42 -0.01095 0.00839 -0.00217
F43 0.00004 0.00110 0.00023
F44 0.00053 0.00112 0.00011
Mg1 0.00011 0.00001 -0.00002
Mg2 0.00014 0.00112 0.00083
Mg3 0.00020 -0.00002 0.00006
Mg4 -0.00068 -0.00996 -0.00085
Sc1 -0.00318 0.01616 -0.00200
Sc2 0.00421 0.01523 0.00363
Sc3 -0.00373 -0.00623 -0.00276
Sc4 0.00390 -0.00064 0.00292
In1 0.00296 -0.00031 0.00057
In2 -0.00357 -0.00005 -0.00064
In3 0.00310 0.00032 0.00078
In4 -0.00271 -0.00026 -0.00048
Sm1 0.00307 -0.00024 0.00069
Sm2 -0.00490 0.00881 -0.00096
Sm3 0.00377 -0.00229 0.00016
Sm4 -0.00350 -0.00227 -0.00046

F2 moved by 0.00000 -0.01500 0.00000; energy -103174.482255
F1 0.00026 -0.00044 0.00091
F2 -0.00523 0.04042 -0.00457
F3 -0.00110 0.00008 0.00011
F4 -0.00046 0.00013 -0.00074
F5 0.00150 0.00033 -0.00026
F6 0.00166 0.00060 -0.00027
F7 0.00038 -0.00007 0.00009
F8 0.00006 0.00003 0.00005
F9 0.00051 0.00006 0.00011
F10 -0.00118 -0.00009 0.00006
F11 -0.00151 0.00013 0.00036
F12 -0.00295 -0.00043 -0.00151
F13 -0.00391 -0.00683 0.00725
F14 0.00558 -0.00577 -0.00700
F15 0.00667 0.00580 0.00142
F16 -0.00063 -0.00092 -0.00002
F17 -0.00035 0.00031 0.00066
F18 -0.00352 0.00271 0.00102
F19 0.00011 0.00075 0.00190
F20 -0.00079 -0.00008 0.00057
F21 0.00009 0.00561 0.00021
F22 0.00019 -0.00077 -0.00154
F23 0.00060 0.00021 0.00209
F24 -0.00017 -0.00020 0.00019
F25 -0.00035 -0.00005 -0.00009
F26 -0.00022 -0.00033 -0.00070
F27 0.00099 -0.00088 0.00043
F28 0.00013 -0.00013 0.00005
F29 0.00003 -0.00003 -0.00005
F30 -0.00035 0.00005 -0.00013
F31 0.00134 -0.00006 -0.00006
F32 0.00011 0.00009 -0.00005
F33 -0.00078 0.00077 0.00002
F34 -0.00311 0.00047 -0.00228
F35 0.00059 -0.00117 0.00195
F36 0.00065 -0.00022 -0.00542
F37 0.00324 0.00015 0.00223
F38 -0.00152 0.00045 0.00040
F39 -0.00754 -0.00472 -0.00073
F40 0.00010 -0.00105 -0.00120
F41 -0.00042 -0.00739 0.00286
F42 0.00959 -0.00862 0.00330
F43 0.00001 -0.00040 -0.00015
F44 0.00078 0.00075 -0.00005
Mg1 -0.00012 -0.00001 0.00001
Mg2 -0.00013 -0.00247 -0.00083
Mg3 -0.00019 0.00002 -0.00006
Mg4 0.00071 0.01132 0.00092
Sc1 -0.00436 -0.01591 -0.00348
Sc2 0.00365 -0.01497 0.00208
Sc3 -0.00370 0.00598 -0.00299
Sc4 0.00354 0.00039 0.00273
In1 0.00270 -0.00052 0.00065
In2 -0.00213 0.00087 -0.00058
In3 0.00255 0.00050 0.00045
In4 -0.00294 -0.00056 -0.00075
Sm1 0.00309 -0.00092 0.00023
Sm2 -0.00145 -0.00990 -0.00011
Sm3 0.00245 0.00346 0.00078
Sm4 -0.00272 0.00343 -0.00048

F2 moved by -0.00347 0.00000 0.01459; energy -103174.481774
F1 -0.00039 -0.00010 -0.00172
F2 0.02634 0.00285 -0.10035
F3 -0.00058 -0.00003 0.00000
F4 -0.00040 -0.00003 0.00057
F5 -0.00515 -0.00329 0.00203
F6 0.00429 0.00134 -0.00184
F7 0.00088 0.00002 0.00099
F8 0.00032 0.00019 -0.00031
F9 -0.00029 0.00001 -0.00053
F10 -0.00136 -0.00004 0.00003
F11 -0.00105 -0.00022 0.00070
F12 -0.00313 -0.00082 -0.00629
F13 -0.00197 -0.01038 0.00324
F14 -0.00280 0.00902 0.00270
F15 -0.01262 0.00131 -0.00929
F16 -0.00004 -0.00033 0.00005
F17 -0.00119 -0.00012 0.00302
F18 -0.01585 -0.00306 0.00357
F19 0.00087 0.00306 0.01426
F20 -0.00098 0.00025 0.00247
F21 0.02068 -0.00030 0.02980
F22 0.00363 0.00270 -0.00035
F23 0.00143 0.00121 0.00782
F24 -0.00079 0.00060 0.00299
F25 -0.00005 -0.00010 0.00031
F26 -0.00047 -0.00015 -0.00140
F27 0.00313 -0.00468 -0.00104
F28 -0.00004 -0.00017 0.00040
F29 0.00034 0.00006 -0.00029
F30 -0.00059 0.00002 -0.00050
F31 -0.00027 -0.00014 0.00050
F32 0.00003 0.00014 0.00018
F33 -0.00121 0.00086 -0.00032
F34 -0.00323 0.00039 -0.00146
F35 -0.00024 -0.00385 0.00478
F36 -0.00041 0.00636 0.01134
F37 0.00359 0.00051 0.00581
F38 -0.00204 -0.00013 -0.00045
F39 0.00070 -0.00018 -0.00219
F40 0.00113 0.00022 0.00058
F41 0.00005 -0.00124 -0.00202
F42 0.00053 0.00016 -0.00305
F43 -0.00156 0.00054 0.00080
F44 -0.00117 0.00044 0.00076
Mg1 0.00014 0.00002 -0.00065
Mg2 0.00327 0.00057 -0.01127
Mg3 -0.00043 0.00024 0.00096
Mg4 -0.00438 0.00032 0.00517
Sc1 -0.00775 -0.00064 0.01306
Sc2 0.00287 0.00001 0.02995
Sc3 -0.00378 -0.00310 -0.00662
Sc4 0.00423 -0.00014 -0.00193
In1 0.00346 -0.00064 0.00074
In2 -0.00537 0.00025 0.00169
In3 0.00186 0.00042 0.00033
In4 0.00033 -0.00073 -0.00405
Sm1 -0.00180 -0.00092 -0.00410
Sm2 -0.00805 -0.00081 0.01311
Sm3 0.00438 0.00102 0.00197
Sm4 0.00295 0.00124 -0.00469

F2 moved by 0.00347 0.00000 -0.01459; energy -103174.481756
F1 0.00133 -0.00011 0.00340
F2 -0.02865 -0.00350 0.10351
F3 -0.00179 0.00021 0.00017
F4 -0.00053 0.00025 -0.00224
F5 0.00843 0.00306 -0.00260
F6 -0.00189 -0.00112 0.00168
F7 -0.00005 -0.00009 -0.00071
F8 -0.00029 -0.00002 0.00041
F9 0.00112 0.00006 0.00082
F10 -0.00096 -0.00015 0.00012
F11 -0.00209 0.00054 -0.00015
F12 -0.00311 -0.00013 0.00194
F13 0.00303 0.01023 -0.00451
F14 0.00411 -0.00922 -0.00349
F15 0.01892 -0.00230 0.01409
F16 -0.00126 -0.00153 -0.00009
F17 0.00009 0.00052 -0.00179
F18 0.01568 0.00336 -0.00569
F19 -0.00117 -0.00274 -0.01240
F20 -0.00035 -0.00026 -0.00170
F21 -0.02133 -0.00041 -0.03061
F22 -0.00052 -0.00236 -0.00022
F23 -0.00050 -0.00099 -0.00618
F24 0.00070 0.00011 -0.00308
F25 -0.00075 0.00003 -0.00058
F26 -0.00044 -0.00007 -0.00022
F27 -0.00182 0.00278 0.00108
F28 0.00006 -0.00001 -0.00030
F29 -0.00033 -0.00022 0.00018
F30 -0.00020 0.00006 0.00024
F31 0.00269 -0.00004 -0.00066
F32 0.00000 0.00004 -0.00028
F33 -0.00006 0.00099 0.00026
F34 -0.00307 0.00058 -0.00313
F35 0.00155 0.00374 -0.00550
F36 0.00145 -0.00575 -0.01226
F37 0.00270 0.00046 -0.00128
F38 -0.00100 -0.00023 0.00096
F39 -0.00194 0.00031 0.00299
F40 -0.00092 -0.00061 -0.00267
F41 -0.00030 0.00088 0.00406
F42 -0.00150 -0.00074 0.00431
F43 0.00160 0.00017 -0.00077
F44 0.00251 0.00142 -0.00070
Mg1 -0.00018 -0.00002 0.00063
Mg2 -0.00318 -0.00191 0.01136
Mg3 0.00039 -0.00023 -0.00096
Mg4 0.00452 0.00103 -0.00529
Sc1 0.00264 0.00093 -0.02212
Sc2 0.00443 0.00024 -0.02442
Sc3 -0.00361 0.00282 0.00114
Sc4 0.00324 -0.00012 0.00762
In1 0.00212 -0.00019 0.00049
In2 -0.00032 0.00057 -0.00291
In3 0.00375 0.00040 0.00087
In4 -0.00608 -0.00008 0.00281
Sm1 0.00805 -0.00023 0.00501
Sm2 0.00255 -0.00043 -0.01343
Sm3 0.00168 0.00017 -0.00094
Sm4 -0.00916 -0.00011 0.00373

F2 moved by 0.01454 -0.00368 -0.00001; energy -103174.481437
F1 0.00147 0.00019 0.00075
F2 -0.14988 0.01488 -0.00862
F3 0.00150 -0.00070 0.00096
F4 0.00130 -0.00003 -0.00010
F5 0.00381 0.00212 -0.00194
F6 0.00561 0.00219 0.00016
F7 0.00198 0.00019 0.00173
F8 0.00334 0.00008 -0.00011
F9 0.00292 0.00007 0.00052
F10 0.00252 -0.00039 -0.00013
F11 -0.00121 -0.00058 0.00084
F12 0.00245 0.00112 0.01281
F13 -0.00409 0.00388 -0.00196
F14 -0.00056 -0.00713 -0.00508
F15 0.04336 -0.00307 -0.00757
F16 0.00084 0.00041 0.00062
F17 -0.00206 -0.00049 0.00000
F18 0.00984 0.00544 -0.01721
F19 -0.00340 -0.00172 -0.00770
F20 -0.00195 0.00083 -0.00070
F21 -0.00569 0.00109 0.01956
F22 0.00043 0.00377 0.00128
F23 0.00257 0.00180 0.00941
F24 -0.00353 0.00009 -0.00155
F25 0.00135 -0.00027 0.00111
F26 0.00166 -0.00024 0.00155
F27 0.00332 -0.00557 0.00043
F28 0.00291 -0.00072 0.00016
F29 0.00342 0.00060 -0.00033
F30 0.00182 0.00011 0.00107
F31 0.00326 0.00050 -0.00004
F32 0.00291 0.00005 0.00012
F33 0.00259 0.00040 -0.00027
F34 -0.00308 0.00056 -0.00394
F35 -0.00434 -0.00163 0.00020
F36 -0.00487 0.00014 -0.00298
F37 0.00204 0.00035 0.00137
F38 0.00628 -0.00427 -0.00287
F39 0.00035 0.00866 0.00157
F40 -0.00209 -0.00003 -0.00043
F41 -0.00422 -0.00269 0.00027
F42 0.00555 -0.01557 0.00393
F43 -0.00332 0.00018 -0.00238
F44 0.00199 0.00022 -0.00076
Mg1 -0.00436 -0.00047 -0.00176
Mg2 0.00762 -0.00125 0.00819
Mg3 -0.00609 0.00066 -0.00111
Mg4 0.01311 0.00322 -0.00171
Sc1 0.02733 -0.00293 0.00858
Sc2 0.03859 -0.00271 0.00037
Sc3 0.00598 0.00109 -0.00129
Sc4 0.00792 0.00000 0.00465
In1 -0.00751 -0.00086 0.00071
In2 -0.00958 -0.00025 -0.00202
In3 -0.00336 0.00087 -0.00217
In4 -0.00988 -0.00052 -0.00195
Sm1 0.00233 -0.00061 -0.00616
Sm2 0.01596 -0.00431 -0.00487
Sm3 -0.00399 0.00206 0.00372
Sm4 -0.00316 0.00120 0.00309

F2 moved by -0.01454 0.00368 0.00001; energy -103174.481425
F1 -0.00057 -0.00041 0.00089
F2 0.15196 -0.01530 0.00994
F3 -0.00391 0.00090 -0.00082
F4 -0.00224 0.00024 -0.00155
F5 -0.00075 -0.00247 0.00141
F6 -0.00330 -0.00200 -0.00031
F7 -0.00119 -0.00026 -0.00147
F8 -0.00336 0.00008 0.00022
F9 -0.00212 0.00001 -0.00026
F10 -0.00490 0.00020 0.00028
F11 -0.00190 0.00092 -0.00030
F12 -0.00887 -0.00213 -0.01779
F13 0.00510 -0.00439 0.00084
F14 0.00181 0.00714 0.00430
F15 -0.03544 0.00205 0.01174
F16 -0.00214 -0.00228 -0.00069
F17 0.00103 0.00089 0.00127
F18 -0.00983 -0.00523 0.01557
F19 0.00318 0.00211 0.00984
F20 0.00067 -0.00085 0.00150
F21 0.00609 -0.00184 -0.01947
F22 0.00264 -0.00346 -0.00186
F23 -0.00165 -0.00156 -0.00768
F24 0.00351 0.00061 0.00149
F25 -0.00217 0.00020 -0.00139
F26 -0.00260 0.00003 -0.00323
F27 -0.00205 0.00371 -0.00038
F28 -0.00293 0.00054 -0.00006
F29 -0.00346 -0.00077 0.00023
F30 -0.00266 -0.00004 -0.00136
F31 -0.00091 -0.00068 -0.00012
F32 -0.00293 0.00013 -0.00023
F33 -0.00392 0.00146 0.00022
F34 -0.00320 0.00041 -0.00057
F35 0.00567 0.00164 -0.00103
F36 0.00597 0.00022 0.00164
F37 0.00423 0.00062 0.00317
F38 -0.00955 0.00406 0.00351
F39 -0.00157 -0.00880 -0.00081
F40 0.00236 -0.00037 -0.00167
F41 0.00402 0.00233 0.00181
F42 -0.00671 0.01560 -0.00282
F43 0.00346 0.00052 0.00248
F44 -0.00072 0.00161 0.00081
Mg1 0.00441 0.00048 0.00179
Mg2 -0.00776 -0.00013 -0.00823
Mg3 0.00612 -0.00066 0.00111
Mg4 -0.01330 -0.00190 0.00168
Sc1 -0.03386 0.00325 -0.01566
Sc2 -0.03662 0.00290 0.00427
Sc3 -0.01345 -0.00130 -0.00425
Sc4 -0.00060 -0.00025 0.00096
In1 0.01329 0.00005 0.00049
In2 0.00401 0.00108 0.00081
In3 0.00905 -0.00006 0.00343
In4 0.00430 -0.00031 0.00074
Sm1 0.00373 -0.00055 0.00719
Sm2 -0.02072 0.00298 0.00527
Sm3 0.01016 -0.00094 -0.00282
Sm4 -0.00291 -0.00003 -0.00406

F3 moved by 0.00000 0.01500 0.00000; energy -103174.481693
F1 0.00047 -0.00015 0.00102
F2 -0.00086 -0.00034 -0.00036
F3 -0.00366 -0.11631 0.00403
F4 -0.00133 -0.00208 0.00437
F5 0.00111 -0.00002 -0.00018
F6 0.00025 0.00153 -0.00028
F7 0.00946 0.00149 0.00852
F8 -0.00001 -0.00146 -0.00018
F9 0.00020 0.00057 0.00076
F10 -0.00091 -0.00132 0.00000
F11 0.02802 0.00632 -0.00371
F12 -0.01102 -0.00102 -0.01351
F13 0.00034 -0.00043 -0.00055
F14 0.00041 0.00018 -0.00033
F15 0.00279 -0.00043 0.00210
F16 -0.00135 0.01266 0.00009
F17 -0.00109 -0.00310 0.00104
F18 0.00007 0.00039 -0.00155
F19 -0.00056 0.00022 0.00094
F20 -0.00295 0.00365 0.00195
F21 -0.00201 -0.00087 -0.00172
F22 0.00190 0.00045 -0.00018
F23 -0.00041 0.00080 -0.00036
F24 0.00027 0.00035 -0.00002
F25 -0.00275 0.00706 -0.01443
F26 0.00361 0.00558 0.01229
F27 0.00097 -0.00182 0.00008
F28 -0.02746 0.00817 0.00684
F29 0.00015 0.00115 0.00022
F30 0.00132 -0.00194 -0.00402
F31 0.00231 0.00057 -0.00049
F32 0.00146 0.00884 -0.00019
F33 -0.00100 0.00240 -0.00002
F34 -0.00281 0.00116 -0.00226
F35 0.00041 0.00002 -0.00040
F36 0.00036 0.00013 -0.00068
F37 0.00329 0.00034 0.00204
F38 -0.00129 -0.00150 0.00023
F39 -0.00047 0.00132 0.00017
F40 0.00066 0.00110 -0.00045
F41 -0.00012 -0.00016 0.00099
F42 -0.00017 -0.00125 0.00077
F43 0.00064 0.00032 0.00013
F44 -0.00122 0.00001 0.00050
Mg1 0.00916 0.01698 -0.00311
Mg2 0.00110 -0.00039 -0.00010
Mg3 0.00076 -0.00093 0.00373
Mg4 -0.00016 0.00045 -0.00036
Sc1 -0.00179 0.00016 -0.00258
Sc2 0.00575 0.00106 0.00644
Sc3 -0.00393 -0.00008 -0.00260
Sc4 -0.00101 -0.00392 0.00471
In1 0.00209 0.00126 0.00003
In2 -0.00360 0.00035 -0.00443
In3 -0.00078 0.04348 0.00161
In4 0.00038 -0.00677 -0.00181
Sm1 -0.00151 0.01553 -0.00112
Sm2 -0.00204 -0.00061 0.00050
Sm3 0.00118 -0.00063 -0.00361
Sm4 -0.00261 0.00148 -0.00052

F3 moved by 0.00000 -0.01500 0.00000; energy -103174.481724
F1 0.00046 -0.00007 0.00064
F2 0.00079 -0.00036 0.00028
F3 0.00171 0.10981 -0.00426
F4 0.00035 0.00233 -0.00594
F5 0.00202 -0.00031 -0.00036
F6 0.00210 -0.00132 0.00013
F7 -0.00867 -0.00147 -0.00823
F8 0.00002 0.00160 0.00029
F9 0.00061 -0.00050 -0.00048
F10 -0.00144 0.00110 0.00014
F11 -0.03058 -0.00599 0.00421
F12 0.00470 0.00016 0.00892
F13 0.00073 0.00003 -0.00069
F14 0.00089 -0.00017 -0.00045
F15 0.00350 -0.00054 0.00245
F16 0.00019 -0.01466 -0.00016
F17 0.00005 0.00350 0.00019
F18 0.00016 0.00000 -0.00057
F19 0.00033 0.00017 0.00118
F20 0.00160 -0.00360 -0.00113
F21 0.00206 0.00015 0.00178
F22 0.00123 -0.00013 -0.00037
F23 0.00133 -0.00058 0.00201
F24 -0.00033 0.00036 -0.00005
F25 0.00186 -0.00703 0.01378
F26 -0.00444 -0.00573 -0.01363
F27 0.00034 -0.00005 -0.00003
F28 0.02699 -0.00850 -0.00664
F29 -0.00015 -0.00129 -0.00033
F30 -0.00210 0.00205 0.00364
F31 0.00008 -0.00074 0.00033
F32 -0.00153 -0.00871 0.00010
F33 -0.00031 -0.00051 -0.00003
F34 -0.00348 -0.00019 -0.00229
F35 0.00091 -0.00003 -0.00038
F36 0.00071 0.00027 -0.00054
F37 0.00301 0.00063 0.00251
F38 -0.00184 0.00116 0.00032
F39 -0.00085 -0.00129 0.00061
F40 -0.00042 -0.00149 -0.00166
F41 -0.00011 -0.00023 0.00112
F42 -0.00089 0.00083 0.00045
F43 -0.00056 0.00039 -0.00005
F44 0.00252 0.00185 -0.00045
Mg1 -0.01005 -0.01710 0.00338
Mg2 -0.00109 -0.00095 0.00010
Mg3 -0.00075 0.00093 -0.00368
Mg4 0.00015 0.00090 0.00035
Sc1 -0.00562 0.00009 -0.00307
Sc2 0.00171 -0.00080 -0.00076
Sc3 -0.00350 -0.00017 -0.00303
Sc4 0.00838 0.00364 0.00096
In1 0.00358 -0.00208 0.00119
In2 -0.00209 0.00046 0.00317
In3 0.00626 -0.03587 -0.00016
In4 -0.00599 0.00596 0.00057
Sm1 0.00819 -0.01682 0.00199
Sm2 -0.00412 -0.00056 -0.00145
Sm3 0.00497 0.00180 0.00452
Sm4 -0.00357 -0.00032 -0.00044

F3 moved by -0.00347 0.00000 0.01459; energy -103174.482039
F1 0.00034 -0.00014 0.00147
F2 0.00021 -0.00036 -0.00021
F3 0.05818 0.00527 -0.05745
F4 -0.00638 0.00203 0.01123
F5 0.00059 -0.00024 -0.00016
F6 0.00172 0.00008 0.00024
F7 0.00649 0.00259 0.00046
F8 -0.00007 0.00025 0.00162
F9 0.00013 0.00010 0.00164
F10 -0.00140 0.00004 0.00166
F11 -0.01045 -0.00721 -0.00319
F12 0.01004 -0.00569 0.00619
F13 0.00013 -0.00023 -0.00071
F14 0.00020 0.00009 -0.00043
F15 0.00296 -0.00045 0.00231
F16 0.00108 0.00202 -0.00190
F17 -0.00195 -0.00039 0.00108
F18 -0.00013 -0.00007 0.00037
F19 -0.00073 0.00017 0.00055
F20 -0.00271 0.00173 0.00188
F21 -0.00072 -0.00065 -0.00264
F22 0.00169 0.00025 -0.00027
F23 -0.00035 0.00034 -0.00082
F24 -0.00112 0.00034 -0.00029
F25 0.00148 -0.00472 0.00266
F26 0.00188 0.00377 0.00251
F27 0.00093 -0.00116 0.00005
F28 -0.01405 0.01178 -0.00171
F29 0.00012 -0.00017 0.00142
F30 -0.00536 -0.00148 0.01312
F31 -0.00072 -0.00075 -0.00018
F32 0.00041 -0.00109 -0.00121
F33 -0.00051 0.00091 0.00158
F34 -0.00356 0.00030 -0.00054
F35 0.00033 -0.00003 -0.00033
F36 0.00016 0.00022 -0.00052
F37 0.00272 0.00042 0.00165
F38 -0.00177 -0.00015 0.00177
F39 -0.00006 -0.00044 0.00055
F40 -0.00044 -0.00050 -0.00241
F41 -0.00011 -0.00022 0.00120
F42 -0.00009 0.00007 0.00059
F43 -0.00042 0.00037 0.00086
F44 -0.00076 0.00034 0.00024
Mg1 -0.02300 -0.00816 0.01575
Mg2 0.00173 -0.00068 -0.00068
Mg3 -0.00038 0.00028 -0.00335
Mg4 -0.00008 0.00067 0.00081
Sc1 -0.00209 0.00022 -0.00216
Sc2 0.00064 -0.00004 0.00005
Sc3 -0.00276 -0.00008 -0.00276
Sc4 0.00670 0.00067 0.00203
In1 0.00165 -0.00045 -0.01242
In2 -0.00435 0.00016 -0.00287
In3 -0.00607 0.00074 0.01484
In4 0.00095 -0.00248 -0.00106
Sm1 -0.00975 0.00119 0.01240
Sm2 -0.00301 -0.00055 0.00012
Sm3 0.00240 0.00034 -0.00441
Sm4 -0.00054 0.00081 -0.00022

F3 moved by 0.00347 0.00000 -0.01459; energy -103174.482030
F1 0.00058 -0.00007 0.00019
F2 -0.00027 -0.00034 0.00014
F3 -0.05970 -0.00405 0.05739
F4 0.00570 -0.00189 -0.01321
F5 0.00254 -0.00009 -0.00039
F6 0.00063 0.00012 -0.00039
F7 -0.00568 -0.00266 -0.00009
F8 0.00006 -0.00008 -0.00150
F9 0.00068 -0.00003 -0.00137
F10 -0.00095 -0.00022 -0.00151
F11 0.00723 0.00753 0.00388
F12 -0.01609 0.00459 -0.01058
F13 0.00094 -0.00016 -0.00054
F14 0.00111 -0.00008 -0.00036
F15 0.00333 -0.00052 0.00224
F16 -0.00240 -0.00388 0.00186
F17 0.00087 0.00078 0.00018
F18 0.00036 0.00046 -0.00248
F19 0.00049 0.00022 0.00156
F20 0.00138 -0.00172 -0.00108
F21 0.00079 -0.00005 0.00271
F22 0.00144 0.00007 -0.00029
F23 0.00127 -0.00012 0.00248
F24 0.00105 0.00037 0.00022
F25 -0.00231 0.00474 -0.00291
F26 -0.00280 -0.00393 -0.00420
F27 0.00037 -0.00070 0.00000
F28 0.01401 -0.01190 0.00167
F29 -0.00016 -0.00001 -0.00151
F30 0.00436 0.00149 -0.01310
F31 0.00310 0.00056 0.00001
F32 -0.00039 0.00126 0.00109
F33 -0.00077 0.00093 -0.00164
F34 -0.00272 0.00067 -0.00399
F35 0.00099 0.00002 -0.00045
F36 0.00091 0.00019 -0.00070
F37 0.00357 0.00055 0.00290
F38 -0.00134 -0.00016 -0.00123
F39 -0.00126 0.00045 0.00023
F40 0.00067 0.00010 0.00029
F41 -0.00012 -0.00017 0.00092
F42 -0.00097 -0.00048 0.00063
F43 0.00049 0.00033 -0.00078
F44 0.00207 0.00152 -0.00020
Mg1 0.02189 0.00762 -0.01576
Mg2 -0.00173 -0.00067 0.00067
Mg3 0.00039 -0.00029 0.00334
Mg4 0.00007 0.00069 -0.00080
Sc1 -0.00533 0.00003 -0.00349
Sc2 0.00677 0.00029 0.00558
Sc3 -0.00467 -0.00017 -0.00287
Sc4 0.00073 -0.00092 0.00360
In1 0.00402 -0.00038 0.01364
In2 -0.00129 0.00068 0.00161
In3 0.01173 -0.00031 -0.01366
In4 -0.00662 0.00168 -0.00015
Sm1 0.01599 -0.00242 -0.01137
Sm2 -0.00316 -0.00061 -0.00109
Sm3 0.00374 0.00082 0.00537
Sm4 -0.00563 0.00034 -0.00072

F3 moved by 0.01454 -0.00368 -0.00001; energy -103174.481194
F1 0.00136 -0.00015 0.00137
F2 0.00286 -0.00044 0.00129
F3 -0.17974 0.02641 0.01477
F4 -0.00156 0.00035 -0.01466
F5 0.00462 0.00009 -0.00067
F6 0.00205 0.00064 0.00067
F7 0.00922 0.00740 0.01254
F8 -0.00149 0.00014 0.00029
F9 0.00055 -0.00026 -0.00234
F10 -0.00375 -0.00006 -0.00073
F11 0.01379 0.01978 -0.00279
F12 0.00424 -0.00508 0.01666
F13 0.00257 0.00007 -0.00049
F14 0.00274 -0.00043 -0.00033
F15 0.00484 -0.00068 0.00374
F16 -0.00717 -0.01170 0.00010
F17 0.00308 0.00290 -0.00100
F18 0.00075 0.00012 -0.00100
F19 0.00201 0.00023 0.00221
F20 0.00654 -0.00716 -0.00443
F21 0.00490 0.00025 0.00463
F22 0.00402 0.00019 -0.00002
F23 0.00310 -0.00028 0.00394
F24 0.00362 0.00035 0.00065
F25 -0.00303 -0.00347 0.00491
F26 -0.00508 -0.00140 -0.00502
F27 0.00243 -0.00213 0.00087
F28 0.03428 -0.02779 -0.01001
F29 -0.00233 -0.00050 -0.00014
F30 -0.00052 0.00137 -0.01021
F31 0.00466 0.00082 -0.00099
F32 -0.00278 -0.00052 -0.00024
F33 -0.00274 0.00127 -0.00083
F34 -0.00407 0.00058 -0.00543
F35 0.00274 0.00004 -0.00056
F36 0.00265 0.00037 -0.00081
F37 0.00556 0.00070 0.00362
F38 -0.00341 0.00071 0.00020
F39 -0.00051 -0.00130 0.00125
F40 0.00162 -0.00024 0.00083
F41 0.00104 -0.00030 0.00195
F42 -0.00039 0.00076 0.00124
F43 0.00193 0.00022 -0.00099
F44 0.00461 0.00269 -0.00069
Mg1 0.04065 0.00831 -0.00873
Mg2 -0.00574 -0.00107 0.00095
Mg3 0.00200 0.00015 -0.00049
Mg4 -0.00278 0.00079 -0.00181
Sc1 -0.01175 -0.00019 -0.00516
Sc2 0.00050 -0.00069 -0.00368
Sc3 -0.01009 0.00013 -0.00407
Sc4 -0.00158 -0.00037 0.00559
In1 0.01120 -0.00087 0.00989
In2 -0.00417 0.00002 -0.00685
In3 0.03059 -0.00313 -0.00107
In4 -0.01165 0.00578 0.00240
Sm1 0.05578 -0.01378 0.00096
Sm2 -0.00891 -0.00043 -0.00389
Sm3 0.00701 0.00096 0.00388
Sm4 -0.01087 -0.00014 -0.00130

F3 moved by -0.01454 0.00368 0.00001; energy -103174.481238
F1 -0.00042 -0.00007 0.00031
F2 -0.00291 -0.00026 -0.00135
F3 0.17625 -0.02375 -0.01577
F4 0.00055 -0.00010 0.01276
F5 -0.00147 -0.00041 0.00012
F6 0.00034 -0.00045 -0.00081
F7 -0.00845 -0.00761 -0.01234
F8 0.00150 0.00004 -0.00018
F9 0.00027 0.00034 0.00265
F10 0.00137 -0.00013 0.00087
F11 -0.01680 -0.01893 0.00330
F12 -0.01050 0.00402 -0.02079
F13 -0.00149 -0.00046 -0.00075
F14 -0.00142 0.00043 -0.00045
F15 0.00147 -0.00029 0.00083
F16 0.00569 0.00958 -0.00015
F17 -0.00411 -0.00241 0.00221
F18 -0.00052 0.00028 -0.00114
F19 -0.00222 0.00017 -0.00007
F20 -0.00765 0.00691 0.00505
F21 -0.00478 -0.00093 -0.00445
F22 -0.00086 0.00013 -0.00054
F23 -0.00217 0.00051 -0.00230
F24 -0.00366 0.00035 -0.00071
F25 0.00225 0.00332 -0.00505
F26 0.00409 0.00109 0.00318
F27 -0.00110 0.00025 -0.00082
F28 -0.03538 0.02858 0.01047
F29 0.00231 0.00033 0.00004
F30 -0.00025 -0.00130 0.00986
F31 -0.00225 -0.00101 0.00084
F32 0.00286 0.00075 0.00012
F33 0.00141 0.00059 0.00076
F34 -0.00225 0.00038 0.00082
F35 -0.00140 -0.00005 -0.00023
F36 -0.00156 0.00005 -0.00042
F37 0.00075 0.00027 0.00094
F38 0.00025 -0.00101 0.00034
F39 -0.00083 0.00129 -0.00046
F40 -0.00139 -0.00018 -0.00292
F41 -0.00126 -0.00010 0.00017
F42 -0.00070 -0.00115 -0.00001
F43 -0.00187 0.00048 0.00103
F44 -0.00330 -0.00084 0.00075
Mg1 -0.04407 -0.01028 0.00999
Mg2 0.00566 -0.00030 -0.00091
Mg3 -0.00201 -0.00014 0.00042
Mg4 0.00279 0.00056 0.00178
Sc1 0.00425 0.00044 -0.00055
Sc2 0.00698 0.00093 0.00927
Sc3 0.00261 -0.00038 -0.00155
Sc4 0.00905 0.00019 0.00008
In1 -0.00546 0.00003 -0.00858
In2 -0.00157 0.00080 0.00557
In3 -0.02470 0.00465 0.00232
In4 0.00593 -0.00665 -0.00364
Sm1 -0.04442 0.01068 -0.00037
Sm2 0.00267 -0.00073 0.00292
Sm3 -0.00076 0.00023 -0.00280
Sm4 0.00464 0.00130 0.00033

F5 moved by 0.00000 0.01500 0.00000; energy -103174.481338
F1 0.00323 0.00210 0.01113
F2 0.00221 -0.00086 -0.00276
F3 -0.00090 0.00024 0.00008
F4 -0.00028 0.00007 -0.00052
F5 -0.00619 -0.16324 -0.00202
F6 0.00063 -0.00124 -0.00021
F7 0.00084 -0.00010 -0.00047
F8 0.00057 0.00088 0.00013
F9 -0.00180 -0.00022 -0.00265
F10 -0.00129 0.00019 -0.00004
F11 -0.00165 -0.00011 0.00036
F12 -0.00258 -0.00041 -0.00218
F13 -0.01548 -0.00105 0.00646
F14 -0.00408 0.00791 0.00180
F15 0.00533 0.00342 -0.01303
F16 -0.00049 -0.00073 -0.00003
F17 -0.00030 -0.00090 0.00085
F18 0.00032 0.00031 -0.00118
F19 0.01575 0.01110 0.01411
F20 0.00006 0.00101 0.00074
F21 0.00448 -0.00098 0.00104
F22 0.00145 -0.00124 -0.00045
F23 -0.00180 -0.00038 0.00638
F24 -0.00404 0.00127 -0.00362
F25 -0.00046 -0.00001 -0.00011
F26 -0.00048 -0.00013 -0.00084
F27 0.00004 0.00093 0.00000
F28 -0.00063 0.00072 0.00020
F29 0.00045 -0.00061 -0.00004
F30 0.00034 0.00047 0.00057
F31 0.02293 0.00601 -0.00255
F32 0.00046 -0.00129 -0.00017
F33 -0.00047 0.00085 -0.00003
F34 -0.00332 0.00057 -0.00249
F35 0.00041 0.00186 -0.00015
F36 0.00047 -0.00148 -0.00071
F37 0.00343 0.00241 -0.00512
F38 -0.00130 -0.00031 0.00022
F39 -0.00067 0.00053 0.00035
F40 -0.00047 0.00031 -0.00122
F41 -0.00030 0.00036 0.00085
F42 -0.00094 -0.00083 0.00073
F43 -0.00074 0.00038 -0.00054
F44 0.00430 0.04413 -0.00079
Mg1 -0.00300 -0.00131 0.00070
Mg2 -0.00098 -0.00014 -0.00325
Mg3 0.00047 -0.00013 0.00113
Mg4 0.00203 -0.00086 -0.00062
Sc1 0.00371 0.01806 -0.00670
Sc2 0.00177 0.00047 0.00356
Sc3 -0.00158 -0.00032 0.00230
Sc4 0.00621 -0.00031 0.00357
In1 0.00200 -0.00064 0.00009
In2 -0.00398 0.00104 -0.00380
In3 0.00303 0.00053 0.00055
In4 -0.00981 0.01266 -0.00045
Sm1 0.00171 -0.00050 -0.00050
Sm2 -0.00358 -0.00040 0.00189
Sm3 0.00322 0.00054 0.00078
Sm4 -0.01827 0.05942 -0.00131

F5 moved by 0.00000 -0.01500 0.00000; energy -103174.481371
F1 -0.00223 -0.00235 -0.00923
F2 -0.00226 0.00015 0.00270
F3 -0.00149 -0.00005 0.00008
F4 -0.00065 0.00015 -0.00114
F5 0.01013 0.15729 0.00097
F6 0.00173 0.00142 0.00006
F7 -0.00002 0.00002 0.00075
F8 -0.00055 -0.00070 -0.00002
F9 0.00256 0.00034 0.00287
F10 -0.00108 -0.00038 0.00019
F11 -0.00149 0.00044 0.00019
F12 -0.00371 -0.00056 -0.00237
F13 0.01637 0.00050 -0.00761
F14 0.00521 -0.00776 -0.00250
F15 0.00095 -0.00428 0.01768
F16 -0.00082 -0.00113 -0.00002
F17 -0.00077 0.00129 0.00039
F18 -0.00010 0.00009 -0.00093
F19 -0.01633 -0.01071 -0.01224
F20 -0.00137 -0.00101 0.00004
F21 -0.00442 0.00027 -0.00098
F22 0.00169 0.00153 -0.00011
F23 0.00269 0.00068 -0.00458
F24 0.00389 -0.00059 0.00347
F25 -0.00036 -0.00006 -0.00016
F26 -0.00046 -0.00009 -0.00083
F27 0.00126 -0.00277 0.00005
F28 0.00064 -0.00086 -0.00010
F29 -0.00046 0.00043 -0.00007
F30 -0.00116 -0.00040 -0.00085
F31 -0.02010 -0.00630 0.00236
F32 -0.00048 0.00146 0.00007
F33 -0.00084 0.00102 -0.00003
F34 -0.00298 0.00040 -0.00207
F35 0.00092 -0.00185 -0.00064
F36 0.00061 0.00186 -0.00050
F37 0.00289 -0.00145 0.00947
F38 -0.00183 0.00000 0.00034
F39 -0.00066 -0.00052 0.00043
F40 0.00069 -0.00071 -0.00090
F41 0.00007 -0.00076 0.00127
F42 -0.00013 0.00042 0.00050
F43 0.00080 0.00032 0.00060
F44 -0.00228 -0.04275 0.00086
Mg1 0.00300 0.00132 -0.00070
Mg2 0.00096 -0.00124 0.00323
Mg3 -0.00046 0.00012 -0.00110
Mg4 -0.00199 0.00224 0.00060
Sc1 -0.01231 -0.01831 0.00156
Sc2 0.00566 -0.00022 0.00207
Sc3 -0.00583 0.00012 -0.00785
Sc4 0.00126 0.00007 0.00211
In1 0.00368 -0.00018 0.00113
In2 -0.00171 -0.00019 0.00254
In3 0.00265 0.00028 0.00068
In4 0.00494 -0.01370 -0.00085
Sm1 0.00448 -0.00066 0.00145
Sm2 -0.00263 -0.00080 -0.00289
Sm3 0.00297 0.00062 0.00019
Sm4 0.01127 -0.05151 0.00035

F5 moved by -0.00347 0.00000 0.01459; energy -103174.481977
F1 0.00267 0.00465 0.00438
F2 -0.00227 -0.00038 0.00336
F3 -0.00227 0.00029 0.00017
F4 -0.00071 0.00017 -0.00107
F5 0.06461 0.00106 -0.06358
F6 0.00153 0.00021 0.00155
F7 0.00003 -0.00019 0.00167
F8 0.00049 0.00024 0.00022
F9 0.00168 0.00000 -0.00296
F10 -0.00151 -0.00011 -0.00002
F11 -0.00217 0.00027 0.00011
F12 -0.00419 -0.00060 -0.00281
F13 -0.01686 0.01258 0.00225
F14 0.00269 -0.00440 -0.00187
F15 -0.00128 -0.01290 0.02633
F16 -0.00147 -0.00139 -0.00002
F17 -0.00028 0.00031 0.00030
F18 0.00000 0.00010 -0.00013
F19 0.00916 0.00597 -0.00368
F20 -0.00044 -0.00006 0.00025
F21 -0.00512 -0.00023 -0.00178
F22 0.00123 0.00030 0.00148
F23 -0.00521 0.00565 0.01717
F24 0.00205 -0.00057 -0.00008
F25 -0.00071 -0.00004 0.00040
F26 -0.00118 -0.00010 -0.00154
F27 0.00070 -0.00103 0.00164
F28 -0.00152 0.00058 0.00006
F29 0.00021 -0.00020 -0.00001
F30 -0.00123 -0.00023 -0.00154
F31 -0.00824 -0.01073 -0.00367
F32 -0.00207 0.00028 0.00009
F33 -0.00110 0.00114 -0.00012
F34 -0.00330 0.00050 -0.00229
F35 0.00105 -0.00029 0.00040
F36 0.00105 0.00045 0.00108
F37 0.00438 -0.00218 0.00469
F38 -0.00236 -0.00004 0.00045
F39 -0.00143 -0.00028 0.00071
F40 -0.00055 -0.00002 -0.00262
F41 -0.00030 -0.00041 0.00359
F42 -0.00180 0.00001 0.00122
F43 0.00050 0.00028 0.00045
F44 0.00367 0.00552 -0.00362
Mg1 0.00312 0.00084 -0.00049
Mg2 -0.00160 -0.00131 -0.00049
Mg3 -0.00064 -0.00004 -0.00022
Mg4 0.00283 -0.00123 -0.00121
Sc1 -0.02294 -0.00558 0.02098
Sc2 0.00733 0.00042 0.00136
Sc3 -0.00594 0.00140 -0.00900
Sc4 0.00304 -0.00004 0.00424
In1 0.00347 -0.00039 0.00157
In2 -0.00397 0.00043 -0.00509
In3 0.00598 0.00001 0.00043
In4 -0.01041 -0.00117 0.01050
Sm1 0.00523 -0.00043 0.00230
Sm2 -0.00338 -0.00188 -0.01609
Sm3 0.00463 0.00047 0.00030
Sm4 -0.01486 0.00432 0.01030

F5 moved by 0.00347 0.00000 -0.01459; energy -103174.482001
F1 -0.00171 -0.00477 -0.00270
F2 0.00219 -0.00033 -0.00344
F3 -0.00012 -0.00010 -0.00001
F4 -0.00022 0.00005 -0.00059
F5 -0.06018 0.00017 0.06214
F6 0.00085 0.00000 -0.00171
F7 0.00079 0.00012 -0.00138
F8 -0.00048 -0.00007 -0.00012
F9 -0.00088 0.00008 0.00317
F10 -0.00086 -0.00008 0.00017
F11 -0.00097 0.00006 0.00044
F12 -0.00211 -0.00037 -0.00174
F13 0.01760 -0.01275 -0.00355
F14 -0.00133 0.00435 0.00105
F15 0.00742 0.01143 -0.02105
F16 0.00016 -0.00048 -0.00003
F17 -0.00079 0.00009 0.00095
F18 0.00022 0.00030 -0.00198
F19 -0.00936 -0.00555 0.00587
F20 -0.00086 0.00005 0.00054
F21 0.00512 -0.00047 0.00182
F22 0.00190 0.00003 -0.00204
F23 0.00642 -0.00561 -0.01583
F24 -0.00210 0.00128 0.00004
F25 -0.00009 -0.00003 -0.00067
F26 0.00025 -0.00012 -0.00012
F27 0.00062 -0.00087 -0.00158
F28 0.00150 -0.00075 0.00006
F29 -0.00022 0.00003 -0.00010
F30 0.00041 0.00031 0.00125
F31 0.01056 0.01054 0.00367
F32 0.00206 -0.00010 -0.00018
F33 -0.00021 0.00073 0.00006
F34 -0.00299 0.00047 -0.00226
F35 0.00025 0.00028 -0.00117
F36 0.00000 -0.00003 -0.00231
F37 0.00192 0.00322 -0.00012
F38 -0.00078 -0.00028 0.00011
F39 0.00011 0.00029 0.00007
F40 0.00078 -0.00037 0.00050
F41 0.00007 0.00001 -0.00148
F42 0.00073 -0.00042 0.00001
F43 -0.00044 0.00042 -0.00038
F44 -0.00248 -0.00358 0.00369
Mg1 -0.00308 -0.00084 0.00047
Mg2 0.00162 -0.00004 0.00046
Mg3 0.00063 0.00003 0.00025
Mg4 -0.00283 0.00258 0.00121
Sc1 0.01418 0.00507 -0.02623
Sc2 0.00013 -0.00016 0.00426
Sc3 -0.00147 -0.00168 0.00335
Sc4 0.00437 -0.00021 0.00142
In1 0.00221 -0.00044 -0.00034
In2 -0.00174 0.00040 0.00389
In3 -0.00031 0.00081 0.00079
In4 0.00503 0.00028 -0.01170
Sm1 0.00096 -0.00073 -0.00134
Sm2 -0.00276 0.00072 0.01511
Sm3 0.00156 0.00070 0.00067
Sm4 0.00875 -0.00367 -0.01135

F5 moved by 0.01454 -0.00368 -0.00001; energy -103174.481452
F1 -0.00345 0.00057 -0.00079
F2 0.00171 -0.00017 -0.00556
F3 0.00167 -0.00038 -0.00019
F4 0.00089 -0.00005 0.00068
F5 -0.14588 0.03229 0.02674
F6 -0.00046 0.00016 -0.00068
F7 0.00062 0.00023 -0.00213
F8 -0.00011 -0.00050 0.00051
F9 0.00594 -0.00273 0.01228
F10 0.00137 -0.00050 0.00083
F11 0.00101 0.00016 0.00026
F12 -0.00091 -0.00029 -0.00136
F13 0.02833 -0.02012 -0.01530
F14 -0.00169 0.00472 -0.00036
F15 -0.00442 0.00208 -0.00630
F16 0.00181 0.00033 -0.00006
F17 0.00114 -0.00014 0.00143
F18 0.00080 0.00032 -0.00108
F19 0.00741 0.01460 0.01380
F20 0.00116 0.00017 0.00101
F21 0.00685 -0.00016 0.00115
F22 -0.00079 0.00062 -0.00114
F23 0.00043 -0.00429 -0.01995
F24 0.00020 -0.00122 0.00273
F25 0.00055 -0.00011 -0.00026
F26 0.00157 -0.00011 0.00072
F27 -0.00083 -0.00053 -0.00092
F28 0.00319 -0.00169 -0.00096
F29 0.00049 0.00079 0.00067
F30 0.00166 0.00050 0.00226
F31 0.01854 0.02717 -0.00296
F32 0.00461 -0.00012 -0.00118
F33 0.00119 0.00014 0.00034
F34 -0.00166 0.00039 -0.00078
F35 -0.00134 -0.00013 0.00022
F36 -0.00126 0.00010 -0.00003
F37 -0.00062 0.00050 0.00153
F38 0.00087 -0.00038 0.00010
F39 0.00110 0.00039 -0.00019
F40 0.00199 -0.00054 0.00079
F41 -0.00033 -0.00033 -0.00169
F42 0.00212 -0.00034 -0.00042
F43 0.00057 0.00029 0.00078
F44 -0.00992 -0.03087 0.00169
Mg1 -0.00629 -0.00169 0.00190
Mg2 -0.00073 -0.00077 -0.00466
Mg3 -0.00076 0.00077 -0.00450
Mg4 -0.00529 0.00425 0.00280
Sc1 0.02997 -0.00048 -0.00573
Sc2 -0.00292 -0.00028 0.00426
Sc3 0.00126 -0.00029 -0.00184
Sc4 -0.00137 -0.00014 -0.00097
In1 -0.00153 -0.00041 -0.00224
In2 0.00068 -0.00020 0.00135
In3 -0.00531 0.00140 0.00117
In4 0.03642 -0.00789 -0.00243
Sm1 -0.00428 -0.00088 -0.00218
Sm2 0.00447 0.00005 0.01158
Sm3 -0.00275 0.00079 -0.00101
Sm4 0.03234 -0.01508 -0.00371

F5 moved by -0.01454 0.00368 0.00001; energy -103174.481420
F1 0.00433 -0.00085 0.00230
F2 -0.00178 -0.00053 0.00553
F3 -0.00405 0.00057 0.00035
F4 -0.00182 0.00026 -0.00233
F5 0.14636 -0.03043 -0.02800
F6 0.00280 0.00004 0.00052
F7 0.00019 -0.00030 0.00239
F8 0.00010 0.00065 -0.00041
F9 -0.00500 0.00275 -0.01169
F10 -0.00372 0.00029 -0.00067
F11 -0.00413 0.00017 0.00029
F12 -0.00538 -0.00069 -0.00319
F13 -0.02830 0.02042 0.01470
F14 0.00310 -0.00481 -0.00047
F15 0.01083 -0.00294 0.01066
F16 -0.00311 -0.00219 0.00001
F17 -0.00219 0.00053 -0.00019
F18 -0.00057 0.00007 -0.00102
F19 -0.00758 -0.01442 -0.01184
F20 -0.00245 -0.00018 -0.00023
F21 -0.00679 -0.00055 -0.00109
F22 0.00392 -0.00030 0.00058
F23 0.00043 0.00445 0.02119
F24 -0.00022 0.00194 -0.00278
F25 -0.00136 0.00004 -0.00002
F26 -0.00249 -0.00011 -0.00237
F27 0.00213 -0.00134 0.00096
F28 -0.00319 0.00150 0.00106
F29 -0.00051 -0.00094 -0.00077
F30 -0.00247 -0.00043 -0.00253
F31 -0.01587 -0.02663 0.00276
F32 -0.00458 0.00030 0.00106
F33 -0.00249 0.00172 -0.00039
F34 -0.00462 0.00058 -0.00376
F35 0.00266 0.00011 -0.00099
F36 0.00234 0.00031 -0.00117
F37 0.00690 0.00043 0.00310
F38 -0.00400 0.00006 0.00046
F39 -0.00241 -0.00038 0.00097
F40 -0.00175 0.00015 -0.00292
F41 0.00011 -0.00007 0.00384
F42 -0.00320 -0.00007 0.00166
F43 -0.00048 0.00041 -0.00070
F44 0.01095 0.03225 -0.00159
Mg1 0.00628 0.00169 -0.00188
Mg2 0.00069 -0.00060 0.00464
Mg3 0.00078 -0.00077 0.00445
Mg4 0.00529 -0.00294 -0.00281
Sc1 -0.03977 -0.00078 0.00123
Sc2 0.01035 0.00055 0.00135
Sc3 -0.00873 0.00006 -0.00387
Sc4 0.00873 -0.00011 0.00663
In1 0.00721 -0.00041 0.00345
In2 -0.00629 0.00102 -0.00250
In3 0.01093 -0.00057 0.00007
In4 -0.03665 0.00516 0.00055
Sm1 0.01044 -0.00027 0.00314
Sm2 -0.01062 -0.00122 -0.01247
Sm3 0.00890 0.00038 0.00195
Sm4 -0.03818 0.01691 0.00279

F7 moved by 0.00000 0.01500 0.00000; energy -103174.482328
F1 0.00059 -0.00076 0.00095
F2 0.00021 -0.00032 0.00008
F3 0.00695 0.00154 0.00473
F4 -0.00028 -0.00028 -0.00123
F5 0.00182 -0.00022 -0.00037
F6 0.00289 0.00711 0.00513
F7 -0.00236 -0.03029 -0.01284
F8 0.00167 0.00058 -0.00277
F9 0.00034 0.00059 0.00059
F10 -0.00100 0.00044 0.00005
F11 -0.00098 0.00060 0.00014
F12 -0.00283 -0.00071 -0.00179
F13 0.00063 -0.00026 -0.00059
F14 0.00069 0.00005 -0.00040
F15 0.00354 -0.00004 0.00274
F16 -0.00153 -0.00116 -0.00023
F17 -0.00037 0.00023 0.00058
F18 0.00015 0.00019 -0.00102
F19 -0.00004 0.00027 0.00112
F20 -0.00052 -0.00016 0.00031
F21 0.00027 -0.00034 0.00015
F22 0.00448 -0.00011 0.00045
F23 0.00186 0.00265 0.00040
F24 -0.00005 0.00033 -0.00001
F25 -0.00058 0.00278 -0.00078
F26 -0.00054 0.00044 -0.00068
F27 -0.00578 0.00424 -0.00582
F28 0.00011 0.00706 0.00430
F29 -0.00284 -0.00116 0.00274
F30 -0.00039 -0.00048 0.00074
F31 0.00207 -0.00207 -0.00141
F32 -0.00215 0.00782 -0.00873
F33 -0.00098 0.00090 0.00004
F34 -0.00321 0.00059 -0.00233
F35 0.00059 0.00029 -0.00042
F36 0.00081 0.00024 -0.00065
F37 0.00183 -0.00056 0.00225
F38 -0.00150 -0.00013 0.00030
F39 -0.00063 -0.00002 0.00042
F40 0.00015 -0.00015 -0.00101
F41 -0.00014 -0.00050 0.00106
F42 -0.00048 -0.00018 0.00064
F43 0.00011 0.00034 0.00004
F44 0.00026 0.00116 0.00020
Mg1 0.00175 0.00900 0.01005
Mg2 -0.00024 -0.00079 0.00000
Mg3 0.00176 -0.00354 -0.00075
Mg4 -0.00013 0.00072 -0.00002
Sc1 -0.00416 -0.00008 -0.00310
Sc2 0.00336 0.00017 0.00250
Sc3 -0.00389 0.00123 -0.00215
Sc4 0.00352 -0.00033 0.00294
In1 0.00256 0.00167 0.00064
In2 -0.00282 0.00747 0.00199
In3 0.00258 -0.00719 0.00042
In4 -0.00380 -0.00519 0.00153
Sm1 0.00158 0.00117 0.00078
Sm2 -0.00501 -0.00656 -0.00118
Sm3 0.00317 0.00027 0.00043
Sm4 -0.00304 0.00145 -0.00112

F7 moved by 0.00000 -0.01500 0.00000; energy -103174.482328
F1 0.00034 0.00054 0.00070
F2 -0.00028 -0.00039 -0.00015
F3 -0.00928 -0.00142 -0.00453
F4 -0.00065 0.00049 -0.00043
F5 0.00131 -0.00010 -0.00018
F6 -0.00057 -0.00698 -0.00542
F7 0.00295 0.03053 0.01206
F8 -0.00167 -0.00044 0.00285
F9 0.00048 -0.00052 -0.00031
F10 -0.00135 -0.00064 0.00010
F11 -0.00215 -0.00027 0.00041
F12 -0.00346 -0.00026 -0.00276
F13 0.00044 -0.00013 -0.00066
F14 0.00061 -0.00004 -0.00038
F15 0.00274 -0.00093 0.00180
F16 0.00023 -0.00068 0.00018
F17 -0.00069 0.00017 0.00067
F18 0.00008 0.00020 -0.00109
F19 -0.00019 0.00012 0.00100
F20 -0.00078 0.00016 0.00047
F21 -0.00021 -0.00036 -0.00009
F22 -0.00132 0.00045 -0.00101
F23 -0.00097 -0.00246 0.00126
F24 -0.00001 0.00037 -0.00005
F25 -0.00021 -0.00285 0.00050
F26 -0.00039 -0.00066 -0.00097
F27 0.00701 -0.00612 0.00576
F28 -0.00011 -0.00715 -0.00409
F29 0.00281 0.00103 -0.00284
F30 -0.00043 0.00055 -0.00102
F31 0.00034 0.00192 0.00122
F32 0.00221 -0.00771 0.00883
F33 -0.00032 0.00096 -0.00009
F34 -0.00308 0.00038 -0.00222
F35 0.00073 -0.00030 -0.00036
F36 0.00026 0.00018 -0.00057
F37 0.00449 0.00152 0.00230
F38 -0.00163 -0.00018 0.00026
F39 -0.00069 0.00003 0.00037
F40 0.00008 -0.00024 -0.00111
F41 -0.00008 0.00010 0.00106
F42 -0.00059 -0.00023 0.00059
F43 -0.00004 0.00037 0.00004
F44 0.00104 0.00069 -0.00014
Mg1 -0.00179 -0.00924 -0.01034
Mg2 0.00024 -0.00057 0.00001
Mg3 -0.00178 0.00354 0.00078
Mg4 0.00013 0.00063 0.00002
Sc1 -0.00325 0.00033 -0.00255
Sc2 0.00407 0.00009 0.00313
Sc3 -0.00355 -0.00147 -0.00349
Sc4 0.00388 0.00008 0.00272
In1 0.00313 -0.00248 0.00058
In2 -0.00262 -0.00660 -0.00189
In3 0.00302 0.00802 0.00077
In4 -0.00182 0.00433 -0.00281
Sm1 0.00461 -0.00233 0.00018
Sm2 -0.00111 0.00539 0.00025
Sm3 0.00299 0.00090 0.00052
Sm4 -0.00315 -0.00029 0.00017

F7 moved by -0.00347 0.00000 0.01459; energy -103174.480733
F1 0.00144 -0.00038 0.00670
F2 0.00120 -0.00031 0.00100
F3 0.01070 0.00612 0.00168
F4 -0.00216 -0.00004 -0.00393
F5 -0.00093 -0.00086 0.00075
F6 0.00346 0.01318 0.00282
F7 -0.03833 -0.01193 -0.25816
F8 -0.00869 -0.00820 0.00702
F9 -0.00004 -0.00042 0.00632
F10 -0.00354 -0.00074 0.00108
F11 0.00047 0.00068 -0.00044
F12 -0.00182 -0.00054 -0.00072
F13 0.00040 -0.00034 0.00015
F14 0.00037 0.00042 0.00049
F15 0.00443 -0.00062 0.00529
F16 0.00111 -0.00063 -0.00093
F17 0.00004 0.00019 0.00021
F18 0.00034 0.00015 -0.00078
F19 -0.00029 0.00025 0.00115
F20 -0.00001 -0.00022 -0.00008
F21 0.00085 -0.00032 0.00059
F22 0.01169 0.00233 -0.00121
F23 -0.00198 -0.00138 -0.00491
F24 -0.00023 0.00030 -0.00059
F25 -0.00133 0.00055 -0.00608
F26 0.00123 0.00005 0.00237
F27 0.01295 -0.01529 0.00081
F28 -0.00013 0.00673 0.00300
F29 -0.01277 0.00455 0.00842
F30 0.00011 0.00089 0.00848
F31 -0.01000 -0.00426 0.01170
F32 0.00386 -0.01333 0.00852
F33 -0.00216 0.00139 0.00103
F34 -0.00341 0.00054 -0.00289
F35 0.00187 0.00053 -0.00148
F36 0.00204 0.00014 -0.00177
F37 -0.00182 0.00066 -0.00105
F38 -0.00190 -0.00019 0.00081
F39 -0.00029 -0.00008 0.00077
F40 0.00057 -0.00019 -0.00080
F41 0.00117 -0.00020 0.00137
F42 -0.00010 -0.00015 0.00097
F43 0.00072 0.00035 -0.00012
F44 -0.00118 0.00072 0.00118
Mg1 0.00657 0.00977 0.06116
Mg2 -0.00102 -0.00076 0.00072
Mg3 0.00418 -0.00143 -0.00136
Mg4 -0.00099 0.00068 -0.00123
Sc1 -0.00405 0.00039 -0.00626
Sc2 0.00195 0.00017 0.00070
Sc3 -0.00676 0.00107 0.00311
Sc4 0.00236 -0.00027 0.00408
In1 0.01239 0.00189 -0.00599
In2 0.02047 0.00358 0.14853
In3 -0.00442 -0.00036 0.00524
In4 0.00607 0.00494 -0.00585
Sm1 -0.00213 0.00002 0.00317
Sm2 -0.01015 0.00051 0.00393
Sm3 0.00357 0.00016 -0.00209
Sm4 0.00405 -0.00045 -0.00666

F7 moved by 0.00347 0.00000 -0.01459; energy -103174.480704
F1 -0.00049 0.00016 -0.00491
F2 -0.00127 -0.00040 -0.00107
F3 -0.01310 -0.00597 -0.00164
F4 0.00123 0.00026 0.00231
F5 0.00404 0.00052 -0.00130
F6 -0.00113 -0.01319 -0.00294
F7 0.04108 0.01111 0.26467
F8 0.00884 0.00855 -0.00701
F9 0.00085 0.00048 -0.00604
F10 0.00120 0.00056 -0.00093
F11 -0.00361 -0.00035 0.00098
F12 -0.00447 -0.00043 -0.00385
F13 0.00067 -0.00006 -0.00140
F14 0.00092 -0.00040 -0.00127
F15 0.00185 -0.00035 -0.00073
F16 -0.00243 -0.00122 0.00086
F17 -0.00111 0.00020 0.00104
F18 -0.00011 0.00025 -0.00133
F19 0.00005 0.00015 0.00096
F20 -0.00130 0.00021 0.00086
F21 -0.00079 -0.00039 -0.00053
F22 -0.00864 -0.00203 0.00070
F23 0.00292 0.00161 0.00654
F24 0.00017 0.00041 0.00052
F25 0.00051 -0.00062 0.00582
F26 -0.00214 -0.00027 -0.00404
F27 -0.01176 0.01356 -0.00065
F28 0.00014 -0.00684 -0.00291
F29 0.01302 -0.00485 -0.00865
F30 -0.00091 -0.00081 -0.00871
F31 0.01215 0.00398 -0.01157
F32 -0.00374 0.01327 -0.00853
F33 0.00088 0.00047 -0.00108
F34 -0.00288 0.00043 -0.00165
F35 -0.00054 -0.00054 0.00070
F36 -0.00097 0.00026 0.00054
F37 0.00814 0.00031 0.00555
F38 -0.00122 -0.00012 -0.00025
F39 -0.00102 0.00009 0.00000
F40 -0.00034 -0.00020 -0.00132
F41 -0.00140 -0.00020 0.00075
F42 -0.00096 -0.00026 0.00025
F43 -0.00064 0.00035 0.00020
F44 0.00248 0.00114 -0.00114
Mg1 -0.00521 -0.00846 -0.05428
Mg2 0.00102 -0.00059 -0.00072
Mg3 -0.00417 0.00143 0.00130
Mg4 0.00099 0.00067 0.00123
Sc1 -0.00335 -0.00014 0.00060
Sc2 0.00547 0.00009 0.00493
Sc3 -0.00070 -0.00132 -0.00876
Sc4 0.00506 0.00001 0.00157
In1 -0.00679 -0.00274 0.00716
In2 -0.02955 -0.00306 -0.16323
In3 0.01006 0.00120 -0.00392
In4 -0.01171 -0.00570 0.00469
Sm1 0.00835 -0.00117 -0.00220
Sm2 0.00397 -0.00167 -0.00494
Sm3 0.00257 0.00101 0.00304
Sm4 -0.01015 0.00159 0.00574

F7 moved by 0.01454 -0.00368 -0.00001; energy -103174.482279
F1 -0.00050 0.00010 0.00063
F2 0.00150 -0.00033 0.00078
F3 0.00794 0.00861 0.00773
F4 0.00099 0.00047 -0.00157
F5 0.00183 0.00027 -0.00056
F6 -0.00245 0.00062 -0.00024
F7 -0.03732 0.00482 -0.04540
F8 -0.00263 0.00073 -0.00105
F9 -0.00069 -0.00003 -0.00068
F10 -0.00114 -0.00003 -0.00017
F11 0.00054 0.00079 0.00003
F12 -0.00195 -0.00050 -0.00060
F13 0.00127 -0.00006 -0.00050
F14 0.00135 -0.00021 -0.00026
F15 0.00326 -0.00073 0.00334
F16 0.00089 -0.00140 0.00066
F17 0.00089 0.00037 0.00043
F18 0.00097 0.00015 -0.00049
F19 0.00056 0.00012 0.00111
F20 0.00080 -0.00038 0.00014
F21 0.00172 -0.00030 0.00077
F22 0.00577 0.00233 0.00196
F23 -0.00019 0.00074 -0.00065
F24 0.00246 0.00046 -0.00014
F25 -0.00102 -0.00055 -0.00105
F26 -0.00002 0.00007 0.00053
F27 0.00595 -0.00966 0.00634
F28 -0.00351 -0.00183 -0.00090
F29 0.00031 -0.00102 -0.00496
F30 -0.00120 0.00018 -0.00005
F31 0.00128 0.00205 -0.00453
F32 -0.00297 -0.00553 0.00568
F33 0.00012 0.00047 -0.00017
F34 -0.00213 0.00035 -0.00209
F35 0.00202 -0.00057 -0.00038
F36 0.00206 0.00076 -0.00088
F37 0.01027 0.00014 0.00102
F38 -0.00064 -0.00012 0.00019
F39 0.00031 -0.00006 0.00057
F40 0.00104 -0.00022 -0.00051
F41 0.00094 -0.00047 0.00244
F42 0.00045 -0.00008 0.00079
F43 0.00224 0.00031 0.00037
F44 0.00004 0.00018 -0.00046
Mg1 0.01040 -0.00049 0.00588
Mg2 -0.00271 -0.00069 0.00006
Mg3 0.00263 0.00120 0.00196
Mg4 -0.00202 0.00067 -0.00108
Sc1 -0.00593 0.00009 -0.00372
Sc2 0.00034 0.00018 0.00115
Sc3 -0.01094 0.00022 -0.00500
Sc4 -0.00071 -0.00028 0.00261
In1 0.00194 -0.00196 0.00349
In2 0.01241 -0.00108 0.02859
In3 0.00376 0.00027 -0.00136
In4 0.00275 -0.00105 0.00169
Sm1 -0.00427 -0.00062 -0.00142
Sm2 -0.00431 0.00102 -0.00215
Sm3 0.00054 0.00077 -0.00048
Sm4 -0.00529 0.00077 0.00254

F7 moved by -0.01454 0.00368 0.00001; energy -103174.482268
F1 0.00144 -0.00032 0.00104
F2 -0.00156 -0.00038 -0.00085
F3 -0.01020 -0.00824 -0.00740
F4 -0.00191 -0.00025 -0.00010
F5 0.00131 -0.00059 0.00001
F6 0.00481 -0.00038 0.00011
F7 0.03789 -0.00495 0.04533
F8 0.00260 -0.00059 0.00117
F9 0.00150 0.00010 0.00096
F10 -0.00123 -0.00016 0.00032
F11 -0.00367 -0.00046 0.00052
F12 -0.00435 -0.00047 -0.00395
F13 -0.00019 -0.00033 -0.00075
F14 -0.00005 0.00022 -0.00052
F15 0.00303 -0.00024 0.00121
F16 -0.00219 -0.00047 -0.00070
F17 -0.00195 0.00002 0.00082
F18 -0.00074 0.00025 -0.00162
F19 -0.00079 0.00027 0.00101
F20 -0.00210 0.00037 0.00065
F21 -0.00166 -0.00041 -0.00070
F22 -0.00267 -0.00204 -0.00257
F23 0.00113 -0.00052 0.00231
F24 -0.00254 0.00025 0.00008
F25 0.00020 0.00047 0.00077
F26 -0.00092 -0.00028 -0.00219
F27 -0.00469 0.00791 -0.00644
F28 0.00351 0.00162 0.00099
F29 -0.00034 0.00084 0.00478
F30 0.00037 -0.00011 -0.00025
F31 0.00113 -0.00224 0.00439
F32 0.00292 0.00570 -0.00575
F33 -0.00142 0.00140 0.00012
F34 -0.00416 0.00061 -0.00247
F35 -0.00070 0.00057 -0.00041
F36 -0.00099 -0.00036 -0.00034
F37 -0.00419 0.00085 0.00358
F38 -0.00249 -0.00020 0.00037
F39 -0.00163 0.00007 0.00021
F40 -0.00080 -0.00018 -0.00160
F41 -0.00116 0.00008 -0.00033
F42 -0.00152 -0.00033 0.00044
F43 -0.00218 0.00040 -0.00030
F44 0.00128 0.00168 0.00052
Mg1 -0.01056 0.00043 -0.00634
Mg2 0.00270 -0.00067 -0.00006
Mg3 -0.00261 -0.00118 -0.00195
Mg4 0.00202 0.00068 0.00108
Sc1 -0.00149 0.00016 -0.00195
Sc2 0.00709 0.00007 0.00448
Sc3 0.00353 -0.00047 -0.00060
Sc4 0.00812 0.00003 0.00305
In1 0.00375 0.00112 -0.00224
In2 -0.01748 0.00179 -0.02903
In3 0.00195 0.00057 0.00258
In4 -0.00843 0.00022 -0.00291
Sm1 0.01041 -0.00055 0.00235
Sm2 -0.00189 -0.00220 0.00119
Sm3 0.00563 0.00040 0.00145
Sm4 -0.00090 0.00039 -0.00353

F8 moved by 0.00000 0.01500 0.00000; energy -103174.481568
F1 0.00814 0.00164 0.01129
F2 -0.00003 -0.00029 0.00007
F3 -0.00153 -0.00145 0.00017
F4 -0.00319 -0.00088 -0.00437
F5 0.00117 0.00063 -0.00021
F6 -0.00044 0.00892 0.00078
F7 0.00122 0.00049 -0.00825
F8 -0.02511 -0.13178 0.00559
F9 0.00039 0.00719 -0.00694
F10 0.02599 0.00818 -0.00573
F11 -0.00080 -0.00036 0.00034
F12 -0.00321 -0.00055 -0.00235
F13 0.00095 0.00017 -0.00042
F14 0.00089 -0.00046 -0.00037
F15 0.00200 0.00007 0.00198
F16 0.00028 0.00065 0.00008
F17 -0.00043 -0.00003 0.00053
F18 0.00013 0.00016 -0.00091
F19 -0.00008 0.00016 0.00096
F20 -0.00057 0.00025 0.00038
F21 0.00006 -0.00036 -0.00001
F22 0.00301 0.00095 -0.00062
F23 0.00016 0.00039 0.00055
F24 0.00060 0.00040 0.00019
F25 0.00348 0.00776 0.01460
F26 -0.00008 -0.00006 -0.00135
F27 0.00122 -0.00803 0.00011
F28 -0.00039 -0.00118 0.00014
F29 -0.01159 0.04164 -0.00172
F30 -0.00165 -0.00103 0.00446
F31 0.00108 0.00114 -0.00019
F32 -0.00039 0.00170 -0.00020
F33 -0.00293 0.00304 0.00055
F34 -0.00225 0.00088 -0.00138
F35 0.00076 -0.00018 -0.00039
F36 0.00081 0.00041 -0.00070
F37 0.00334 0.00040 0.00260
F38 -0.00101 -0.00154 0.00022
F39 -0.00023 0.00052 0.00018
F40 0.00033 -0.00015 -0.00090
F41 0.00021 -0.00033 0.00116
F42 -0.00019 -0.00041 0.00057
F43 0.00072 0.00030 0.00034
F44 -0.00038 -0.00036 -0.00048
Mg1 0.00059 0.00071 0.00126
Mg2 -0.00023 -0.00071 0.00006
Mg3 -0.00068 -0.00311 -0.00100
Mg4 -0.00074 0.00076 -0.00018
Sc1 -0.00325 -0.00029 -0.00235
Sc2 0.00362 0.00036 0.00273
Sc3 -0.00522 0.00024 -0.00282
Sc4 0.00238 -0.00017 0.00223
In1 -0.01158 0.02700 0.00253
In2 0.01630 0.04046 -0.01001
In3 0.00185 0.00079 -0.00383
In4 -0.00123 -0.00220 0.00344
Sm1 0.00322 -0.00066 0.00204
Sm2 -0.00069 -0.00146 -0.00124
Sm3 -0.00111 -0.00235 0.00067
Sm4 -0.00366 0.00202 -0.00391

F8 moved by 0.00000 -0.01500 0.00000; energy -103174.481561
F1 -0.00728 -0.00183 -0.00973
F2 -0.00005 -0.00041 -0.00015
F3 -0.00086 0.00161 -0.00001
F4 0.00220 0.00114 0.00262
F5 0.00195 -0.00095 -0.00034
F6 0.00269 -0.00862 -0.00089
F7 -0.00039 -0.00053 0.00859
F8 0.02550 0.13276 -0.00663
F9 0.00043 -0.00702 0.00702
F10 -0.02791 -0.00849 0.00579
F11 -0.00232 0.00068 0.00021
F12 -0.00309 -0.00042 -0.00221
F13 0.00011 -0.00056 -0.00083
F14 0.00041 0.00046 -0.00041
F15 0.00427 -0.00104 0.00255
F16 -0.00157 -0.00248 -0.00013
F17 -0.00064 0.00041 0.00071
F18 0.00009 0.00024 -0.00120
F19 -0.00016 0.00023 0.00115
F20 -0.00074 -0.00025 0.00040
F21 -0.00001 -0.00035 0.00008
F22 0.00011 -0.00062 0.00006
F23 0.00076 -0.00017 0.00112
F24 -0.00067 0.00031 -0.00026
F25 -0.00420 -0.00776 -0.01457
F26 -0.00085 -0.00016 -0.00030
F27 0.00020 0.00613 -0.00009
F28 0.00039 0.00098 -0.00003
F29 0.01213 -0.04313 0.00169
F30 0.00082 0.00115 -0.00462
F31 0.00132 -0.00130 0.00003
F32 0.00040 -0.00151 0.00010
F33 0.00163 -0.00114 -0.00061
F34 -0.00404 0.00009 -0.00317
F35 0.00056 0.00017 -0.00039
F36 0.00026 -0.00001 -0.00053
F37 0.00295 0.00058 0.00195
F38 -0.00214 0.00121 0.00034
F39 -0.00109 -0.00050 0.00060
F40 -0.00010 -0.00025 -0.00122
F41 -0.00044 -0.00007 0.00095
F42 -0.00088 0.00000 0.00066
F43 -0.00066 0.00040 -0.00027
F44 0.00168 0.00220 0.00053
Mg1 -0.00061 -0.00072 -0.00130
Mg2 0.00024 -0.00064 -0.00005
Mg3 0.00113 0.00622 0.00111
Mg4 0.00075 0.00059 0.00018
Sc1 -0.00414 0.00054 -0.00329
Sc2 0.00384 -0.00011 0.00290
Sc3 -0.00220 -0.00050 -0.00281
Sc4 0.00504 -0.00008 0.00342
In1 0.01829 -0.02803 -0.00151
In2 -0.02479 -0.04239 0.00993
In3 0.00378 0.00006 0.00501
In4 -0.00441 0.00139 -0.00461
Sm1 0.00297 -0.00051 -0.00104
Sm2 -0.00540 0.00034 0.00026
Sm3 0.00727 0.00353 0.00029
Sm4 -0.00252 -0.00087 0.00295

F8 moved by -0.00347 0.00000 0.01459; energy -103174.482111
F1 0.00326 0.00215 -0.00264
F2 -0.00100 -0.00033 -0.00070
F3 -0.00065 -0.00013 0.00178
F4 0.00061 -0.00002 -0.00413
F5 0.00203 -0.00022 -0.00011
F6 0.00157 0.00058 -0.00124
F7 -0.00089 -0.00320 0.00899
F8 0.05309 0.01215 -0.04844
F9 0.00132 -0.00399 0.00335
F10 -0.01650 -0.01291 -0.00185
F11 -0.00098 0.00008 0.00040
F12 -0.00373 -0.00047 -0.00157
F13 0.00049 -0.00017 -0.00074
F14 0.00066 -0.00002 -0.00058
F15 0.00325 -0.00040 0.00077
F16 0.00019 -0.00027 0.00052
F17 -0.00069 0.00023 0.00052
F18 -0.00051 0.00029 -0.00166
F19 -0.00020 0.00022 0.00126
F20 -0.00079 -0.00007 0.00027
F21 -0.00048 -0.00038 0.00014
F22 -0.00013 -0.00014 -0.00033
F23 0.00039 0.00027 0.00255
F24 -0.00062 0.00032 0.00019
F25 0.00405 0.00809 0.00858
F26 -0.00068 -0.00023 0.00088
F27 -0.01272 0.00340 0.00115
F28 -0.00045 -0.00026 0.00216
F29 0.00662 0.00111 -0.00762
F30 -0.00444 0.00336 0.01040
F31 0.00171 0.00013 0.00148
F32 -0.00032 0.00014 0.00177
F33 -0.00157 0.00180 -0.00045
F34 -0.00357 0.00039 -0.00396
F35 -0.00050 0.00001 -0.00008
F36 -0.00039 0.00022 -0.00036
F37 0.00246 0.00033 0.00343
F38 -0.00385 0.00007 0.00036
F39 -0.00156 -0.00026 0.00065
F40 0.00002 -0.00018 -0.00098
F41 -0.00094 -0.00030 0.00031
F42 -0.00140 -0.00019 0.00080
F43 -0.00107 0.00036 -0.00054
F44 0.00150 0.00109 0.00104
Mg1 -0.00078 -0.00098 -0.00903
Mg2 0.00108 -0.00071 0.00009
Mg3 -0.00595 0.00150 0.01181
Mg4 0.00094 0.00072 0.00035
Sc1 -0.00348 0.00008 -0.00214
Sc2 0.00640 -0.00025 0.00274
Sc3 -0.00034 0.00020 -0.00324
Sc4 0.00432 -0.00022 0.00367
In1 -0.01062 0.00140 0.01617
In2 -0.01871 -0.01201 0.01682
In3 0.00156 0.00025 -0.00591
In4 -0.00355 0.00034 -0.00631
Sm1 0.00221 -0.00057 -0.00010
Sm2 0.00082 -0.00400 0.00067
Sm3 0.00813 0.00171 0.00076
Sm4 -0.00463 -0.00010 -0.00213

F8 moved by 0.00347 0.00000 -0.01459; energy -103174.482110
F1 -0.00234 -0.00237 0.00434
F2 0.00093 -0.00037 0.00063
F3 -0.00172 0.00032 -0.00162
F4 -0.00155 0.00024 0.00243
F5 0.00109 -0.00010 -0.00043
F6 0.00082 -0.00040 0.00108
F7 0.00166 0.00304 -0.00860
F8 -0.05320 -0.01143 0.04846
F9 -0.00051 0.00412 -0.00306
F10 0.01419 0.01281 0.00216
F11 -0.00215 0.00025 0.00014
F12 -0.00255 -0.00050 -0.00297
F13 0.00058 -0.00022 -0.00050
F14 0.00064 0.00003 -0.00020
F15 0.00305 -0.00057 0.00379
F16 -0.00149 -0.00159 -0.00058
F17 -0.00038 0.00016 0.00073
F18 0.00074 0.00010 -0.00045
F19 -0.00004 0.00018 0.00086
F20 -0.00052 0.00006 0.00052
F21 0.00054 -0.00033 -0.00007
F22 0.00327 0.00045 -0.00023
F23 0.00054 -0.00006 -0.00090
F24 0.00055 0.00038 -0.00026
F25 -0.00477 -0.00797 -0.00877
F26 -0.00024 0.00002 -0.00253
F27 0.01384 -0.00523 -0.00113
F28 0.00044 0.00009 -0.00206
F29 -0.00667 -0.00107 0.00751
F30 0.00377 -0.00338 -0.01085
F31 0.00066 -0.00033 -0.00164
F32 0.00032 0.00002 -0.00187
F33 0.00026 0.00007 0.00041
F34 -0.00273 0.00058 -0.00060
F35 0.00182 -0.00002 -0.00070
F36 0.00145 0.00019 -0.00086
F37 0.00382 0.00064 0.00112
F38 0.00071 -0.00038 0.00020
F39 0.00024 0.00027 0.00013
F40 0.00022 -0.00021 -0.00114
F41 0.00072 -0.00009 0.00180
F42 0.00033 -0.00022 0.00042
F43 0.00114 0.00035 0.00061
F44 -0.00020 0.00077 -0.00098
Mg1 0.00078 0.00098 0.00904
Mg2 -0.00107 -0.00064 -0.00009
Mg3 0.00593 -0.00158 -0.01185
Mg4 -0.00094 0.00063 -0.00035
Sc1 -0.00393 0.00017 -0.00353
Sc2 0.00102 0.00051 0.00289
Sc3 -0.00708 -0.00045 -0.00239
Sc4 0.00310 -0.00003 0.00199
In1 0.01686 -0.00250 -0.01489
In2 0.01258 0.01226 -0.01814
In3 0.00407 0.00055 0.00714
In4 -0.00208 -0.00117 0.00506
Sm1 0.00395 -0.00058 0.00108
Sm2 -0.00700 0.00282 -0.00161
Sm3 -0.00194 -0.00054 0.00018
Sm4 -0.00152 0.00126 0.00116

F8 moved by 0.01454 -0.00368 -0.00001; energy -103174.481652
F1 0.00563 0.00502 0.01098
F2 0.00331 -0.00042 0.00103
F3 -0.00262 0.00046 -0.00037
F4 0.00671 -0.00271 0.01141
F5 0.00170 0.00019 0.00020
F6 -0.00088 -0.00348 -0.00046
F7 -0.00198 0.00147 -0.00709
F8 -0.12287 0.00960 0.02187
F9 -0.00307 -0.00183 0.00092
F10 0.02056 0.02461 -0.00587
F11 -0.00115 0.00074 0.00062
F12 -0.00204 -0.00045 -0.00188
F13 0.00215 -0.00010 -0.00023
F14 0.00217 -0.00014 0.00007
F15 0.00531 -0.00145 0.00477
F16 -0.00135 -0.00174 0.00019
F17 0.00121 0.00038 0.00100
F18 0.00192 0.00005 -0.00012
F19 0.00092 0.00020 0.00191
F20 0.00095 -0.00030 0.00070
F21 0.00292 -0.00025 0.00075
F22 0.00426 0.00058 -0.00098
F23 -0.00007 -0.00032 -0.00136
F24 0.00270 0.00048 0.00055
F25 -0.00485 0.00012 -0.00085
F26 -0.00044 0.00005 -0.00303
F27 0.02202 -0.00635 -0.00711
F28 -0.00225 0.00056 -0.00097
F29 -0.01162 -0.02207 0.00360
F30 -0.00050 -0.00245 -0.01434
F31 -0.00106 -0.00025 -0.00046
F32 -0.00206 0.00007 -0.00085
F33 0.00151 -0.00115 -0.00046
F34 -0.00128 0.00062 0.00032
F35 0.00326 -0.00001 -0.00087
F36 0.00276 0.00018 -0.00101
F37 0.00414 0.00094 0.00196
F38 0.00302 -0.00028 -0.00065
F39 0.00159 0.00038 -0.00005
F40 0.00118 -0.00015 -0.00021
F41 0.00197 0.00007 0.00204
F42 0.00178 -0.00013 0.00024
F43 0.00330 0.00034 0.00111
F44 -0.00013 0.00028 0.00070
Mg1 0.00433 0.00115 0.00716
Mg2 -0.00406 -0.00052 -0.00072
Mg3 0.01970 0.00473 -0.00076
Mg4 -0.00402 0.00062 -0.00091
Sc1 -0.00891 0.00023 -0.00603
Sc2 -0.00362 0.00082 0.00266
Sc3 -0.01132 -0.00085 -0.00245
Sc4 -0.00130 -0.00042 0.00015
In1 0.05061 -0.01646 -0.00634
In2 0.02413 0.00396 -0.00434
In3 0.00664 -0.00019 0.00286
In4 0.00186 -0.00010 0.00050
Sm1 0.00039 0.00017 -0.00525
Sm2 -0.01139 0.00611 0.00054
Sm3 -0.00673 -0.00094 0.00098
Sm4 -0.00503 0.00035 -0.00578

F8 moved by -0.01454 0.00368 0.00001; energy -103174.481678
F1 -0.00468 -0.00530 -0.00935
F2 -0.00337 -0.00028 -0.00110
F3 0.00021 -0.00026 0.00052
F4 -0.00749 0.00287 -0.01278
F5 0.00144 -0.00051 -0.00075
F6 0.00326 0.00372 0.00031
F7 0.00283 -0.00152 0.00731
F8 0.11827 -0.00625 -0.02085
F9 0.00389 0.00185 -0.00058
F10 -0.02253 -0.02410 0.00587
F11 -0.00200 -0.00040 -0.00007
F12 -0.00425 -0.00052 -0.00267
F13 -0.00107 -0.00029 -0.00102
F14 -0.00086 0.00015 -0.00086
F15 0.00099 0.00048 -0.00022
F16 0.00001 -0.00015 -0.00025
F17 -0.00227 0.00002 0.00025
F18 -0.00169 0.00035 -0.00199
F19 -0.00115 0.00020 0.00021
F20 -0.00224 0.00029 0.00008
F21 -0.00284 -0.00046 -0.00068
F22 -0.00110 -0.00026 0.00042
F23 0.00101 0.00055 0.00303
F24 -0.00276 0.00023 -0.00061
F25 0.00399 -0.00028 0.00040
F26 -0.00049 -0.00026 0.00134
F27 -0.02130 0.00450 0.00741
F28 0.00224 -0.00073 0.00107
F29 0.01133 0.02168 -0.00365
F30 -0.00035 0.00249 0.01378
F31 0.00345 0.00006 0.00030
F32 0.00206 0.00010 0.00074
F33 -0.00282 0.00302 0.00041
F34 -0.00501 0.00035 -0.00486
F35 -0.00194 0.00000 0.00010
F36 -0.00168 0.00022 -0.00021
F37 0.00216 0.00003 0.00261
F38 -0.00613 -0.00004 0.00119
F39 -0.00290 -0.00037 0.00082
F40 -0.00094 -0.00024 -0.00190
F41 -0.00219 -0.00047 0.00007
F42 -0.00284 -0.00027 0.00098
F43 -0.00322 0.00037 -0.00103
F44 0.00145 0.00158 -0.00064
Mg1 -0.00431 -0.00114 -0.00709
Mg2 0.00405 -0.00084 0.00071
Mg3 -0.01964 -0.00464 0.00074
Mg4 0.00400 0.00074 0.00091
Sc1 0.00147 0.00002 0.00038
Sc2 0.01101 -0.00056 0.00298
Sc3 0.00388 0.00061 -0.00319
Sc4 0.00871 0.00017 0.00549
In1 -0.03949 0.01318 0.00634
In2 -0.03037 -0.00418 0.00345
In3 -0.00093 0.00100 -0.00155
In4 -0.00753 -0.00071 -0.00177
Sm1 0.00580 -0.00131 0.00615
Sm2 0.00521 -0.00735 -0.00151
Sm3 0.01287 0.00210 -0.00001
Sm4 -0.00119 0.00080 0.00480

F12 moved by 0.00000 0.01500 0.00000; energy -103174.482316
F1 0.00054 -0.00011 0.00088
F2 0.00159 -0.00039 0.00000
F3 -0.00605 -0.00054 -0.00638
F4 -0.00019 0.00001 0.00048
F5 0.00179 -0.00009 -0.00033
F6 0.00136 0.00016 -0.00007
F7 0.00033 -0.00026 0.00006
F8 0.00003 0.00002 0.00007
F9 0.00051 0.00014 0.00011
F10 -0.00146 0.00057 0.00020
F11 -0.00103 0.00210 -0.00241
F12 -0.00954 -0.03144 -0.01136
F13 0.00073 0.00004 -0.00078
F14 0.00040 -0.00025 -0.00032
F15 0.00338 -0.00056 0.00239
F16 0.00012 0.00266 0.00571
F17 -0.00119 -0.00022 0.00070
F18 -0.00090 -0.00113 0.00213
F19 0.00001 0.00011 0.00091
F20 -0.00044 -0.00071 0.00076
F21 0.00412 -0.00664 -0.00080
F22 0.00164 0.00024 -0.00028
F23 0.00059 0.00016 0.00099
F24 -0.00011 0.00037 0.00004
F25 -0.00027 0.00041 0.00003
F26 -0.00123 0.00457 -0.00074
F27 0.00072 -0.00102 0.00002
F28 -0.00025 0.00030 0.00009
F29 0.00044 -0.00017 -0.00010
F30 -0.00103 -0.00101 -0.00011
F31 0.00138 -0.00024 -0.00010
F32 0.00085 0.00064 0.00006
F33 0.00232 0.00214 -0.00485
F34 -0.00336 0.00101 -0.00240
F35 0.00077 -0.00015 -0.00038
F36 0.00066 0.00033 -0.00050
F37 0.00317 0.00048 0.00231
F38 -0.00512 0.00366 0.01201
F39 -0.01061 0.00935 -0.00997
F40 -0.00056 0.00125 -0.00023
F41 -0.00049 0.00033 0.00064
F42 0.00201 0.00367 0.00346
F43 -0.00002 0.00068 0.00006
F44 0.00071 0.00095 0.00004
Mg1 -0.00028 0.00148 -0.00054
Mg2 -0.00015 -0.00060 -0.00058
Mg3 -0.00012 -0.00028 -0.00009
Mg4 0.00133 -0.00260 -0.00004
Sc1 -0.00466 0.00043 -0.00265
Sc2 0.01642 0.01638 0.01412
Sc3 -0.00383 -0.00039 -0.00272
Sc4 0.00356 -0.00157 0.00227
In1 0.00419 0.00264 0.00029
In2 -0.00319 0.00055 -0.00059
In3 0.00316 -0.00568 0.00194
In4 -0.00350 -0.00080 -0.00066
Sm1 0.00480 0.00854 -0.00332
Sm2 -0.00359 -0.00049 -0.00085
Sm3 0.00281 -0.00951 0.00189
Sm4 -0.00326 0.00048 -0.00049

F12 moved by 0.00000 -0.01500 0.00000; energy -103174.482326
F1 0.00039 -0.00011 0.00077
F2 -0.00174 -0.00030 -0.00008
F3 0.00364 0.00064 0.00649
F4 -0.00069 0.00019 -0.00206
F5 0.00134 -0.00024 -0.00021
F6 0.00099 0.00004 -0.00008
F7 0.00048 0.00019 0.00021
F8 -0.00002 0.00014 0.00003
F9 0.00030 -0.00007 0.00017
F10 -0.00090 -0.00078 -0.00004
F11 -0.00207 -0.00176 0.00289
F12 0.00422 0.03125 0.00647
F13 0.00034 -0.00045 -0.00046
F14 0.00090 0.00027 -0.00047
F15 0.00289 -0.00041 0.00216
F16 -0.00143 -0.00454 -0.00591
F17 0.00012 0.00058 0.00055
F18 0.00114 0.00158 -0.00431
F19 -0.00025 0.00029 0.00122
F20 -0.00086 0.00073 0.00001
F21 -0.00432 0.00587 0.00090
F22 0.00149 0.00007 -0.00028
F23 0.00033 0.00005 0.00066
F24 0.00005 0.00034 -0.00011
F25 -0.00055 -0.00048 -0.00032
F26 0.00027 -0.00474 -0.00091
F27 0.00057 -0.00084 0.00003
F28 0.00024 -0.00048 0.00001
F29 -0.00045 0.00001 0.00000
F30 0.00023 0.00107 -0.00017
F31 0.00100 0.00005 -0.00006
F32 -0.00086 -0.00046 -0.00017
F33 -0.00366 -0.00024 0.00487
F34 -0.00293 -0.00004 -0.00215
F35 0.00054 0.00014 -0.00041
F36 0.00040 0.00006 -0.00073
F37 0.00312 0.00049 0.00224
F38 0.00199 -0.00404 -0.01129
F39 0.00960 -0.00951 0.01103
F40 0.00081 -0.00165 -0.00190
F41 0.00028 -0.00072 0.00148
F42 -0.00300 -0.00408 -0.00216
F43 0.00010 0.00002 0.00003
F44 0.00059 0.00090 0.00001
Mg1 0.00029 -0.00149 0.00055
Mg2 0.00016 -0.00075 0.00059
Mg3 0.00013 0.00028 0.00010
Mg4 -0.00137 0.00396 0.00004
Sc1 -0.00269 -0.00018 -0.00300
Sc2 -0.00963 -0.01658 -0.00915
Sc3 -0.00360 0.00013 -0.00292
Sc4 0.00381 0.00132 0.00342
In1 0.00147 -0.00347 0.00091
In2 -0.00247 0.00027 -0.00063
In3 0.00255 0.00653 -0.00065
In4 -0.00213 -0.00002 -0.00057
Sm1 0.00100 -0.00975 0.00494
Sm2 -0.00254 -0.00068 -0.00008
Sm3 0.00335 0.01070 -0.00105
Sm4 -0.00291 0.00068 -0.00046

F12 moved by -0.00347 0.00000 0.01459; energy -103174.481215
F1 0.00079 -0.00010 0.00086
F2 0.01386 -0.00103 -0.00086
F3 0.01337 -0.00891 0.00883
F4 0.00594 -0.00308 0.01834
F5 0.00194 -0.00020 -0.00047
F6 0.00221 0.00019 0.00025
F7 0.00190 0.00037 0.00175
F8 0.00012 0.00003 0.00091
F9 0.00035 0.00007 -0.00044
F10 -0.00411 -0.00003 0.00119
F11 -0.00328 -0.00692 0.00200
F12 -0.01045 -0.00812 -0.18391
F13 0.00105 -0.00031 -0.00194
F14 0.00117 -0.00006 -0.00150
F15 0.00442 -0.00054 0.00144
F16 0.00442 0.01027 0.00352
F17 -0.00694 -0.00336 0.00336
F18 -0.00071 -0.00318 0.01331
F19 -0.00111 0.00013 0.00032
F20 -0.00819 0.00520 0.00376
F21 -0.01871 -0.00203 -0.01224
F22 0.00267 0.00033 0.00001
F23 0.00129 0.00022 0.00209
F24 -0.00172 0.00033 0.00042
F25 0.00072 -0.00040 0.00284
F26 -0.00190 -0.00028 -0.00750
F27 0.00167 -0.00161 0.00030
F28 0.00231 -0.00075 -0.00097
F29 -0.00051 0.00018 0.00114
F30 -0.00332 0.00032 -0.00298
F31 0.00190 -0.00035 -0.00044
F32 0.00199 0.00011 -0.00110
F33 -0.00900 -0.00332 0.00799
F34 -0.00379 0.00056 0.00305
F35 0.00120 -0.00044 0.00070
F36 0.00084 0.00074 0.00074
F37 0.00360 0.00052 0.00310
F38 -0.01219 0.01554 0.02279
F39 0.00574 -0.01263 0.00079
F40 -0.00131 0.00021 -0.00462
F41 0.00123 -0.00058 0.00267
F42 0.00174 0.00794 -0.00124
F43 -0.00058 0.00043 0.00331
F44 0.00118 0.00118 -0.00016
Mg1 -0.00508 -0.00084 0.00314
Mg2 0.00293 -0.00094 -0.00711
Mg3 0.00051 0.00016 -0.00231
Mg4 -0.00407 0.00078 0.00518
Sc1 -0.00322 0.00026 0.00406
Sc2 0.03684 0.01093 0.06160
Sc3 -0.00473 0.00009 -0.00673
Sc4 0.00993 0.00063 -0.00170
In1 0.01368 -0.00128 -0.00952
In2 -0.00490 0.00029 -0.00262
In3 -0.00357 0.00230 0.00483
In4 -0.00533 -0.00011 0.00025
Sm1 -0.02246 0.00099 0.06633
Sm2 -0.00765 -0.00047 -0.00388
Sm3 0.00908 0.00006 -0.00310
Sm4 -0.00380 0.00053 0.00017

F12 moved by 0.00347 0.00000 -0.01459; energy -103174.481233
F1 0.00014 -0.00012 0.00079
F2 -0.01379 0.00031 0.00079
F3 -0.01611 0.00927 -0.00873
F4 -0.00706 0.00337 -0.02037
F5 0.00119 -0.00013 -0.00007
F6 0.00014 0.00001 -0.00040
F7 -0.00109 -0.00044 -0.00146
F8 -0.00012 0.00014 -0.00082
F9 0.00047 0.00000 0.00070
F10 0.00176 -0.00015 -0.00107
F11 0.00012 0.00740 -0.00142
F12 -0.00110 0.00606 0.18357
F13 0.00000 -0.00009 0.00070
F14 0.00012 0.00007 0.00072
F15 0.00187 -0.00043 0.00309
F16 -0.00588 -0.01240 -0.00357
F17 0.00601 0.00387 -0.00212
F18 0.00097 0.00361 -0.01555
F19 0.00088 0.00027 0.00183
F20 0.00704 -0.00536 -0.00301
F21 0.01864 0.00133 0.01252
F22 0.00046 -0.00001 -0.00057
F23 -0.00036 0.00000 -0.00042
F24 0.00168 0.00038 -0.00048
F25 -0.00155 0.00033 -0.00312
F26 0.00100 0.00002 0.00586
F27 -0.00037 -0.00026 -0.00025
F28 -0.00232 0.00058 0.00109
F29 0.00048 -0.00036 -0.00126
F30 0.00256 -0.00026 0.00264
F31 0.00050 0.00017 0.00028
F32 -0.00198 0.00008 0.00102
F33 0.00757 0.00503 -0.00793
F34 -0.00249 0.00041 -0.00766
F35 0.00013 0.00043 -0.00149
F36 0.00024 -0.00033 -0.00197
F37 0.00270 0.00045 0.00146
F38 0.00896 -0.01535 -0.02162
F39 -0.00710 0.01269 -0.00017
F40 0.00154 -0.00060 0.00259
F41 -0.00148 0.00019 -0.00059
F42 -0.00285 -0.00835 0.00239
F43 0.00066 0.00028 -0.00328
F44 0.00014 0.00068 0.00021
Mg1 0.00502 0.00085 -0.00323
Mg2 -0.00302 -0.00040 0.00715
Mg3 -0.00050 -0.00016 0.00233
Mg4 0.00414 0.00056 -0.00520
Sc1 -0.00413 -0.00001 -0.00970
Sc2 -0.02628 -0.01012 -0.05305
Sc3 -0.00272 -0.00035 0.00113
Sc4 -0.00256 -0.00089 0.00731
In1 -0.00801 0.00047 0.01102
In2 -0.00075 0.00053 0.00141
In3 0.00928 -0.00146 -0.00379
In4 -0.00035 -0.00072 -0.00149
Sm1 0.03148 -0.00210 -0.07288
Sm2 0.00147 -0.00069 0.00292
Sm3 -0.00298 0.00105 0.00431
Sm4 -0.00239 0.00063 -0.00114

F12 moved by 0.01454 -0.00368 -0.00001; energy -103174.481453
F1 0.00162 -0.00013 0.00156
F2 0.00515 -0.00051 0.00128
F3 0.00539 -0.00730 0.01576
F4 -0.00315 0.00092 -0.00551
F5 0.00389 0.00037 -0.00073
F6 0.00274 0.00043 0.00012
F7 0.00170 0.00032 0.00178
F8 0.00109 0.00004 -0.00028
F9 0.00138 0.00007 0.00012
F10 -0.00193 -0.00058 -0.00056
F11 -0.00538 -0.00007 0.00128
F12 -0.14922 -0.00016 -0.04093
F13 0.00201 0.00108 -0.00082
F14 0.00216 -0.00116 -0.00073
F15 0.00509 -0.00070 0.00400
F16 -0.00366 -0.00116 0.00151
F17 -0.00196 0.00073 0.00050
F18 -0.00249 -0.00327 0.00833
F19 0.00100 -0.00019 -0.00014
F20 -0.00234 -0.00018 0.00071
F21 0.03822 0.00484 -0.00643
F22 0.00298 0.00030 -0.00009
F23 0.00176 0.00025 0.00229
F24 0.00003 0.00039 -0.00012
F25 -0.00022 -0.00053 0.00116
F26 -0.00159 -0.00238 -0.00275
F27 0.00203 -0.00179 0.00028
F28 0.00214 -0.00105 0.00012
F29 0.00092 0.00013 -0.00047
F30 0.00652 -0.00098 -0.00342
F31 0.00358 0.00007 0.00008
F32 0.00168 0.00105 0.00046
F33 -0.00108 0.00452 -0.00502
F34 -0.00453 0.00056 -0.00323
F35 0.00154 -0.00035 -0.00014
F36 0.00127 0.00071 -0.00025
F37 0.00412 0.00051 0.00294
F38 -0.00774 -0.00323 -0.00861
F39 0.00184 -0.01297 0.00815
F40 -0.00051 -0.00108 -0.00312
F41 0.00072 -0.00062 0.00242
F42 -0.00246 0.00445 0.00085
F43 -0.00107 0.00018 0.00021
F44 0.00235 0.00152 0.00003
Mg1 -0.00718 -0.00068 -0.00337
Mg2 -0.00035 -0.00092 -0.00153
Mg3 -0.00134 0.00014 -0.00024
Mg4 -0.00171 0.00174 0.00083
Sc1 -0.01341 -0.00010 -0.00362
Sc2 0.08311 0.01114 0.06687
Sc3 -0.00539 0.00013 -0.00463
Sc4 0.00796 0.00051 0.00464
In1 0.00104 0.00078 0.00923
In2 -0.00655 0.00020 -0.00194
In3 0.00360 0.00457 -0.00251
In4 -0.00825 -0.00033 -0.00110
Sm1 0.03497 -0.00190 -0.03484
Sm2 -0.00759 -0.00054 -0.00359
Sm3 0.01327 0.00171 0.00379
Sm4 -0.00774 0.00050 -0.00057

F12 moved by -0.01454 0.00368 0.00001; energy -103174.481552
F1 -0.00069 -0.00009 0.00010
F2 -0.00524 -0.00019 -0.00136
F3 -0.00786 0.00764 -0.01602
F4 0.00226 -0.00072 0.00391
F5 -0.00075 -0.00069 0.00018
F6 -0.00038 -0.00023 -0.00027
F7 -0.00089 -0.00040 -0.00151
F8 -0.00108 0.00013 0.00039
F9 -0.00056 0.00000 0.00016
F10 -0.00041 0.00039 0.00072
F11 0.00226 0.00035 -0.00071
F12 0.14013 -0.00216 0.03351
F13 -0.00094 -0.00146 -0.00043
F14 -0.00087 0.00116 -0.00006
F15 0.00121 -0.00027 0.00057
F16 0.00242 -0.00062 -0.00153
F17 0.00084 -0.00036 0.00076
F18 0.00269 0.00358 -0.01032
F19 -0.00123 0.00058 0.00223
F20 0.00098 0.00021 0.00009
F21 -0.03674 -0.00528 0.00624
F22 0.00014 0.00002 -0.00046
F23 -0.00083 -0.00003 -0.00063
F24 -0.00011 0.00032 0.00005
F25 -0.00058 0.00047 -0.00142
F26 0.00069 0.00220 0.00109
F27 -0.00073 -0.00008 -0.00023
F28 -0.00214 0.00088 -0.00002
F29 -0.00093 -0.00030 0.00037
F30 -0.00760 0.00109 0.00323
F31 -0.00121 -0.00027 -0.00025
F32 -0.00166 -0.00089 -0.00058
F33 -0.00018 -0.00269 0.00500
F34 -0.00176 0.00041 -0.00130
F35 -0.00023 0.00034 -0.00064
F36 -0.00021 -0.00030 -0.00097
F37 0.00217 0.00046 0.00160
F38 0.00468 0.00292 0.00917
F39 -0.00311 0.01275 -0.00720
F40 0.00073 0.00069 0.00100
F41 -0.00095 0.00022 -0.00030
F42 0.00137 -0.00484 0.00034
F43 0.00113 0.00052 -0.00013
F44 -0.00105 0.00033 0.00002
Mg1 0.00722 0.00068 0.00344
Mg2 0.00038 -0.00043 0.00151
Mg3 0.00133 -0.00014 0.00023
Mg4 0.00174 -0.00039 -0.00081
Sc1 0.00596 0.00036 -0.00205
Sc2 -0.07367 -0.00985 -0.05738
Sc3 -0.00202 -0.00038 -0.00100
Sc4 -0.00049 -0.00076 0.00099
In1 0.00461 -0.00160 -0.00815
In2 0.00087 0.00063 0.00072
In3 0.00196 -0.00380 0.00376
In4 0.00260 -0.00048 -0.00012
Sm1 -0.02916 0.00091 0.03504
Sm2 0.00143 -0.00062 0.00262
Sm3 -0.00712 -0.00055 -0.00282
Sm4 0.00158 0.00065 -0.00037

F13 moved by 0.00000 0.01500 0.00000; energy -103174.481200
F1 0.00414 -0.00103 0.00473
F2 0.00583 0.00632 -0.00909
F3 -0.00097 -0.00014 0.00010
F4 -0.00030 0.00000 -0.00034
F5 -0.01944 -0.00083 0.00768
F6 0.00046 -0.00093 -0.00052
F7 0.00053 -0.00010 0.00002
F8 0.00020 0.00045 0.00012
F9 -0.00017 0.00007 0.00006
F10 -0.00132 -0.00017 0.00003
F11 -0.00218 -0.00093 0.00024
F12 -0.00178 -0.00024 -0.00206
F13 0.04274 -0.17981 -0.01617
F14 0.00643 0.05258 -0.00229
F15 -0.00254 0.00339 -0.00731
F16 -0.00086 -0.00032 -0.00015
F17 0.00001 -0.00155 0.00128
F18 0.00072 0.00072 -0.00177
F19 -0.00018 0.00446 0.01120
F20 -0.00014 0.00180 0.00024
F21 0.01376 0.00810 0.00284
F22 0.00208 -0.00150 -0.00041
F23 -0.00023 0.00012 0.00069
F24 -0.00011 0.00071 -0.00625
F25 -0.00054 -0.00001 -0.00022
F26 -0.00070 -0.00020 -0.00093
F27 0.00045 0.00059 -0.00004
F28 -0.00003 0.00012 0.00003
F29 0.00013 -0.00030 0.00001
F30 -0.00022 0.00007 -0.00009
F31 0.00311 -0.00340 -0.00022
F32 -0.00001 -0.00012 -0.00007
F33 -0.00069 0.00120 -0.00005
F34 -0.00370 0.00062 -0.00296
F35 0.00058 0.00226 0.00021
F36 0.00053 -0.00171 -0.00062
F37 0.00360 0.00008 -0.00134
F38 -0.00126 -0.00078 0.00013
F39 -0.00190 0.00273 0.00087
F40 -0.00784 0.00442 -0.00886
F41 -0.00154 0.00269 0.00967
F42 -0.00207 -0.00401 0.00128
F43 -0.00071 0.00023 -0.00047
F44 0.00196 0.00790 0.00060
Mg1 -0.00066 -0.00012 0.00006
Mg2 -0.00119 -0.00112 -0.00290
Mg3 0.00072 -0.00010 0.00034
Mg4 -0.01885 0.02892 0.00814
Sc1 -0.01650 0.05610 0.00289
Sc2 -0.00292 0.00022 0.00571
Sc3 -0.00407 0.00150 -0.00419
Sc4 0.00616 0.00185 0.00846
In1 0.00247 -0.00045 0.00045
In2 -0.00362 0.00105 -0.00238
In3 0.00335 0.00055 0.00077
In4 0.00114 -0.00155 -0.00082
Sm1 0.00049 -0.00135 -0.00237
Sm2 -0.00247 -0.00145 0.00573
Sm3 0.00424 0.00062 0.00059
Sm4 -0.00410 0.01177 -0.00028

F13 moved by 0.00000 -0.01500 0.00000; energy -103174.481182
F1 -0.00328 0.00076 -0.00311
F2 -0.00607 -0.00707 0.00927
F3 -0.00141 0.00032 0.00006
F4 -0.00063 0.00022 -0.00132
F5 0.02274 0.00073 -0.00831
F6 0.00191 0.00115 0.00039
F7 0.00028 0.00003 0.00025
F8 -0.00019 -0.00029 -0.00002
F9 0.00100 0.00001 0.00021
F10 -0.00103 -0.00003 0.00012
F11 -0.00094 0.00126 0.00031
F12 -0.00453 -0.00072 -0.00248
F13 -0.04155 0.18426 0.01479
F14 -0.00507 -0.05195 0.00157
F15 0.00902 -0.00435 0.01219
F16 -0.00044 -0.00154 0.00010
F17 -0.00109 0.00198 -0.00003
F18 -0.00050 -0.00032 -0.00035
F19 -0.00007 -0.00410 -0.00944
F20 -0.00118 -0.00184 0.00053
F21 -0.01409 -0.00891 -0.00287
F22 0.00103 0.00184 -0.00017
F23 0.00116 0.00010 0.00098
F24 0.00003 -0.00009 0.00624
F25 -0.00027 -0.00006 -0.00005
F26 -0.00021 -0.00002 -0.00071
F27 0.00086 -0.00249 0.00010
F28 0.00004 -0.00030 0.00007
F29 -0.00013 0.00014 -0.00012
F30 -0.00059 0.00001 -0.00018
F31 -0.00070 0.00321 0.00007
F32 0.00003 0.00029 -0.00003
F33 -0.00060 0.00066 0.00000
F34 -0.00259 0.00035 -0.00159
F35 0.00073 -0.00231 -0.00101
F36 0.00053 0.00215 -0.00061
F37 0.00267 0.00088 0.00587
F38 -0.00185 0.00048 0.00043
F39 0.00057 -0.00274 -0.00009
F40 0.00801 -0.00489 0.00674
F41 0.00129 -0.00316 -0.00756
F42 0.00121 0.00365 -0.00016
F43 0.00078 0.00047 0.00054
F44 -0.00066 -0.00614 -0.00057
Mg1 0.00065 0.00012 -0.00006
Mg2 0.00124 -0.00026 0.00299
Mg3 -0.00074 0.00011 -0.00034
Mg4 0.01630 -0.02508 -0.00699
Sc1 0.01072 -0.06417 -0.00917
Sc2 0.01041 -0.00010 -0.00011
Sc3 -0.00332 -0.00174 -0.00141
Sc4 0.00119 -0.00206 -0.00289
In1 0.00319 -0.00038 0.00077
In2 -0.00203 -0.00022 0.00120
In3 0.00227 0.00027 0.00045
In4 -0.00682 0.00072 -0.00041
Sm1 0.00571 0.00018 0.00336
Sm2 -0.00367 0.00023 -0.00679
Sm3 0.00188 0.00059 0.00038
Sm4 -0.00121 -0.00985 -0.00103

F13 moved by -0.00347 0.00000 0.01459; energy -103174.482020
F1 0.00273 0.00104 -0.00223
F2 -0.00259 -0.00926 0.00386
F3 -0.00152 0.00020 0.00001
F4 -0.00050 0.00012 -0.00051
F5 -0.01742 0.01027 0.00221
F6 0.00179 0.00002 -0.00006
F7 0.00037 -0.00002 0.00094
F8 0.00004 0.00018 -0.00005
F9 -0.00025 0.00014 -0.00153
F10 -0.00189 -0.00007 0.00009
F11 -0.00110 0.00033 0.00000
F12 -0.00374 -0.00069 -0.00387
F13 0.05951 -0.02581 -0.05851
F14 0.00385 0.00342 -0.00493
F15 0.00439 -0.00263 0.00017
F16 -0.00070 -0.00100 -0.00010
F17 0.00042 0.00070 0.00155
F18 -0.00040 0.00004 0.00053
F19 0.00025 0.00202 0.00063
F20 -0.00016 -0.00032 0.00077
F21 0.00193 -0.00004 -0.00344
F22 0.00256 0.00024 0.00153
F23 0.00054 0.00044 0.00374
F24 0.00015 -0.00429 0.01186
F25 -0.00046 -0.00005 0.00011
F26 -0.00119 -0.00007 -0.00179
F27 0.00140 -0.00111 0.00051
F28 -0.00097 0.00006 0.00029
F29 -0.00007 -0.00019 -0.00014
F30 -0.00096 -0.00004 -0.00082
F31 -0.00113 0.00045 0.00015
F32 -0.00095 0.00021 0.00012
F33 -0.00135 0.00138 0.00000
F34 -0.00293 0.00040 -0.00094
F35 0.00027 0.00012 0.00166
F36 0.00012 0.00020 0.00126
F37 0.00342 0.00071 0.00663
F38 -0.00319 -0.00037 0.00080
F39 -0.00210 0.00057 0.00016
F40 0.00328 -0.00233 -0.00279
F41 -0.00183 0.00511 0.01312
F42 -0.01040 -0.00129 0.00329
F43 -0.00024 0.00036 0.00253
F44 -0.00151 -0.00382 -0.00067
Mg1 0.00154 0.00021 -0.00027
Mg2 -0.00009 -0.00118 -0.00334
Mg3 0.00008 -0.00007 0.00061
Mg4 -0.01519 0.01289 0.01615
Sc1 -0.01332 0.00934 0.01560
Sc2 0.00885 0.00374 0.00421
Sc3 -0.00259 0.00057 -0.01658
Sc4 -0.00122 0.00102 -0.00057
In1 0.00422 -0.00036 0.00080
In2 -0.00483 0.00022 -0.00125
In3 0.00393 0.00030 0.00099
In4 0.00265 -0.00119 -0.00139
Sm1 0.00217 -0.00077 0.00168
Sm2 -0.00615 0.00075 -0.00617
Sm3 0.00687 -0.00056 -0.00119
Sm4 -0.01438 -0.00027 0.01459

F13 moved by 0.00347 0.00000 -0.01459; energy -103174.482042
F1 -0.00182 -0.00127 0.00387
F2 0.00247 0.00836 -0.00388
F3 -0.00086 -0.00002 0.00014
F4 -0.00043 0.00010 -0.00114
F5 0.02087 -0.01079 -0.00268
F6 0.00057 0.00017 -0.00010
F7 0.00045 -0.00005 -0.00066
F8 -0.00003 -0.00002 0.00015
F9 0.00107 -0.00007 0.00181
F10 -0.00047 -0.00012 0.00006
F11 -0.00202 -0.00001 0.00055
F12 -0.00254 -0.00029 -0.00069
F13 -0.05861 0.02377 0.05723
F14 -0.00256 -0.00348 0.00413
F15 0.00188 0.00166 0.00430
F16 -0.00060 -0.00085 0.00004
F17 -0.00150 -0.00032 -0.00030
F18 0.00062 0.00036 -0.00265
F19 -0.00049 -0.00164 0.00156
F20 -0.00115 0.00032 0.00003
F21 -0.00176 -0.00059 0.00353
F22 0.00059 0.00007 -0.00208
F23 0.00039 -0.00022 -0.00208
F24 -0.00021 0.00517 -0.01226
F25 -0.00035 -0.00002 -0.00038
F26 0.00026 -0.00014 0.00012
F27 -0.00009 -0.00075 -0.00046
F28 0.00097 -0.00024 -0.00019
F29 0.00007 0.00003 0.00003
F30 0.00015 0.00012 0.00054
F31 0.00353 -0.00064 -0.00031
F32 0.00096 -0.00003 -0.00022
F33 0.00005 0.00048 -0.00005
F34 -0.00336 0.00057 -0.00360
F35 0.00105 -0.00011 -0.00243
F36 0.00095 0.00019 -0.00248
F37 0.00289 0.00026 -0.00206
F38 0.00006 0.00005 -0.00024
F39 0.00078 -0.00056 0.00060
F40 -0.00301 0.00192 0.00075
F41 0.00154 -0.00532 -0.01080
F42 0.00917 0.00087 -0.00206
F43 0.00028 0.00034 -0.00246
F44 0.00282 0.00575 0.00073
Mg1 -0.00155 -0.00021 0.00027
Mg2 0.00010 -0.00017 0.00332
Mg3 -0.00007 0.00007 -0.00061
Mg4 0.01453 -0.01077 -0.01613
Sc1 0.00578 -0.00864 -0.02103
Sc2 -0.00143 -0.00346 0.00148
Sc3 -0.00486 -0.00082 0.01092
Sc4 0.00869 -0.00129 0.00617
In1 0.00146 -0.00046 0.00042
In2 -0.00085 0.00060 0.00005
In3 0.00171 0.00052 0.00024
In4 -0.00831 0.00036 0.00015
Sm1 0.00397 -0.00038 -0.00076
Sm2 -0.00005 -0.00190 0.00525
Sm3 -0.00070 0.00172 0.00215
Sm4 0.00903 0.00185 -0.01581

F13 moved by 0.01454 -0.00368 -0.00001; energy -103174.481511
F1 0.00523 0.00183 0.00657
F2 -0.00494 0.00241 -0.00115
F3 0.00074 -0.00004 0.00014
F4 0.00056 0.00007 0.00024
F5 0.03168 -0.01573 -0.01389
F6 0.00159 0.00000 0.00053
F7 0.00113 0.00007 0.00021
F8 0.00167 0.00040 0.00040
F9 0.00214 -0.00024 0.00205
F10 0.00092 0.00009 0.00020
F11 0.00031 0.00065 0.00094
F12 -0.00195 -0.00035 -0.00144
F13 -0.12276 0.08401 0.03499
F14 -0.00781 -0.01515 0.00151
F15 0.00325 -0.00388 0.00664
F16 0.00114 -0.00048 0.00036
F17 -0.00134 0.00116 0.00126
F18 -0.00037 0.00030 -0.00256
F19 -0.00267 -0.00118 -0.00343
F20 -0.00159 -0.00108 0.00119
F21 0.00027 0.00749 0.00120
F22 -0.00039 0.00063 -0.00016
F23 0.00083 -0.00033 -0.00196
F24 -0.00546 0.00035 -0.00068
F25 0.00062 -0.00010 0.00055
F26 0.00130 -0.00011 0.00033
F27 0.00003 -0.00072 0.00030
F28 0.00229 -0.00041 -0.00032
F29 0.00172 0.00007 0.00019
F30 0.00101 0.00018 0.00077
F31 0.00418 0.00018 -0.00062
F32 0.00240 -0.00020 -0.00034
F33 0.00098 -0.00011 0.00001
F34 -0.00224 0.00033 -0.00163
F35 -0.00069 -0.00075 -0.00142
F36 -0.00100 0.00068 -0.00139
F37 0.00146 -0.00006 -0.00369
F38 0.00091 0.00038 -0.00034
F39 0.00102 -0.00149 -0.00087
F40 0.00824 -0.00841 0.01009
F41 -0.00190 -0.00261 -0.00684
F42 0.01198 0.00230 -0.00630
F43 -0.00136 0.00020 -0.00085
F44 0.00323 0.00513 0.00063
Mg1 -0.00356 -0.00046 -0.00001
Mg2 0.00360 -0.00074 0.00214
Mg3 -0.00252 0.00036 -0.00162
Mg4 0.03325 -0.02213 -0.00854
Sc1 0.02499 -0.02934 -0.00700
Sc2 0.00165 -0.00489 0.00607
Sc3 0.00258 -0.00110 0.00456
Sc4 0.00478 -0.00078 -0.00598
In1 -0.00212 -0.00066 -0.00043
In2 -0.00460 0.00012 -0.00433
In3 -0.00282 0.00056 -0.00041
In4 -0.01286 0.00122 0.00087
Sm1 -0.00030 -0.00062 -0.00254
Sm2 0.00185 -0.00004 -0.00078
Sm3 -0.00288 0.00221 0.00209
Sm4 0.02260 0.00079 -0.00549

F13 moved by -0.01454 0.00368 0.00001; energy -103174.481486
F1 -0.00424 -0.00201 -0.00485
F2 0.00496 -0.00305 0.00101
F3 -0.00312 0.00022 0.00002
F4 -0.00149 0.00015 -0.00189
F5 -0.02748 0.01479 0.01276
F6 0.00075 0.00019 -0.00068
F7 -0.00032 -0.00014 0.00006
F8 -0.00167 -0.00023 -0.00030
F9 -0.00133 0.00031 -0.00175
F10 -0.00328 -0.00029 -0.00005
F11 -0.00344 -0.00033 -0.00040
F12 -0.00433 -0.00062 -0.00311
F13 0.12482 -0.08689 -0.03641
F14 0.00916 0.01502 -0.00228
F15 0.00302 0.00287 -0.00210
F16 -0.00245 -0.00137 -0.00041
F17 0.00029 -0.00077 0.00000
F18 0.00061 0.00010 0.00046
F19 0.00243 0.00160 0.00560
F20 0.00030 0.00108 -0.00041
F21 -0.00013 -0.00825 -0.00115
F22 0.00351 -0.00032 -0.00041
F23 0.00010 0.00054 0.00357
F24 0.00540 0.00031 0.00071
F25 -0.00144 0.00003 -0.00083
F26 -0.00223 -0.00010 -0.00199
F27 0.00126 -0.00114 -0.00025
F28 -0.00230 0.00023 0.00042
F29 -0.00174 -0.00024 -0.00030
F30 -0.00182 -0.00011 -0.00105
F31 -0.00180 -0.00034 0.00046
F32 -0.00239 0.00037 0.00024
F33 -0.00228 0.00198 -0.00006
F34 -0.00405 0.00064 -0.00292
F35 0.00200 0.00074 0.00064
F36 0.00207 -0.00027 0.00017
F37 0.00482 0.00102 0.00820
F38 -0.00405 -0.00071 0.00090
F39 -0.00234 0.00153 0.00167
F40 -0.00821 0.00825 -0.01244
F41 0.00171 0.00221 0.00895
F42 -0.01338 -0.00275 0.00772
F43 0.00145 0.00050 0.00094
F44 -0.00192 -0.00324 -0.00055
Mg1 0.00356 0.00046 0.00002
Mg2 -0.00362 -0.00062 -0.00217
Mg3 0.00253 -0.00036 0.00162
Mg4 -0.03583 0.02674 0.00995
Sc1 -0.03270 0.02841 0.00125
Sc2 0.00570 0.00520 -0.00045
Sc3 -0.01000 0.00085 -0.01019
Sc4 0.00256 0.00055 0.01169
In1 0.00780 -0.00017 0.00164
In2 -0.00104 0.00071 0.00311
In3 0.00848 0.00026 0.00165
In4 0.00715 -0.00203 -0.00210
Sm1 0.00644 -0.00054 0.00349
Sm2 -0.00798 -0.00114 -0.00011
Sm3 0.00907 -0.00106 -0.00117
Sm4 -0.02755 0.00121 0.00386

F14 moved by 0.00000 0.01500 0.00000; energy -103174.481197
F1 -0.00298 0.00211 -0.00407
F2 -0.00603 0.00539 0.00804
F3 -0.00159 0.00027 0.00007
F4 -0.00071 0.00021 -0.00132
F5 0.00857 0.00773 -0.00318
F6 0.00220 0.00141 0.00063
F7 0.00019 0.00001 0.00051
F8 -0.00026 -0.00038 -0.00004
F9 0.00093 0.00033 -0.00029
F10 -0.00123 -0.00007 0.00009
F11 -0.00112 0.00118 0.00032
F12 -0.00441 -0.00075 -0.00264
F13 -0.00190 0.05176 0.00237
F14 -0.02388 -0.18222 0.01332
F15 0.01421 0.00898 0.01812
F16 -0.00071 -0.00153 0.00007
F17 -0.00119 0.00203 0.00014
F18 -0.00047 -0.00027 -0.00052
F19 0.00088 0.00661 -0.02100
F20 -0.00141 -0.00174 0.00035
F21 -0.01030 0.00434 -0.00216
F22 0.00121 0.00203 -0.00007
F23 0.00128 0.00051 0.00198
F24 0.00135 0.00154 0.00419
F25 -0.00033 -0.00006 -0.00003
F26 -0.00043 -0.00003 -0.00088
F27 0.00104 -0.00285 0.00015
F28 0.00005 -0.00026 0.00005
F29 -0.00024 0.00017 -0.00017
F30 -0.00083 -0.00012 -0.00046
F31 -0.00512 0.00353 0.00019
F32 -0.00051 0.00060 0.00010
F33 -0.00080 0.00080 -0.00003
F34 -0.00275 0.00034 -0.00173
F35 0.00097 -0.00255 -0.00111
F36 0.00072 0.00250 -0.00069
F37 0.00275 -0.00023 0.00758
F38 -0.00209 0.00037 0.00045
F39 0.00002 -0.00234 0.00014
F40 0.00800 0.00120 0.00570
F41 0.00333 0.00151 -0.01076
F42 0.00032 0.00255 0.00024
F43 0.00092 0.00044 0.00051
F44 0.00227 -0.00445 -0.00097
Mg1 0.00151 0.00062 -0.00029
Mg2 0.00168 -0.00057 0.00408
Mg3 -0.00079 0.00006 -0.00021
Mg4 0.01369 0.02157 -0.00472
Sc1 0.00087 0.05755 -0.01025
Sc2 0.01004 -0.00045 0.00073
Sc3 -0.00427 -0.00147 -0.00231
Sc4 0.00145 -0.00139 -0.00159
In1 0.00363 -0.00033 0.00100
In2 -0.00197 -0.00035 0.00161
In3 0.00289 0.00019 0.00047
In4 -0.00516 -0.00220 -0.00039
Sm1 0.00584 -0.00014 0.00298
Sm2 -0.00372 -0.00032 -0.00874
Sm3 0.00262 0.00053 0.00030
Sm4 -0.00821 0.01614 0.00411

F14 moved by 0.00000 -0.01500 0.00000; energy -103174.481224
F1 0.00392 -0.00228 0.00574
F2 0.00579 -0.00606 -0.00790
F3 -0.00079 -0.00008 0.00009
F4 -0.00022 0.00000 -0.00035
F5 -0.00521 -0.00793 0.00254
F6 0.00018 -0.00120 -0.00077
F7 0.00062 -0.00008 -0.00023
F8 0.00027 0.00054 0.00014
F9 -0.00010 -0.00026 0.00056
F10 -0.00112 -0.00012 0.00006
F11 -0.00199 -0.00084 0.00023
F12 -0.00189 -0.00023 -0.00190
F13 0.00279 -0.05277 -0.00361
F14 0.02525 0.17672 -0.01327
F15 -0.00757 -0.00988 -0.01309
F16 -0.00059 -0.00034 -0.00012
F17 0.00011 -0.00161 0.00110
F18 0.00069 0.00065 -0.00160
F19 -0.00109 -0.00633 0.02257
F20 0.00010 0.00171 0.00044
F21 0.01008 -0.00504 0.00218
F22 0.00190 -0.00168 -0.00049
F23 -0.00034 -0.00030 -0.00032
F24 -0.00143 -0.00079 -0.00427
F25 -0.00047 -0.00001 -0.00024
F26 -0.00049 -0.00018 -0.00077
F27 0.00025 0.00097 -0.00011
F28 -0.00005 0.00008 0.00005
F29 0.00024 -0.00033 0.00007
F30 0.00002 0.00020 0.00019
F31 0.00755 -0.00372 -0.00034
F32 0.00053 -0.00042 -0.00020
F33 -0.00049 0.00106 -0.00002
F34 -0.00353 0.00063 -0.00281
F35 0.00035 0.00250 0.00031
F36 0.00034 -0.00207 -0.00054
F37 0.00352 0.00121 -0.00308
F38 -0.00104 -0.00068 0.00011
F39 -0.00124 0.00232 0.00061
F40 -0.00771 -0.00144 -0.00770
F41 -0.00355 -0.00175 0.01273
F42 -0.00140 -0.00292 0.00099
F43 -0.00085 0.00027 -0.00044
F44 -0.00103 0.00625 0.00105
Mg1 -0.00152 -0.00063 0.00029
Mg2 -0.00165 -0.00077 -0.00403
Mg3 0.00077 -0.00005 0.00020
Mg4 -0.01578 -0.02167 0.00546
Sc1 -0.00772 -0.04920 0.00378
Sc2 -0.00255 0.00079 0.00488
Sc3 -0.00313 0.00117 -0.00322
Sc4 0.00595 0.00108 0.00715
In1 0.00204 -0.00050 0.00022
In2 -0.00369 0.00115 -0.00282
In3 0.00274 0.00063 0.00075
In4 -0.00056 0.00145 -0.00083
Sm1 0.00035 -0.00099 -0.00200
Sm2 -0.00241 -0.00077 0.00771
Sm3 0.00351 0.00061 0.00067
Sm4 0.00336 -0.01608 -0.00579

F14 moved by -0.00347 0.00000 0.01459; energy -103174.481900
F1 0.00127 -0.00042 -0.00312
F2 -0.00259 0.00720 0.00330
F3 -0.00160 0.00020 0.00005
F4 -0.00053 0.00011 -0.00065
F5 0.00295 0.00297 -0.00186
F6 0.00193 0.00035 0.00011
F7 0.00037 -0.00005 0.00108
F8 0.00010 0.00005 -0.00011
F9 0.00009 0.00005 -0.00131
F10 -0.00183 -0.00014 0.00006
F11 -0.00133 0.00034 0.00014
F12 -0.00381 -0.00035 -0.00367
F13 0.00365 -0.00338 -0.00518
F14 0.04908 0.01937 -0.07770
F15 0.00828 0.00740 0.00237
F16 -0.00079 -0.00105 -0.00011
F17 0.00042 -0.00006 0.00111
F18 -0.00032 0.00032 0.00051
F19 0.00059 -0.01722 0.01656
F20 0.00030 0.00012 0.00090
F21 0.00091 0.00013 -0.00267
F22 0.00274 -0.00015 0.00068
F23 0.00064 0.00027 0.00339
F24 0.00119 0.00259 0.00557
F25 -0.00045 -0.00005 0.00015
F26 -0.00106 -0.00019 -0.00166
F27 0.00178 -0.00140 0.00090
F28 -0.00111 -0.00006 0.00037
F29 -0.00008 -0.00012 -0.00016
F30 -0.00104 -0.00007 -0.00091
F31 -0.00471 0.00192 0.00047
F32 -0.00104 0.00039 0.00017
F33 -0.00141 0.00131 0.00005
F34 -0.00310 0.00050 -0.00129
F35 -0.00001 0.00077 0.00216
F36 -0.00002 -0.00042 0.00139
F37 0.00394 0.00080 0.00767
F38 -0.00258 -0.00012 0.00054
F39 -0.00510 0.00038 0.00117
F40 0.00429 0.00120 -0.00268
F41 -0.00656 -0.01120 0.02517
F42 -0.00202 -0.00096 0.00037
F43 -0.00083 0.00014 0.00200
F44 -0.00558 -0.00227 0.00043
Mg1 0.00193 0.00035 -0.00050
Mg2 -0.00112 -0.00052 -0.00557
Mg3 -0.00015 -0.00007 0.00049
Mg4 -0.01508 -0.00735 0.01399
Sc1 -0.01223 -0.01112 0.01780
Sc2 0.00860 -0.00205 0.00381
Sc3 -0.00413 0.00149 -0.01686
Sc4 0.00081 -0.00067 0.00065
In1 0.00403 -0.00042 0.00100
In2 -0.00467 0.00077 -0.00072
In3 0.00407 0.00033 0.00078
In4 0.00029 -0.00002 -0.00102
Sm1 0.00248 -0.00049 0.00185
Sm2 -0.00554 -0.00269 -0.00794
Sm3 0.00639 0.00120 -0.00058
Sm4 -0.02070 0.01207 0.01707

F14 moved by 0.00347 0.00000 -0.01459; energy -103174.481916
F1 -0.00034 0.00021 0.00479
F2 0.00247 -0.00774 -0.00333
F3 -0.00078 -0.00002 0.00010
F4 -0.00040 0.00010 -0.00100
F5 0.00011 -0.00337 0.00135
F6 0.00043 -0.00017 -0.00027
F7 0.00045 -0.00002 -0.00080
F8 -0.00009 0.00012 0.00022
F9 0.00072 0.00002 0.00159
F10 -0.00053 -0.00005 0.00009
F11 -0.00179 -0.00001 0.00042
F12 -0.00248 -0.00062 -0.00089
F13 -0.00258 0.00303 0.00393
F14 -0.04783 -0.01785 0.07683
F15 -0.00196 -0.00835 0.00204
F16 -0.00051 -0.00081 0.00005
F17 -0.00150 0.00046 0.00015
F18 0.00054 0.00008 -0.00263
F19 -0.00084 0.01821 -0.01489
F20 -0.00161 -0.00013 -0.00010
F21 -0.00076 -0.00088 0.00275
F22 0.00041 0.00045 -0.00125
F23 0.00028 -0.00005 -0.00173
F24 -0.00129 -0.00195 -0.00572
F25 -0.00036 -0.00002 -0.00042
F26 0.00014 -0.00002 0.00000
F27 -0.00047 -0.00046 -0.00085
F28 0.00112 -0.00011 -0.00027
F29 0.00007 -0.00005 0.00006
F30 0.00023 0.00015 0.00064
F31 0.00717 -0.00213 -0.00063
F32 0.00106 -0.00022 -0.00028
F33 0.00011 0.00056 -0.00010
F34 -0.00319 0.00047 -0.00325
F35 0.00133 -0.00076 -0.00294
F36 0.00109 0.00081 -0.00262
F37 0.00236 0.00017 -0.00310
F38 -0.00055 -0.00020 0.00002
F39 0.00376 -0.00037 -0.00040
F40 -0.00400 -0.00156 0.00068
F41 0.00608 0.01042 -0.02239
F42 0.00095 0.00055 0.00083
F43 0.00086 0.00056 -0.00192
F44 0.00695 0.00417 -0.00036
Mg1 -0.00195 -0.00036 0.00050
Mg2 0.00115 -0.00083 0.00557
Mg3 0.00015 0.00007 -0.00049
Mg4 0.01433 0.00806 -0.01396
Sc1 0.00478 0.01101 -0.02327
Sc2 -0.00118 0.00229 0.00188
Sc3 -0.00331 -0.00173 0.01118
Sc4 0.00665 0.00041 0.00493
In1 0.00164 -0.00040 0.00021
In2 -0.00102 0.00006 -0.00049
In3 0.00156 0.00049 0.00045
In4 -0.00595 -0.00080 -0.00022
Sm1 0.00366 -0.00066 -0.00093
Sm2 -0.00067 0.00150 0.00702
Sm3 -0.00021 -0.00003 0.00155
Sm4 0.01553 -0.01171 -0.01829

F14 moved by 0.01454 -0.00368 -0.00001; energy -103174.481831
F1 0.00411 -0.00323 0.00773
F2 -0.00094 -0.00645 -0.00598
F3 0.00093 -0.00018 0.00011
F4 0.00063 -0.00003 0.00051
F5 -0.00371 -0.00667 0.00162
F6 0.00113 -0.00041 0.00040
F7 0.00117 -0.00001 -0.00007
F8 0.00164 0.00043 0.00046
F9 0.00163 0.00003 0.00178
F10 0.00084 0.00014 0.00022
F11 0.00032 0.00061 0.00094
F12 -0.00138 -0.00066 -0.00131
F13 -0.00599 -0.00742 0.00016
F14 -0.09508 0.02203 0.02109
F15 0.00041 0.00698 0.00481
F16 0.00117 -0.00020 0.00030
F17 -0.00118 0.00025 0.00105
F18 0.00009 0.00007 -0.00277
F19 -0.00622 0.00066 0.00374
F20 -0.00100 -0.00031 0.00122
F21 0.00512 -0.00798 0.00248
F22 -0.00043 -0.00005 -0.00043
F23 0.00010 0.00003 -0.00148
F24 -0.00539 0.00001 -0.00315
F25 0.00055 -0.00005 0.00043
F26 0.00108 0.00005 0.00020
F27 -0.00024 0.00007 0.00033
F28 0.00262 -0.00014 -0.00049
F29 0.00167 -0.00006 0.00023
F30 0.00118 0.00020 0.00094
F31 0.00935 -0.00321 -0.00063
F32 0.00249 -0.00045 -0.00043
F33 0.00112 0.00011 -0.00007
F34 -0.00233 0.00041 -0.00165
F35 -0.00087 0.00031 -0.00123
F36 -0.00088 -0.00029 -0.00131
F37 0.00162 0.00088 -0.00710
F38 0.00033 -0.00028 -0.00011
F39 0.00525 -0.00004 -0.00249
F40 0.00924 0.00785 0.01098
F41 -0.00219 0.00396 -0.00825
F42 0.00064 0.00032 -0.00040
F43 -0.00146 0.00046 -0.00070
F44 0.01050 0.00719 -0.00323
Mg1 -0.00433 -0.00057 0.00030
Mg2 0.00248 -0.00040 0.00038
Mg3 -0.00211 0.00017 -0.00147
Mg4 0.02857 0.00936 -0.00556
Sc1 0.01920 -0.00495 -0.00371
Sc2 -0.00211 0.00370 0.00653
Sc3 0.00265 -0.00060 0.00571
Sc4 0.00618 -0.00206 -0.00371
In1 -0.00206 -0.00047 -0.00072
In2 -0.00453 0.00085 -0.00471
In3 -0.00275 0.00045 -0.00013
In4 -0.00776 -0.00167 0.00094
Sm1 -0.00166 0.00004 -0.00366
Sm2 0.00321 -0.00069 0.00216
Sm3 -0.00193 -0.00043 0.00163
Sm4 0.02930 -0.01764 -0.01239

F14 moved by -0.01454 0.00368 0.00001; energy -103174.481822
F1 -0.00311 0.00294 -0.00593
F2 0.00093 0.00581 0.00595
F3 -0.00330 0.00037 0.00005
F4 -0.00155 0.00025 -0.00216
F5 0.00673 0.00617 -0.00211
F6 0.00121 0.00059 -0.00055
F7 -0.00035 -0.00006 0.00033
F8 -0.00163 -0.00025 -0.00035
F9 -0.00081 0.00004 -0.00148
F10 -0.00319 -0.00033 -0.00007
F11 -0.00344 -0.00028 -0.00039
F12 -0.00491 -0.00030 -0.00323
F13 0.00700 0.00704 -0.00140
F14 0.09539 -0.01828 -0.02090
F15 0.00575 -0.00798 -0.00034
F16 -0.00247 -0.00165 -0.00036
F17 0.00013 0.00014 0.00020
F18 0.00015 0.00033 0.00067
F19 0.00599 -0.00043 -0.00138
F20 -0.00028 0.00031 -0.00043
F21 -0.00513 0.00749 -0.00247
F22 0.00353 0.00036 -0.00014
F23 0.00081 0.00018 0.00309
F24 0.00527 0.00072 0.00309
F25 -0.00136 -0.00002 -0.00071
F26 -0.00200 -0.00027 -0.00185
F27 0.00152 -0.00191 -0.00029
F28 -0.00261 -0.00003 0.00058
F29 -0.00168 -0.00011 -0.00033
F30 -0.00199 -0.00013 -0.00121
F31 -0.00684 0.00298 0.00047
F32 -0.00247 0.00062 0.00032
F33 -0.00241 0.00175 0.00002
F34 -0.00396 0.00056 -0.00289
F35 0.00218 -0.00031 0.00045
F36 0.00194 0.00068 0.00009
F37 0.00465 0.00012 0.01146
F38 -0.00344 -0.00003 0.00067
F39 -0.00666 0.00004 0.00332
F40 -0.00914 -0.00842 -0.01324
F41 0.00205 -0.00431 0.01019
F42 -0.00169 -0.00073 0.00163
F43 0.00154 0.00024 0.00078
F44 -0.00896 -0.00517 0.00320
Mg1 0.00429 0.00056 -0.00028
Mg2 -0.00251 -0.00094 -0.00044
Mg3 0.00211 -0.00017 0.00146
Mg4 -0.02998 -0.00953 0.00621
Sc1 -0.02650 0.00522 -0.00190
Sc2 0.00950 -0.00348 -0.00093
Sc3 -0.01000 0.00033 -0.01121
Sc4 0.00119 0.00179 0.00934
In1 0.00771 -0.00036 0.00193
In2 -0.00112 -0.00002 0.00345
In3 0.00837 0.00037 0.00136
In4 0.00209 0.00085 -0.00215
Sm1 0.00779 -0.00119 0.00462
Sm2 -0.00934 -0.00045 -0.00299
Sm3 0.00807 0.00161 -0.00070
Sm4 -0.03308 0.01670 0.00989

F16 moved by 0.00000 0.01500 0.00000; energy -103174.481090
F1 0.00091 -0.00016 0.00119
F2 0.00136 -0.00036 0.00092
F3 -0.00882 0.01383 0.00134
F4 -0.00316 0.00467 -0.01197
F5 0.00293 0.00004 -0.00042
F6 0.00263 -0.00078 0.00051
F7 -0.00013 -0.00029 0.00032
F8 -0.00042 0.00164 0.00063
F9 0.00090 0.00001 -0.00023
F10 -0.00190 0.00136 -0.00008
F11 -0.02292 0.04327 -0.00018
F12 -0.00252 0.00310 0.00963
F13 0.00115 0.00042 -0.00055
F14 0.00125 -0.00060 -0.00037
F15 0.00405 -0.00057 0.00319
F16 -0.09361 -0.19474 0.00505
F17 0.00567 0.00729 -0.00291
F18 0.00031 -0.00006 -0.00119
F19 0.00107 0.00008 0.00162
F20 0.00434 -0.00543 -0.00172
F21 0.00488 -0.00041 0.00508
F22 0.00241 0.00007 -0.00029
F23 0.00159 0.00016 0.00175
F24 0.00048 0.00053 0.00016
F25 0.00730 0.00517 0.01640
F26 -0.00211 0.00374 -0.01800
F27 0.00130 -0.00103 0.00021
F28 0.00162 0.00203 -0.00045
F29 -0.00100 -0.00138 -0.00011
F30 -0.00113 0.00027 -0.00053
F31 0.00280 -0.00102 -0.00031
F32 0.00748 -0.00693 -0.00276
F33 -0.00085 -0.00075 -0.00054
F34 -0.00719 0.00172 0.00106
F35 0.00154 -0.00014 -0.00057
F36 0.00155 0.00048 -0.00084
F37 0.00377 0.00051 0.00268
F38 -0.00245 0.00170 0.00015
F39 -0.00120 -0.00192 0.00074
F40 -0.00256 -0.00092 -0.00207
F41 0.00014 -0.00029 0.00129
F42 -0.00114 0.00135 0.00066
F43 -0.00064 0.00054 -0.00063
F44 0.00174 0.00146 -0.00003
Mg1 0.00378 0.00068 -0.00085
Mg2 -0.00345 -0.00032 0.00108
Mg3 -0.00058 0.00113 -0.00468
Mg4 0.00011 0.00089 0.00024
Sc1 -0.00840 -0.00013 -0.00455
Sc2 0.00200 -0.00086 -0.00291
Sc3 -0.00537 -0.00017 -0.00295
Sc4 0.01511 -0.00143 0.00086
In1 0.00635 -0.00197 0.00551
In2 -0.00342 0.00062 -0.00087
In3 0.04097 0.04937 -0.00795
In4 -0.00808 -0.00074 0.00007
Sm1 0.05442 0.07364 0.00629
Sm2 -0.00610 -0.00061 -0.00182
Sm3 0.00697 0.00173 0.00559
Sm4 -0.00570 0.00054 -0.00087

F16 moved by 0.00000 -0.01500 0.00000; energy -103174.481121
F1 0.00003 -0.00006 0.00048
F2 -0.00141 -0.00035 -0.00098
F3 0.00623 -0.01349 -0.00115
F4 0.00217 -0.00444 0.01010
F5 0.00023 -0.00037 -0.00013
F6 -0.00027 0.00098 -0.00066
F7 0.00096 0.00019 -0.00003
F8 0.00042 -0.00148 -0.00053
F9 -0.00008 0.00007 0.00049
F10 -0.00046 -0.00154 0.00023
F11 0.02023 -0.04361 0.00073
F12 -0.00380 -0.00410 -0.01397
F13 -0.00008 -0.00080 -0.00069
F14 0.00006 0.00059 -0.00041
F15 0.00225 -0.00040 0.00138
F16 0.09202 0.19220 -0.00659
F17 -0.00651 -0.00675 0.00402
F18 -0.00009 0.00044 -0.00093
F19 -0.00129 0.00031 0.00050
F20 -0.00570 0.00527 0.00250
F21 -0.00472 -0.00033 -0.00488
F22 0.00073 0.00024 -0.00026
F23 -0.00064 0.00006 -0.00007
F24 -0.00053 0.00019 -0.00022
F25 -0.00823 -0.00519 -0.01695
F26 0.00120 -0.00390 0.01656
F27 0.00001 -0.00084 -0.00015
F28 -0.00163 -0.00216 0.00055
F29 0.00099 0.00119 0.00003
F30 0.00030 -0.00021 0.00024
F31 -0.00038 0.00082 0.00014
F32 -0.00728 0.00723 0.00260
F33 -0.00046 0.00260 0.00048
F34 0.00085 -0.00067 -0.00561
F35 -0.00022 0.00012 -0.00022
F36 -0.00047 -0.00006 -0.00039
F37 0.00253 0.00046 0.00188
F38 -0.00069 -0.00200 0.00041
F39 -0.00012 0.00190 0.00003
F40 0.00271 0.00062 -0.00006
F41 -0.00037 -0.00011 0.00083
F42 0.00007 -0.00173 0.00057
F43 0.00070 0.00018 0.00070
F44 -0.00042 0.00041 0.00009
Mg1 -0.00378 -0.00058 0.00085
Mg2 0.00341 -0.00097 -0.00106
Mg3 0.00057 -0.00116 0.00468
Mg4 -0.00010 0.00045 -0.00022
Sc1 0.00090 0.00039 -0.00113
Sc2 0.00544 0.00114 0.00847
Sc3 -0.00208 -0.00009 -0.00268
Sc4 -0.00756 0.00081 0.00478
In1 -0.00063 0.00118 -0.00424
In2 -0.00228 0.00022 -0.00038
In3 -0.03977 -0.05412 0.01039
In4 0.00234 -0.00012 -0.00129
Sm1 -0.04395 -0.06810 -0.00495
Sm2 -0.00010 -0.00055 0.00084
Sm3 -0.00076 -0.00060 -0.00463
Sm4 -0.00051 0.00061 -0.00009

F16 moved by -0.00347 0.00000 0.01459; energy -103174.482258
F1 0.00051 -0.00012 0.00121
F2 0.00027 -0.00035 -0.00004
F3 0.00056 0.00038 -0.00181
F4 -0.00055 -0.00358 0.00259
F5 0.00093 -0.00020 -0.00023
F6 0.00160 0.00012 -0.00002
F7 0.00072 -0.00003 -0.00110
F8 0.00035 -0.00002 0.00049
F9 0.00011 -0.00010 0.00149
F10 -0.00146 -0.00019 0.00159
F11 0.00214 -0.00137 -0.00322
F12 0.00052 0.00505 0.00094
F13 0.00047 -0.00027 -0.00070
F14 0.00057 0.00011 -0.00046
F15 0.00307 -0.00047 0.00228
F16 0.02950 0.02669 -0.03393
F17 -0.00052 0.00045 0.00047
F18 -0.00020 -0.00014 0.00066
F19 -0.00068 0.00001 0.00033
F20 -0.00652 -0.00135 0.00089
F21 -0.00028 -0.00004 -0.00170
F22 0.00149 0.00020 -0.00028
F23 -0.00018 -0.00004 -0.00023
F24 -0.00108 0.00043 -0.00044
F25 0.00366 0.00409 -0.00133
F26 -0.00062 -0.00603 0.01119
F27 0.00071 -0.00096 -0.00003
F28 -0.00067 -0.00118 -0.00032
F29 0.00078 -0.00033 0.00094
F30 -0.00069 0.00029 0.00139
F31 -0.00025 0.00080 0.00014
F32 -0.01254 0.00010 0.00126
F33 -0.00118 0.00139 0.00175
F34 -0.00934 0.00582 0.00607
F35 0.00021 -0.00004 -0.00024
F36 0.00017 0.00022 -0.00050
F37 0.00274 0.00049 0.00187
F38 -0.00212 -0.00028 0.00175
F39 -0.00012 -0.00003 0.00112
F40 0.00190 -0.00111 -0.00372
F41 -0.00007 -0.00025 0.00142
F42 -0.00011 -0.00019 0.00102
F43 -0.00104 0.00046 0.00095
F44 0.00008 0.00062 0.00009
Mg1 0.00153 -0.00217 0.00131
Mg2 0.00199 0.00018 -0.00069
Mg3 -0.00105 -0.00051 -0.00229
Mg4 -0.00094 0.00083 0.00008
Sc1 -0.00306 0.00029 -0.00209
Sc2 0.00131 -0.00040 -0.00065
Sc3 -0.00250 -0.00021 -0.00301
Sc4 0.01149 -0.00578 0.00763
In1 0.00281 0.00035 -0.00526
In2 -0.00411 0.00065 -0.00062
In3 -0.01580 -0.01959 0.01564
In4 0.00146 0.00079 -0.00116
Sm1 -0.00487 -0.00358 0.00862
Sm2 -0.00286 -0.00053 -0.00016
Sm3 0.00340 0.00014 -0.01074
Sm4 -0.00167 0.00050 -0.00020

F16 moved by 0.00347 0.00000 -0.01459; energy -103174.482253
F1 0.00042 -0.00010 0.00045
F2 -0.00033 -0.00035 -0.00003
F3 -0.00291 -0.00022 0.00195
F4 -0.00037 0.00388 -0.00425
F5 0.00220 -0.00012 -0.00032
F6 0.00076 0.00007 -0.00013
F7 0.00010 -0.00004 0.00138
F8 -0.00035 0.00020 -0.00038
F9 0.00070 0.00017 -0.00121
F10 -0.00091 -0.00001 -0.00144
F11 -0.00533 0.00176 0.00377
F12 -0.00676 -0.00589 -0.00544
F13 0.00059 -0.00012 -0.00055
F14 0.00073 -0.00010 -0.00033
F15 0.00322 -0.00050 0.00226
F16 -0.03028 -0.02755 0.03423
F17 -0.00060 -0.00008 0.00081
F18 0.00043 0.00054 -0.00277
F19 0.00045 0.00038 0.00179
F20 0.00528 0.00138 -0.00008
F21 0.00034 -0.00067 0.00174
F22 0.00165 0.00012 -0.00027
F23 0.00111 0.00026 0.00189
F24 0.00101 0.00027 0.00037
F25 -0.00452 -0.00421 0.00113
F26 -0.00036 0.00563 -0.01268
F27 0.00059 -0.00091 0.00009
F28 0.00068 0.00100 0.00042
F29 -0.00081 0.00017 -0.00105
F30 -0.00013 -0.00022 -0.00168
F31 0.00263 -0.00099 -0.00029
F32 0.01238 0.00006 -0.00140
F33 -0.00013 0.00048 -0.00181
F34 0.00322 -0.00502 -0.01080
F35 0.00112 0.00003 -0.00053
F36 0.00089 0.00019 -0.00072
F37 0.00355 0.00048 0.00268
F38 -0.00101 -0.00005 -0.00119
F39 -0.00118 0.00004 -0.00035
F40 -0.00170 0.00072 0.00158
F41 -0.00016 -0.00015 0.00069
F42 -0.00095 -0.00022 0.00020
F43 0.00112 0.00024 -0.00087
F44 0.00122 0.00124 -0.00004
Mg1 -0.00154 0.00216 -0.00129
Mg2 -0.00198 -0.00155 0.00068
Mg3 0.00106 0.00052 0.00226
Mg4 0.00093 0.00052 -0.00006
Sc1 -0.00435 -0.00004 -0.00355
Sc2 0.00608 0.00065 0.00629
Sc3 -0.00493 -0.00004 -0.00263
Sc4 -0.00406 0.00559 -0.00209
In1 0.00288 -0.00119 0.00649
In2 -0.00155 0.00017 -0.00061
In3 0.02142 0.02029 -0.01477
In4 -0.00711 -0.00161 -0.00006
Sm1 0.01060 0.00166 -0.00764
Sm2 -0.00331 -0.00064 -0.00080
Sm3 0.00274 0.00104 0.01169
Sm4 -0.00450 0.00066 -0.00075

F16 moved by 0.01454 -0.00368 -0.00001; energy -103174.482143
F1 0.00135 -0.00024 0.00161
F2 0.00111 -0.00037 0.00069
F3 -0.00595 -0.00396 -0.00006
F4 -0.00380 0.00029 -0.00438
F5 0.00374 -0.00005 -0.00045
F6 0.00267 0.00001 0.00050
F7 0.00187 -0.00083 0.00217
F8 -0.00034 0.00060 0.00064
F9 0.00098 0.00036 -0.00112
F10 -0.00316 -0.00012 -0.00027
F11 -0.00594 -0.00742 0.00118
F12 -0.00616 -0.00064 -0.00075
F13 0.00213 -0.00056 -0.00027
F14 0.00231 0.00010 -0.00010
F15 0.00433 -0.00054 0.00341
F16 -0.06722 -0.04290 0.00691
F17 0.00083 -0.00028 0.00002
F18 0.00039 0.00060 -0.00226
F19 0.00135 0.00054 0.00215
F20 0.00837 0.00297 -0.00296
F21 0.00145 -0.00001 0.00189
F22 0.00325 0.00000 -0.00027
F23 0.00228 0.00042 0.00259
F24 0.00314 0.00018 0.00013
F25 0.00148 0.00487 0.00898
F26 -0.00475 0.00110 -0.00792
F27 0.00189 -0.00153 0.00037
F28 0.00122 0.00160 -0.00036
F29 -0.00080 -0.00077 0.00056
F30 -0.00094 -0.00039 -0.00203
F31 0.00429 -0.00167 -0.00060
F32 0.01970 0.00129 -0.00732
F33 -0.00216 0.00153 -0.00080
F34 -0.00188 -0.00273 -0.01136
F35 0.00217 0.00018 -0.00070
F36 0.00190 0.00018 -0.00087
F37 0.00471 0.00054 0.00310
F38 -0.00298 -0.00003 -0.00004
F39 -0.00132 0.00009 0.00124
F40 0.00767 -0.00423 0.00375
F41 0.00059 -0.00024 0.00157
F42 -0.00105 -0.00039 0.00119
F43 0.00152 0.00019 -0.00133
F44 0.00237 0.00185 -0.00005
Mg1 -0.00311 0.00439 0.00168
Mg2 -0.00403 -0.00194 0.00126
Mg3 0.00054 0.00003 -0.00269
Mg4 -0.00196 0.00101 -0.00345
Sc1 -0.00822 -0.00032 -0.00489
Sc2 0.00485 -0.00061 0.00176
Sc3 -0.00812 0.00022 -0.00300
Sc4 -0.00922 0.01011 0.00992
In1 0.00726 -0.00025 0.00304
In2 -0.00551 0.00087 -0.00341
In3 0.03480 0.01970 -0.00265
In4 -0.01143 -0.00249 0.00064
Sm1 0.03071 0.01857 0.00090
Sm2 -0.00736 -0.00073 -0.00231
Sm3 0.00698 0.00108 0.00641
Sm4 -0.00873 0.00077 -0.00158

F16 moved by -0.01454 0.00368 0.00001; energy -103174.482153
F1 -0.00042 0.00003 0.00006
F2 -0.00119 -0.00033 -0.00077
F3 0.00359 0.00423 0.00023
F4 0.00287 -0.00010 0.00277
F5 -0.00061 -0.00028 -0.00009
F6 -0.00031 0.00019 -0.00065
F7 -0.00105 0.00077 -0.00191
F8 0.00036 -0.00043 -0.00053
F9 -0.00016 -0.00030 0.00142
F10 0.00081 -0.00008 0.00042
F11 0.00274 0.00749 -0.00060
F12 -0.00015 -0.00037 -0.00387
F13 -0.00106 0.00015 -0.00097
F14 -0.00101 -0.00008 -0.00068
F15 0.00196 -0.00043 0.00115
F16 0.06652 0.04210 -0.00721
F17 -0.00197 0.00062 0.00126
F18 -0.00016 -0.00020 0.00012
F19 -0.00159 -0.00014 -0.00003
F20 -0.00944 -0.00285 0.00366
F21 -0.00142 -0.00068 -0.00184
F22 -0.00012 0.00032 -0.00029
F23 -0.00136 -0.00021 -0.00094
F24 -0.00319 0.00052 -0.00020
F25 -0.00224 -0.00498 -0.00926
F26 0.00385 -0.00129 0.00618
F27 -0.00059 -0.00033 -0.00032
F28 -0.00120 -0.00180 0.00046
F29 0.00080 0.00060 -0.00067
F30 0.00014 0.00047 0.00176
F31 -0.00192 0.00151 0.00045
F32 -0.02026 -0.00120 0.00746
F33 0.00086 0.00034 0.00075
F34 -0.00441 0.00365 0.00666
F35 -0.00085 -0.00019 -0.00009
F36 -0.00084 0.00023 -0.00035
F37 0.00158 0.00044 0.00145
F38 -0.00016 -0.00029 0.00059
F39 -0.00001 -0.00008 -0.00045
F40 -0.00723 0.00373 -0.00573
F41 -0.00082 -0.00015 0.00054
F42 -0.00003 -0.00003 0.00004
F43 -0.00146 0.00051 0.00138
F44 -0.00106 0.00001 0.00011
Mg1 0.00310 -0.00445 -0.00170
Mg2 0.00403 0.00056 -0.00125
Mg3 -0.00056 -0.00002 0.00266
Mg4 0.00197 0.00034 0.00342
Sc1 0.00083 0.00057 -0.00077
Sc2 0.00262 0.00086 0.00392
Sc3 0.00069 -0.00047 -0.00262
Sc4 0.01653 -0.01016 -0.00417
In1 -0.00161 -0.00057 -0.00185
In2 -0.00018 -0.00005 0.00220
In3 -0.02920 -0.01971 0.00400
In4 0.00581 0.00171 -0.00188
Sm1 -0.02483 -0.01971 -0.00001
Sm2 0.00120 -0.00043 0.00136
Sm3 -0.00079 0.00009 -0.00539
Sm4 0.00256 0.00038 0.00062

F18 moved by 0.00000 0.01500 0.00000; energy -103174.482194
F1 0.00043 -0.00006 0.00079
F2 0.00479 -0.00286 -0.00215
F3 -0.00123 0.00029 -0.00020
F4 -0.00067 -0.00051 -0.00060
F5 0.00172 -0.00005 -0.00034
F6 0.00114 0.00012 -0.00006
F7 0.00036 -0.00004 0.00008
F8 -0.00016 0.00004 0.00011
F9 0.00041 0.00008 0.00013
F10 -0.00148 0.00120 0.00031
F11 -0.00156 0.00072 0.00006
F12 -0.00701 -0.00182 -0.00667
F13 0.00077 0.00032 -0.00073
F14 0.00040 -0.00045 -0.00033
F15 0.00356 -0.00057 0.00245
F16 -0.00030 -0.00118 -0.00029
F17 -0.00229 0.00311 0.00560
F18 0.00483 -0.04828 0.03182
F19 -0.00006 -0.00063 0.00031
F20 0.00400 0.00166 -0.00957
F21 0.00213 -0.00089 -0.00243
F22 0.00180 0.00066 -0.00040
F23 0.00053 -0.00007 0.00090
F24 -0.00042 0.00121 -0.00055
F25 -0.00035 0.00004 -0.00017
F26 -0.00029 0.00062 -0.00042
F27 0.00033 -0.00105 0.00014
F28 -0.00006 -0.00004 0.00002
F29 0.00023 -0.00021 -0.00010
F30 -0.00077 -0.00026 -0.00023
F31 0.00110 -0.00006 -0.00013
F32 0.00001 0.00005 -0.00007
F33 0.00363 0.00018 0.00193
F34 -0.00261 0.00193 -0.00255
F35 -0.00804 0.00135 -0.00387
F36 0.00800 0.00486 0.00337
F37 0.00285 0.00101 0.00181
F38 -0.01949 0.01079 -0.01000
F39 -0.00281 0.00644 0.01788
F40 -0.00008 0.00072 -0.00116
F41 -0.00088 0.00115 0.00116
F42 -0.00018 0.00407 -0.00121
F43 -0.00074 0.00740 -0.00121
F44 0.00058 0.00084 -0.00004
Mg1 0.00030 0.00008 0.00024
Mg2 0.00558 0.00821 0.01238
Mg3 -0.00003 -0.00022 -0.00011
Mg4 0.00124 -0.00242 -0.00082
Sc1 -0.00532 0.00077 -0.00171
Sc2 0.00859 0.02547 -0.03390
Sc3 -0.00157 -0.00827 -0.00166
Sc4 0.00306 -0.00716 0.00501
In1 0.00513 0.00269 -0.00009
In2 -0.00278 0.00032 -0.00062
In3 0.00270 -0.00003 0.00084
In4 -0.00282 -0.00037 -0.00059
Sm1 0.00203 0.00220 0.00317
Sm2 -0.00343 0.00232 -0.00151
Sm3 -0.00194 -0.01558 -0.00410
Sm4 -0.00290 0.00015 0.00006

F18 moved by 0.00000 -0.01500 0.00000; energy -103174.482184
F1 0.00050 -0.00016 0.00087
F2 -0.00495 0.00211 0.00213
F3 -0.00116 -0.00010 0.00036
F4 -0.00025 0.00073 -0.00106
F5 0.00140 -0.00028 -0.00021
F6 0.00121 0.00007 -0.00009
F7 0.00046 -0.00003 0.00020
F8 0.00017 0.00012 -0.00001
F9 0.00040 -0.00001 0.00014
F10 -0.00089 -0.00139 -0.00016
F11 -0.00157 -0.00040 0.00049
F12 0.00075 0.00089 0.00216
F13 0.00030 -0.00072 -0.00051
F14 0.00090 0.00046 -0.00045
F15 0.00272 -0.00040 0.00210
F16 -0.00100 -0.00067 0.00024
F17 0.00121 -0.00273 -0.00428
F18 -0.00413 0.04954 -0.03277
F19 -0.00018 0.00103 0.00179
F20 -0.00534 -0.00159 0.01043
F21 -0.00209 0.00019 0.00253
F22 0.00134 -0.00035 -0.00016
F23 0.00039 0.00028 0.00075
F24 0.00036 -0.00050 0.00049
F25 -0.00046 -0.00011 -0.00010
F26 -0.00064 -0.00084 -0.00126
F27 0.00097 -0.00081 -0.00009
F28 0.00006 -0.00014 0.00008
F29 -0.00025 0.00005 0.00000
F30 -0.00005 0.00033 -0.00006
F31 0.00129 -0.00013 -0.00003
F32 -0.00001 0.00013 -0.00003
F33 -0.00496 0.00172 -0.00200
F34 -0.00370 -0.00097 -0.00198
F35 0.00941 -0.00129 0.00312
F36 -0.00683 -0.00446 -0.00453
F37 0.00345 -0.00004 0.00275
F38 0.01598 -0.01103 0.01029
F39 0.00156 -0.00649 -0.01750
F40 0.00032 -0.00111 -0.00096
F41 0.00067 -0.00155 0.00095
F42 -0.00088 -0.00450 0.00238
F43 0.00084 -0.00685 0.00135
F44 0.00072 0.00102 0.00009
Mg1 -0.00030 -0.00008 -0.00024
Mg2 -0.00584 -0.00987 -0.01298
Mg3 0.00004 0.00022 0.00011
Mg4 -0.00126 0.00378 0.00083
Sc1 -0.00207 -0.00051 -0.00396
Sc2 -0.00120 -0.02585 0.03925
Sc3 -0.00594 0.00801 -0.00401
Sc4 0.00437 0.00691 0.00056
In1 0.00054 -0.00350 0.00130
In2 -0.00289 0.00050 -0.00060
In3 0.00296 0.00085 0.00040
In4 -0.00283 -0.00045 -0.00064
Sm1 0.00413 -0.00336 -0.00223
Sm2 -0.00270 -0.00349 0.00057
Sm3 0.00822 0.01685 0.00517
Sm4 -0.00327 0.00100 -0.00102

F18 moved by -0.00347 0.00000 0.01459; energy -103174.480635
F1 0.00057 -0.00017 0.00097
F2 -0.01937 -0.00322 0.00372
F3 -0.00141 -0.00037 0.00150
F4 -0.00286 0.00067 -0.00187
F5 0.00133 -0.00033 0.00062
F6 0.00180 0.00011 -0.00028
F7 0.00077 -0.00001 0.00044
F8 0.00054 0.00022 -0.00027
F9 0.00074 -0.00001 0.00037
F10 0.00047 -0.00056 -0.00075
F11 -0.00433 0.00001 0.00218
F12 0.00755 0.00282 0.01477
F13 -0.00106 -0.00102 0.00070
F14 -0.00089 0.00066 0.00091
F15 0.00165 -0.00031 0.00142
F16 -0.00197 -0.00112 0.00145
F17 -0.00581 0.00899 0.01178
F18 -0.01727 0.02864 -0.26556
F19 0.00116 0.00092 0.00952
F20 -0.01258 -0.01242 0.02316
F21 -0.00807 0.00038 0.01108
F22 0.00296 0.00018 -0.00134
F23 0.00134 0.00012 0.00121
F24 0.00118 0.00023 0.00162
F25 -0.00051 -0.00008 -0.00004
F26 0.00059 -0.00026 0.00057
F27 0.00145 -0.00120 -0.00037
F28 0.00061 -0.00020 0.00030
F29 0.00049 -0.00006 -0.00049
F30 0.00073 0.00004 0.00015
F31 0.00180 -0.00015 0.00020
F32 0.00057 0.00019 0.00031
F33 0.00228 0.00131 -0.00238
F34 -0.00482 -0.00048 -0.00597
F35 0.01173 -0.00466 -0.00047
F36 0.00835 0.00590 -0.00130
F37 0.00422 0.00017 0.00382
F38 0.01181 -0.00929 -0.00337
F39 -0.00204 0.02112 0.01546
F40 -0.00075 -0.00016 0.00584
F41 -0.00130 0.00009 -0.00361
F42 -0.00191 -0.01013 -0.00022
F43 -0.00020 -0.00142 -0.00313
F44 0.00105 0.00109 0.00047
Mg1 -0.00146 -0.00006 -0.00128
Mg2 0.02392 0.00662 0.07146
Mg3 -0.00073 0.00017 0.00060
Mg4 0.00665 -0.00026 -0.00273
Sc1 0.00386 -0.00072 -0.01163
Sc2 -0.00988 -0.03510 0.12261
Sc3 -0.00797 0.00091 0.00175
Sc4 0.00854 0.00297 -0.00287
In1 -0.00041 -0.00139 0.00544
In2 -0.00424 0.00041 -0.00010
In3 0.00308 0.00072 -0.00226
In4 -0.00441 -0.00048 -0.00184
Sm1 0.01386 -0.00190 -0.01813
Sm2 -0.00616 -0.00132 0.00705
Sm3 -0.00191 0.00226 0.01312
Sm4 -0.00335 0.00090 -0.00430

F18 moved by 0.00347 0.00000 -0.01459; energy -103174.480641
F1 0.00036 -0.00004 0.00069
F2 0.01968 0.00257 -0.00374
F3 -0.00102 0.00057 -0.00137
F4 0.00192 -0.00045 0.00015
F5 0.00182 0.00001 -0.00117
F6 0.00054 0.00009 0.00013
F7 0.00003 -0.00006 -0.00018
F8 -0.00054 -0.00005 0.00038
F9 0.00007 0.00008 -0.00009
F10 -0.00282 0.00037 0.00090
F11 0.00120 0.00034 -0.00166
F12 -0.01413 -0.00392 -0.01966
F13 0.00216 0.00064 -0.00195
F14 0.00222 -0.00066 -0.00169
F15 0.00466 -0.00067 0.00317
F16 0.00064 -0.00077 -0.00152
F17 0.00474 -0.00844 -0.01042
F18 0.01413 -0.03221 0.26791
F19 -0.00136 -0.00054 -0.00741
F20 0.01106 0.01203 -0.02179
F21 0.00833 -0.00111 -0.01119
F22 0.00014 0.00014 0.00080
F23 -0.00043 0.00010 0.00042
F24 -0.00120 0.00048 -0.00172
F25 -0.00031 0.00001 -0.00026
F26 -0.00153 0.00005 -0.00220
F27 -0.00017 -0.00066 0.00043
F28 -0.00063 0.00002 -0.00020
F29 -0.00050 -0.00011 0.00038
F30 -0.00155 0.00003 -0.00040
F31 0.00058 -0.00003 -0.00036
F32 -0.00059 -0.00001 -0.00041
F33 -0.00349 0.00058 0.00241
F34 -0.00146 0.00146 0.00137
F35 -0.01055 0.00474 -0.00044
F36 -0.00741 -0.00561 -0.00002
F37 0.00205 0.00081 0.00069
F38 -0.01494 0.00892 0.00422
F39 0.00071 -0.02172 -0.01500
F40 0.00100 -0.00026 -0.00798
F41 0.00107 -0.00047 0.00578
F42 0.00086 0.00997 0.00154
F43 0.00029 0.00217 0.00315
F44 0.00026 0.00076 -0.00042
Mg1 0.00150 0.00006 0.00129
Mg2 -0.02073 -0.00715 -0.06471
Mg3 0.00073 -0.00018 -0.00059
Mg4 -0.00674 0.00159 0.00267
Sc1 -0.01143 0.00098 0.00594
Sc2 0.01762 0.03931 -0.12823
Sc3 0.00062 -0.00119 -0.00735
Sc4 -0.00120 -0.00319 0.00869
In1 0.00602 0.00060 -0.00424
In2 -0.00140 0.00041 -0.00113
In3 0.00263 0.00009 0.00351
In4 -0.00123 -0.00034 0.00063
Sm1 -0.00764 0.00073 0.01931
Sm2 0.00016 0.00018 -0.00808
Sm3 0.00804 -0.00127 -0.01239
Sm4 -0.00286 0.00025 0.00338

F18 moved by 0.01454 -0.00368 -0.00001; energy -103174.482039
F1 0.00126 -0.00013 0.00116
F2 0.00964 0.00387 -0.01284
F3 -0.00055 0.00000 0.00005
F4 0.00130 -0.00012 -0.00257
F5 0.00226 0.00001 -0.00020
F6 0.00320 0.00052 -0.00021
F7 0.00129 0.00000 0.00059
F8 0.00185 0.00011 -0.00015
F9 0.00133 -0.00001 0.00081
F10 0.00053 -0.00093 -0.00014
F11 -0.00183 -0.00016 0.00008
F12 -0.00500 -0.00113 -0.00267
F13 0.00013 0.00027 -0.00118
F14 0.00054 -0.00045 -0.00088
F15 0.00419 -0.00059 0.00151
F16 -0.00041 -0.00067 -0.00020
F17 -0.00225 -0.00190 -0.00278
F18 -0.06702 0.01628 -0.04070
F19 -0.00098 0.00035 0.00229
F20 -0.00304 0.00295 -0.00379
F21 -0.00385 0.00000 0.00087
F22 0.00324 0.00060 -0.00050
F23 0.00171 0.00035 0.00242
F24 -0.00216 0.00013 0.00058
F25 0.00028 -0.00012 -0.00013
F26 -0.00024 -0.00037 0.00057
F27 0.00249 -0.00205 -0.00015
F28 0.00113 -0.00031 0.00023
F29 0.00209 0.00026 -0.00035
F30 0.00072 0.00008 0.00141
F31 0.00236 -0.00011 0.00021
F32 0.00105 0.00006 0.00012
F33 0.00504 0.00364 0.00287
F34 -0.00406 0.00079 -0.00380
F35 0.01412 -0.00807 0.00740
F36 0.00501 0.00679 0.00308
F37 0.00396 -0.00002 0.00392
F38 0.01399 -0.01806 0.01445
F39 -0.00602 -0.00250 -0.00461
F40 -0.00061 -0.00022 -0.00209
F41 -0.00037 -0.00128 -0.00026
F42 -0.00319 -0.00122 0.00081
F43 -0.00383 -0.00110 -0.00044
F44 0.00144 0.00120 0.00027
Mg1 -0.00172 -0.00022 -0.00117
Mg2 0.02015 0.00156 0.03008
Mg3 -0.00270 0.00018 -0.00004
Mg4 0.00239 0.00162 0.00198
Sc1 -0.00317 -0.00015 0.00082
Sc2 0.02229 -0.00275 0.00427
Sc3 -0.00308 0.00291 -0.00363
Sc4 0.00835 0.00054 0.00453
In1 -0.00587 0.00026 -0.00023
In2 -0.00735 0.00035 -0.00059
In3 0.00112 0.00056 -0.00007
In4 -0.00587 -0.00042 -0.00217
Sm1 0.00331 -0.00087 0.00411
Sm2 -0.01211 -0.00195 -0.00040
Sm3 0.00763 0.00085 -0.00076
Sm4 -0.00412 0.00078 -0.00178

F18 moved by -0.01454 0.00368 0.00001; energy -103174.482035
F1 -0.00033 -0.00009 0.00050
F2 -0.00944 -0.00443 0.01243
F3 -0.00182 0.00018 0.00011
F4 -0.00226 0.00035 0.00094
F5 0.00087 -0.00034 -0.00035
F6 -0.00083 -0.00033 0.00006
F7 -0.00047 -0.00007 -0.00031
F8 -0.00185 0.00006 0.00026
F9 -0.00052 0.00008 -0.00054
F10 -0.00288 0.00075 0.00029
F11 -0.00130 0.00048 0.00047
F12 -0.00120 0.00019 -0.00179
F13 0.00093 -0.00066 -0.00007
F14 0.00076 0.00045 0.00010
F15 0.00210 -0.00038 0.00303
F16 -0.00089 -0.00118 0.00015
F17 0.00120 0.00229 0.00404
F18 0.06760 -0.01634 0.03750
F19 0.00073 0.00005 -0.00018
F20 0.00180 -0.00294 0.00454
F21 0.00386 -0.00070 -0.00077
F22 -0.00011 -0.00028 -0.00006
F23 -0.00078 -0.00013 -0.00076
F24 0.00208 0.00058 -0.00065
F25 -0.00108 0.00005 -0.00014
F26 -0.00068 0.00015 -0.00223
F27 -0.00118 0.00018 0.00020
F28 -0.00113 0.00013 -0.00012
F29 -0.00210 -0.00043 0.00025
F30 -0.00154 -0.00001 -0.00169
F31 0.00003 -0.00008 -0.00037
F32 -0.00103 0.00012 -0.00022
F33 -0.00646 -0.00185 -0.00300
F34 -0.00222 0.00017 -0.00074
F35 -0.01238 0.00781 -0.00787
F36 -0.00391 -0.00628 -0.00424
F37 0.00234 0.00098 0.00064
F38 -0.01755 0.01837 -0.01443
F39 0.00464 0.00261 0.00545
F40 0.00084 -0.00017 -0.00002
F41 0.00014 0.00088 0.00235
F42 0.00212 0.00075 0.00041
F43 0.00388 0.00180 0.00051
F44 -0.00013 0.00066 -0.00022
Mg1 0.00171 0.00022 0.00117
Mg2 -0.02052 -0.00277 -0.02967
Mg3 0.00270 -0.00018 0.00004
Mg4 -0.00234 -0.00027 -0.00198
Sc1 -0.00420 0.00040 -0.00644
Sc2 -0.01500 0.00266 0.00244
Sc3 -0.00431 -0.00310 -0.00199
Sc4 -0.00094 -0.00080 0.00111
In1 0.01157 -0.00109 0.00146
In2 0.00167 0.00047 -0.00063
In3 0.00451 0.00026 0.00129
In4 0.00021 -0.00040 0.00094
Sm1 0.00284 -0.00027 -0.00324
Sm2 0.00590 0.00075 -0.00054
Sm3 -0.00155 0.00030 0.00174
Sm4 -0.00204 0.00038 0.00082

Mg1 moved by 0.00000 0.01500 0.00000; energy -103174.481802
F1 0.00018 0.00047 0.00182
F2 -0.00052 -0.00035 -0.00013
F3 0.01299 0.01720 -0.00482
F4 -0.00074 0.00069 0.00017
F5 -0.00051 -0.00149 0.00010
F6 0.00127 -0.00085 -0.00035
F7 0.00227 0.00919 0.01008
F8 0.00136 0.00082 -0.00063
F9 0.00009 -0.00351 0.00150
F10 -0.00109 -0.00100 -0.00020
F11 -0.00364 -0.00114 0.00065
F12 -0.00346 0.00100 -0.00321
F13 0.00003 -0.00032 -0.00053
F14 0.00022 0.00063 -0.00013
F15 0.00307 -0.00077 0.00209
F16 0.00402 -0.00033 -0.00112
F17 -0.00104 0.00007 0.00072
F18 -0.00009 0.00028 -0.00116
F19 -0.00024 -0.00002 0.00085
F20 -0.00108 0.00061 0.00065
F21 -0.00064 -0.00038 -0.00037
F22 0.00079 0.00002 -0.00042
F23 0.00030 -0.00384 0.00050
F24 -0.00071 0.00033 -0.00044
F25 -0.00075 -0.00357 0.00129
F26 -0.00068 -0.00404 -0.00122
F27 0.00032 0.00023 0.00048
F28 -0.00390 -0.00318 -0.00245
F29 0.00136 0.00061 -0.00074
F30 0.00140 0.00905 0.00948
F31 0.01474 0.01689 -0.00479
F32 -0.00341 -0.00613 -0.00246
F33 -0.00095 0.00205 0.00043
F34 -0.00322 0.00020 -0.00246
F35 0.00047 0.00005 -0.00037
F36 0.00019 0.00010 -0.00062
F37 0.00281 0.00197 0.00133
F38 -0.00232 -0.00028 0.00013
F39 -0.00085 0.00006 0.00041
F40 -0.00002 -0.00041 -0.00127
F41 -0.00032 -0.00011 0.00095
F42 -0.00088 -0.00030 0.00060
F43 -0.00046 0.00036 -0.00006
F44 0.00541 0.00158 -0.00109
Mg1 -0.05203 -0.10058 -0.00891
Mg2 0.00069 -0.00066 0.00005
Mg3 -0.00103 0.00163 -0.00103
Mg4 0.00069 0.00069 0.00005
Sc1 -0.00270 0.00100 -0.00269
Sc2 0.00483 -0.00032 0.00317
Sc3 -0.00257 -0.00057 -0.00245
Sc4 0.00473 0.00075 0.00296
In1 0.00269 -0.00269 0.00387
In2 -0.00294 -0.00185 0.00276
In3 0.01186 0.04129 0.00014
In4 0.00571 0.04047 -0.00095
Sm1 0.00690 -0.00774 0.00041
Sm2 -0.00280 0.00082 -0.00051
Sm3 0.00338 0.00199 0.00050
Sm4 0.00080 -0.00664 -0.00056

Mg1 moved by -0.00347 0.00000 0.01459; energy -103174.481047
F1 0.00189 0.00025 -0.00429
F2 -0.00078 -0.00039 -0.00089
F3 -0.02152 -0.00505 0.01619
F4 0.00093 0.00046 -0.00597
F5 0.00530 0.00121 -0.00060
F6 0.00111 -0.00333 -0.00335
F7 0.00584 0.00885 0.05449
F8 0.00639 0.00119 -0.00727
F9 0.00146 0.00119 -0.00191
F10 -0.00126 -0.00352 -0.00319
F11 0.00219 0.00154 -0.00006
F12 -0.00496 -0.00095 0.00169
F13 0.00142 0.00001 -0.00105
F14 0.00181 -0.00063 -0.00108
F15 0.00322 -0.00042 -0.00015
F16 0.00136 -0.00262 0.00137
F17 0.00036 0.00041 0.00020
F18 -0.00062 0.00036 -0.00216
F19 0.00046 0.00029 0.00196
F20 0.00051 -0.00064 -0.00030
F21 0.00038 -0.00037 0.00118
F22 -0.00249 -0.00082 -0.00133
F23 -0.00024 0.00018 0.00503
F24 0.00032 0.00034 0.00111
F25 0.00063 0.00112 -0.00225
F26 -0.00114 -0.00003 0.00343
F27 -0.00327 0.00348 -0.00293
F28 -0.00564 0.00064 0.01196
F29 0.00639 0.00102 -0.00738
F30 0.00635 0.01021 0.06105
F31 -0.02017 -0.00572 0.01609
F32 -0.00566 0.00099 0.01183
F33 -0.00459 0.00535 -0.00299
F34 -0.00308 0.00055 -0.00471
F35 -0.00031 0.00001 -0.00009
F36 -0.00045 0.00004 -0.00025
F37 0.00133 0.00002 0.00622
F38 -0.00563 -0.00113 -0.00077
F39 -0.00163 0.00002 0.00069
F40 0.00070 -0.00010 -0.00015
F41 -0.00084 -0.00003 -0.00005
F42 -0.00151 -0.00036 0.00097
F43 -0.00071 0.00031 -0.00082
F44 0.00266 -0.00078 0.00146
Mg1 0.04635 0.00334 -0.19580
Mg2 0.00012 -0.00064 0.00013
Mg3 -0.00375 0.00076 0.00844
Mg4 0.00011 0.00071 0.00012
Sc1 -0.00593 -0.00029 -0.00160
Sc2 0.00775 -0.00035 0.00235
Sc3 0.00032 -0.00060 -0.00326
Sc4 0.00148 -0.00055 0.00408
In1 0.00451 0.00030 0.03495
In2 -0.00127 0.00108 0.03355
In3 0.00304 -0.00928 -0.01093
In4 -0.00247 -0.01007 -0.01230
Sm1 -0.00986 0.00126 -0.00193
Sm2 0.00144 -0.00120 0.00165
Sm3 0.00764 -0.00004 0.00259
Sm4 -0.01601 0.00240 -0.00296

Mg1 moved by 0.01454 -0.00368 -0.00001; energy -103174.481593
F1 0.00027 -0.00033 0.00565
F2 -0.00428 -0.00024 -0.00089
F3 0.04179 0.00616 -0.01110
F4 -0.00064 -0.00013 0.00404
F5 -0.00496 -0.00276 0.00105
F6 0.00333 -0.00042 0.00012
F7 0.01096 -0.00053 0.00639
F8 0.00412 0.00050 0.00051
F9 0.00353 -0.00081 0.00469
F10 0.00100 -0.00058 0.00029
F11 -0.00806 -0.00242 0.00160
F12 -0.01038 -0.00113 -0.00884
F13 -0.00306 -0.00080 0.00001
F14 -0.00318 0.00132 0.00054
F15 0.00179 -0.00030 0.00249
F16 -0.00401 0.00263 0.00127
F17 -0.00413 -0.00041 0.00126
F18 -0.00147 0.00047 -0.00290
F19 -0.00279 0.00028 -0.00027
F20 -0.00449 0.00131 0.00133
F21 -0.00587 -0.00054 -0.00172
F22 0.00108 -0.00026 -0.00103
F23 0.00027 -0.00066 -0.00288
F24 -0.00591 0.00017 -0.00178
F25 0.00274 -0.00088 0.00441
F26 -0.00062 -0.00087 -0.00452
F27 0.00111 -0.00064 -0.00104
F28 0.02031 0.00215 -0.00065
F29 0.00413 0.00031 0.00040
F30 0.00996 -0.00052 0.00562
F31 0.04085 0.00416 -0.01005
F32 0.02038 0.00192 -0.00074
F33 -0.00014 0.00119 -0.00109
F34 -0.00449 0.00068 -0.00203
F35 -0.00160 0.00073 -0.00109
F36 -0.00173 -0.00047 -0.00109
F37 -0.00400 -0.00014 -0.00423
F38 -0.00201 -0.00058 -0.00048
F39 -0.00291 0.00076 -0.00032
F40 -0.00256 -0.00011 -0.00238
F41 -0.00171 0.00007 -0.00078
F42 -0.00279 -0.00089 0.00013
F43 -0.00420 0.00046 -0.00081
F44 -0.00267 0.00439 0.00129
Mg1 -0.13903 -0.02589 0.01247
Mg2 0.00604 -0.00072 0.00115
Mg3 -0.00512 0.00060 -0.00477
Mg4 0.00604 0.00063 0.00115
Sc1 0.00686 0.00071 -0.00305
Sc2 0.01350 0.00044 0.01014
Sc3 0.00605 0.00018 0.00444
Sc4 0.01426 0.00045 0.00258
In1 -0.00422 0.00027 0.00040
In2 -0.00979 0.00109 -0.00068
In3 -0.00988 0.00723 -0.00064
In4 -0.01529 0.00650 -0.00188
Sm1 0.02920 -0.00188 -0.00452
Sm2 -0.00025 -0.00111 0.00362
Sm3 0.00585 0.00005 0.00457
Sm4 0.02283 -0.00083 -0.00535

Mg2 moved by 0.01454 -0.00368 -0.00001; energy -103174.481030
F1 -0.00096 -0.00008 0.00037
F2 0.00773 -0.00067 0.00472
F3 -0.00654 0.00108 0.00052
F4 -0.00615 0.00059 -0.00519
F5 0.00063 -0.00123 -0.00195
F6 -0.00434 -0.00103 0.00034
F7 -0.00235 -0.00024 -0.00151
F8 -0.00414 -0.00014 0.00015
F9 -0.00165 0.00015 -0.00133
F10 -0.00399 0.00010 -0.00067
F11 -0.00718 0.00249 0.00224
F12 -0.00350 -0.00066 0.00065
F13 0.00389 -0.00126 0.00021
F14 0.00348 0.00158 -0.00088
F15 0.00270 -0.00035 0.00510
F16 -0.00523 -0.00432 0.00064
F17 0.03288 -0.02187 -0.00822
F18 0.02091 0.00343 0.02406
F19 0.02260 -0.00752 0.03080
F20 0.02786 0.00835 -0.00510
F21 0.00771 -0.00092 0.00538
F22 -0.00240 -0.00141 0.00111
F23 -0.00487 -0.00098 -0.00339
F24 0.01299 0.00364 -0.00146
F25 -0.00318 0.00022 -0.00184
F26 -0.00189 -0.00003 -0.00113
F27 -0.00452 0.00232 0.00099
F28 -0.00421 0.00061 0.00000
F29 -0.00419 -0.00082 -0.00012
F30 -0.00247 -0.00010 -0.00161
F31 -0.00164 -0.00019 -0.00083
F32 -0.00407 0.00032 0.00004
F33 -0.00250 0.00078 -0.00135
F34 -0.00449 -0.00003 -0.00666
F35 0.03912 -0.02116 -0.00902
F36 0.02651 0.01105 -0.00651
F37 0.00169 0.00261 -0.00219
F38 -0.00252 0.00065 -0.00170
F39 0.00232 -0.00164 0.00000
F40 0.00283 -0.00065 0.00603
F41 0.00252 0.00178 0.00860
F42 0.00273 0.00108 0.00117
F43 0.01308 0.00228 -0.00120
F44 -0.00137 0.00098 -0.00143
Mg1 0.00622 0.00067 0.00159
Mg2 -0.20118 0.03555 -0.01407
Mg3 0.00620 -0.00068 0.00160
Mg4 -0.00877 0.00028 -0.00607
Sc1 -0.01530 0.00366 0.00352
Sc2 -0.00745 -0.00156 0.00921
Sc3 -0.01251 -0.01382 -0.00729
Sc4 -0.00532 -0.00859 -0.00142
In1 0.01269 -0.00047 0.00610
In2 0.00793 0.00045 -0.00062
In3 0.01392 -0.00006 0.00056
In4 0.00686 -0.00006 0.00467
Sm1 0.03141 0.00086 -0.01767
Sm2 0.02473 0.00560 -0.01860
Sm3 0.00132 0.00088 0.00555
Sm4 -0.00460 -0.00154 0.00512

Mg2 moved by -0.01454 0.00368 0.00001; energy -103174.481027
F1 0.00190 -0.00014 0.00129
F2 -0.00777 -0.00005 -0.00478
F3 0.00416 -0.00090 -0.00037
F4 0.00528 -0.00038 0.00356
F5 0.00255 0.00091 0.00140
F6 0.00668 0.00122 -0.00048
F7 0.00316 0.00017 0.00179
F8 0.00415 0.00030 -0.00004
F9 0.00246 -0.00008 0.00161
F10 0.00162 -0.00031 0.00082
F11 0.00403 -0.00217 -0.00169
F12 -0.00282 -0.00032 -0.00526
F13 -0.00282 0.00088 -0.00146
F14 -0.00217 -0.00160 0.00011
F15 0.00361 -0.00062 -0.00049
F16 0.00392 0.00249 -0.00070
F17 -0.03659 0.02547 0.01089
F18 -0.02035 -0.00319 -0.02661
F19 -0.02308 0.00797 -0.02786
F20 -0.03046 -0.00963 0.00646
F21 -0.00767 0.00022 -0.00535
F22 0.00557 0.00172 -0.00167
F23 0.00576 0.00118 0.00502
F24 -0.01305 -0.00292 0.00139
F25 0.00237 -0.00029 0.00156
F26 0.00096 -0.00019 -0.00054
F27 0.00582 -0.00417 -0.00093
F28 0.00420 -0.00079 0.00010
F29 0.00418 0.00066 0.00002
F30 0.00165 0.00017 0.00134
F31 0.00403 0.00000 0.00067
F32 0.00407 -0.00015 -0.00015
F33 0.00118 0.00109 0.00131
F34 -0.00182 0.00099 0.00210
F35 -0.03417 0.01808 0.00679
F36 -0.02494 -0.00976 0.00493
F37 0.00462 -0.00162 0.00675
F38 -0.00065 -0.00096 0.00227
F39 -0.00364 0.00163 0.00076
F40 -0.00261 0.00025 -0.00815
F41 -0.00274 -0.00216 -0.00647
F42 -0.00381 -0.00148 0.00005
F43 -0.01301 -0.00160 0.00128
F44 0.00269 0.00088 0.00147
Mg1 -0.00622 -0.00067 -0.00158
Mg2 0.20089 -0.03649 0.01348
Mg3 -0.00620 0.00068 -0.00160
Mg4 0.00876 0.00108 0.00606
Sc1 0.00784 -0.00344 -0.00934
Sc2 0.01495 0.00177 -0.00341
Sc3 0.00502 0.01335 0.00162
Sc4 0.01279 0.00848 0.00712
In1 -0.00702 -0.00036 -0.00494
In2 -0.01361 0.00037 -0.00061
In3 -0.00825 0.00088 0.00069
In4 -0.01252 -0.00075 -0.00586
Sm1 -0.02552 -0.00206 0.01891
Sm2 -0.03063 -0.00666 0.01736
Sm3 0.00491 0.00031 -0.00460
Sm4 -0.00164 0.00268 -0.00605

Mg2 moved by -0.00347 0.00000 0.01459; energy -103174.480708
F1 0.00002 0.00000 -0.00194
F2 0.00653 0.00041 -0.01052
F3 0.00102 -0.00026 -0.00048
F4 0.00058 -0.00011 0.00361
F5 -0.00369 -0.00310 -0.00161
F6 0.00339 0.00045 -0.00064
F7 0.00113 0.00001 0.00128
F8 0.00028 0.00019 -0.00005
F9 -0.00019 0.00002 -0.00100
F10 -0.00239 0.00021 0.00061
F11 0.00223 -0.00089 -0.00069
F12 -0.00471 -0.00102 -0.01048
F13 0.00117 -0.00279 -0.00378
F14 0.00135 0.00357 -0.00552
F15 0.00156 0.00005 -0.00594
F16 0.00203 0.00091 -0.00054
F17 -0.01544 0.01196 0.01684
F18 0.02656 0.01084 0.06519
F19 0.02943 -0.01121 0.07369
F20 -0.01597 -0.00862 0.01431
F21 0.00665 -0.00113 -0.01052
F22 0.00539 0.00122 -0.00126
F23 0.00152 0.00033 0.00528
F24 -0.00506 0.00106 0.00508
F25 0.00031 -0.00008 0.00100
F26 -0.00090 -0.00022 -0.00360
F27 0.00334 -0.00277 -0.00050
F28 0.00004 -0.00009 0.00019
F29 0.00004 -0.00008 0.00008
F30 -0.00100 0.00005 -0.00127
F31 -0.00002 -0.00040 0.00046
F32 0.00028 -0.00002 -0.00015
F33 -0.00358 0.00073 -0.00043
F34 -0.00200 0.00083 0.00415
F35 -0.01402 0.00809 0.01350
F36 -0.01378 -0.01086 0.01557
F37 0.00430 0.00013 0.00873
F38 -0.00679 0.00276 -0.00106
F39 0.00006 -0.00355 -0.00474
F40 0.00126 0.00090 -0.00505
F41 0.00102 -0.00128 -0.00299
F42 0.00012 0.00237 -0.00255
F43 -0.00500 -0.00035 0.00511
F44 -0.00228 0.00113 -0.00038
Mg1 -0.00032 -0.00011 0.00002
Mg2 0.03388 -0.00008 -0.24527
Mg3 -0.00032 0.00011 0.00002
Mg4 -0.00398 0.00067 0.00928
Sc1 -0.00144 0.00680 0.03932
Sc2 0.00579 -0.00654 0.04481
Sc3 -0.00627 0.00048 -0.01191
Sc4 0.00118 -0.00074 -0.00636
In1 0.00687 -0.00083 -0.00112
In2 -0.00609 0.00044 0.00078
In3 -0.00042 0.00038 0.00200
In4 0.00122 0.00001 -0.00237
Sm1 -0.02137 0.00052 0.00698
Sm2 -0.02739 -0.00167 0.00615
Sm3 0.01001 0.00253 0.00086
Sm4 0.00387 -0.00137 -0.00014

Sc1 moved by 0.00000 0.01500 0.00000; energy -103174.480507
F1 -0.00164 -0.00540 -0.00130
F2 0.00083 0.01571 -0.00068
F3 -0.00151 0.00014 0.00010
F4 -0.00065 0.00025 -0.00115
F5 0.00683 0.01833 -0.00485
F6 0.00181 0.00106 0.00026
F7 0.00031 -0.00024 0.00039
F8 0.00000 -0.00034 0.00000
F9 -0.00028 0.00138 -0.00126
F10 -0.00144 -0.00005 -0.00003
F11 -0.00161 -0.00001 0.00035
F12 -0.00333 -0.00019 -0.00218
F13 -0.01488 0.06439 0.00545
F14 0.00859 0.04905 -0.00941
F15 -0.01208 0.01624 -0.01228
F16 -0.00117 -0.00120 0.00002
F17 -0.00074 0.00220 0.00176
F18 -0.00002 0.00083 -0.00195
F19 -0.00379 0.02614 0.03809
F20 -0.00296 -0.00128 -0.00071
F21 -0.00076 0.01476 -0.00005
F22 0.00179 -0.00003 -0.00181
F23 0.00053 0.00200 0.00426
F24 0.00029 -0.00577 0.00317
F25 -0.00047 0.00000 -0.00019
F26 -0.00047 -0.00026 -0.00081
F27 0.00167 -0.00197 0.00080
F28 0.00066 0.00028 -0.00012
F29 -0.00032 -0.00012 -0.00022
F30 -0.00062 -0.00017 -0.00033
F31 -0.00007 -0.00383 0.00044
F32 -0.00077 0.00033 0.00016
F33 -0.00100 0.00089 -0.00002
F34 -0.00334 0.00022 -0.00253
F35 0.00147 -0.00138 -0.00187
F36 0.00112 0.00187 -0.00119
F37 0.00342 -0.00096 0.00317
F38 -0.00123 0.00020 0.00006
F39 -0.00417 -0.00066 0.00176
F40 -0.00085 -0.00834 -0.00230
F41 -0.00118 -0.00723 0.00385
F42 0.00468 0.00001 -0.00188
F43 0.00004 -0.00016 0.00003
F44 0.01073 -0.00030 -0.00338
Mg1 0.00083 0.00087 -0.00024
Mg2 0.00274 -0.00451 0.00758
Mg3 -0.00023 -0.00044 0.00043
Mg4 0.00227 0.04581 0.00013
Sc1 -0.00291 -0.27371 -0.01642
Sc2 0.00386 -0.00914 0.00296
Sc3 -0.00461 0.00369 -0.00468
Sc4 0.00183 0.00571 0.00143
In1 0.00323 -0.00037 0.00098
In2 -0.00218 0.00218 0.00143
In3 0.00331 0.00023 0.00042
In4 0.00660 -0.01194 -0.00176
Sm1 0.00525 -0.00297 0.00070
Sm2 -0.00397 -0.00885 -0.00517
Sm3 0.00308 0.00284 0.00107
Sm4 -0.00252 0.07419 -0.00046

Sc1 moved by 0.00000 -0.01500 0.00000; energy -103174.480513
F1 0.00244 0.00520 0.00282
F2 -0.00090 -0.01636 0.00052
F3 -0.00088 0.00006 0.00005
F4 -0.00028 -0.00003 -0.00053
F5 -0.00265 -0.01805 0.00384
F6 0.00060 -0.00080 -0.00037
F7 0.00050 0.00017 -0.00011
F8 0.00000 0.00049 0.00010
F9 0.00112 -0.00131 0.00153
F10 -0.00090 -0.00014 0.00019
F11 -0.00149 0.00038 0.00020
F12 -0.00301 -0.00080 -0.00238
F13 0.01437 -0.05589 -0.00610
F14 -0.00785 -0.05771 0.00945
F15 0.01789 -0.01672 0.01648
F16 -0.00013 -0.00068 -0.00007
F17 -0.00036 -0.00171 -0.00053
F18 0.00022 -0.00045 -0.00015
F19 0.00355 -0.02518 -0.03651
F20 0.00163 0.00119 0.00150
F21 0.00108 -0.01544 0.00015
F22 0.00132 0.00042 0.00124
F23 0.00043 -0.00177 -0.00255
F24 -0.00034 0.00645 -0.00307
F25 -0.00033 -0.00008 -0.00008
F26 -0.00045 0.00005 -0.00084
F27 -0.00035 0.00003 -0.00076
F28 -0.00067 -0.00046 0.00023
F29 0.00031 -0.00003 0.00012
F30 -0.00020 0.00024 0.00006
F31 0.00242 0.00373 -0.00059
F32 0.00078 -0.00015 -0.00026
F33 -0.00030 0.00096 -0.00003
F34 -0.00293 0.00074 -0.00199
F35 -0.00015 0.00126 0.00106
F36 -0.00006 -0.00137 -0.00004
F37 0.00284 0.00193 0.00146
F38 -0.00191 -0.00049 0.00050
F39 0.00292 0.00058 -0.00101
F40 0.00123 0.00794 0.00036
F41 0.00099 0.00685 -0.00198
F42 -0.00564 -0.00031 0.00306
F43 0.00005 0.00087 0.00006
F44 -0.00961 0.00195 0.00347
Mg1 -0.00081 -0.00088 0.00023
Mg2 -0.00265 0.00317 -0.00741
Mg3 0.00018 0.00045 -0.00044
Mg4 -0.00293 -0.04444 0.00015
Sc1 -0.00368 0.27209 0.01111
Sc2 0.00383 0.00938 0.00257
Sc3 -0.00278 -0.00399 -0.00090
Sc4 0.00546 -0.00600 0.00400
In1 0.00245 -0.00046 0.00025
In2 -0.00345 -0.00139 -0.00255
In3 0.00232 0.00059 0.00080
In4 -0.01235 0.01117 0.00053
Sm1 0.00102 0.00184 0.00035
Sm2 -0.00219 0.00771 0.00385
Sm3 0.00302 -0.00167 -0.00010
Sm4 -0.00273 -0.07312 -0.00094

Sc1 moved by -0.00347 0.00000 0.01459; energy -103174.480110
F1 -0.00045 -0.00106 0.00845
F2 0.00393 0.00022 0.02185
F3 -0.00165 -0.00011 0.00025
F4 -0.00163 0.00018 -0.00293
F5 -0.01088 -0.00559 0.02426
F6 -0.00379 -0.00293 -0.00327
F7 0.00000 -0.00020 -0.00331
F8 -0.00188 0.00044 0.00025
F9 0.00012 -0.00066 0.00673
F10 -0.00085 -0.00036 -0.00002
F11 -0.00413 0.00031 0.00121
F12 -0.00155 -0.00009 0.00491
F13 -0.00812 0.00865 0.01775
F14 -0.00758 -0.00752 0.02002
F15 0.05056 -0.00913 0.06449
F16 -0.00179 -0.00152 0.00028
F17 -0.00835 0.00510 -0.00344
F18 0.00403 0.00167 -0.01070
F19 -0.01270 0.03498 0.12086
F20 -0.00868 -0.00371 -0.00298
F21 -0.01082 -0.00106 0.02481
F22 0.00248 -0.00431 -0.00570
F23 0.00139 -0.00153 -0.01376
F24 -0.00083 0.00023 -0.00412
F25 -0.00134 0.00019 -0.00206
F26 0.00047 -0.00009 0.00101
F27 -0.00203 0.00422 -0.00349
F28 0.00227 -0.00043 -0.00064
F29 -0.00156 -0.00036 0.00028
F30 0.00047 0.00019 0.00165
F31 0.00599 0.00282 -0.00045
F32 0.00158 0.00014 -0.00040
F33 0.00028 0.00068 -0.00028
F34 -0.00453 0.00036 -0.00630
F35 0.00776 -0.00054 -0.01259
F36 0.00609 0.00143 -0.01328
F37 0.00382 -0.00004 -0.00360
F38 0.00179 -0.00133 -0.00123
F39 0.00359 0.00349 0.00123
F40 -0.00071 -0.00083 0.00426
F41 0.00107 0.00213 -0.00554
F42 0.00433 -0.00459 0.00195
F43 0.00090 0.00040 -0.00465
F44 0.00964 -0.00356 0.00513
Mg1 -0.00279 -0.00011 0.00112
Mg2 0.00901 -0.00111 0.04346
Mg3 0.00500 -0.00009 -0.00024
Mg4 -0.00214 0.00014 -0.00920
Sc1 0.01582 -0.01158 -0.32843
Sc2 -0.03678 -0.00004 -0.00764
Sc3 -0.01012 0.00152 0.02025
Sc4 0.01254 -0.00095 0.00659
In1 0.00283 -0.00046 0.00077
In2 0.00344 0.00185 0.00168
In3 0.00269 0.00052 0.00073
In4 -0.02579 0.00134 -0.00220
Sm1 0.01437 -0.00061 -0.00426
Sm2 0.00150 -0.00256 0.06670
Sm3 -0.00205 0.00101 0.00498
Sm4 -0.00423 -0.00513 -0.02121

Sc1 moved by 0.00347 0.00000 -0.01459; energy -103174.480132
F1 0.00142 0.00084 -0.00672
F2 -0.00605 -0.00094 -0.01819
F3 -0.00075 0.00030 -0.00010
F4 0.00070 0.00004 0.00124
F5 0.01569 0.00616 -0.02545
F6 0.00612 0.00314 0.00316
F7 0.00080 0.00012 0.00358
F8 0.00189 -0.00027 -0.00014
F9 0.00071 0.00072 -0.00644
F10 -0.00150 0.00017 0.00017
F11 0.00101 0.00003 -0.00070
F12 -0.00481 -0.00089 -0.00941
F13 0.00937 -0.00934 -0.01926
F14 0.00907 0.00808 -0.02113
F15 -0.04095 0.00749 -0.05691
F16 0.00047 -0.00035 -0.00034
F17 0.00743 -0.00479 0.00469
F18 -0.00375 -0.00128 0.00867
F19 0.01275 -0.03857 -0.13048
F20 0.00750 0.00375 0.00376
F21 0.01067 0.00032 -0.02482
F22 0.00059 0.00458 0.00514
F23 -0.00055 0.00172 0.01531
F24 0.00079 0.00046 0.00398
F25 0.00052 -0.00026 0.00178
F26 -0.00139 -0.00012 -0.00266
F27 0.00327 -0.00605 0.00357
F28 -0.00228 0.00026 0.00073
F29 0.00155 0.00019 -0.00038
F30 -0.00128 -0.00011 -0.00192
F31 -0.00354 -0.00299 0.00027
F32 -0.00157 0.00003 0.00028
F33 -0.00157 0.00118 0.00024
F34 -0.00175 0.00061 0.00175
F35 -0.00647 0.00061 0.01186
F36 -0.00505 -0.00111 0.01212
F37 0.00245 0.00102 0.00805
F38 -0.00490 0.00101 0.00180
F39 -0.00491 -0.00346 -0.00039
F40 0.00089 0.00044 -0.00650
F41 -0.00130 -0.00250 0.00776
F42 -0.00540 0.00416 -0.00065
F43 -0.00079 0.00030 0.00473
F44 -0.00836 0.00550 -0.00518
Mg1 0.00279 0.00010 -0.00110
Mg2 -0.00928 -0.00027 -0.04401
Mg3 -0.00501 0.00009 0.00022
Mg4 0.00237 0.00115 0.00896
Sc1 -0.02651 0.01550 0.32913
Sc2 0.04392 0.00033 0.01281
Sc3 0.00272 -0.00173 -0.02590
Sc4 -0.00523 0.00071 -0.00078
In1 0.00283 -0.00037 0.00043
In2 -0.00905 -0.00102 -0.00297
In3 0.00298 0.00030 0.00051
In4 0.02016 -0.00209 0.00111
Sm1 -0.00816 -0.00053 0.00546
Sm2 -0.00724 0.00132 -0.06733
Sm3 0.00818 0.00016 -0.00408
Sm4 -0.00223 0.00615 0.02069

Sc1 moved by 0.01454 -0.00368 -0.00001; energy -103174.480566
F1 0.00058 -0.00117 -0.00308
F2 0.03011 -0.00373 0.00271
F3 -0.00863 0.00194 -0.00010
F4 -0.00449 0.00090 -0.00720
F5 0.03857 0.00399 -0.00958
F6 -0.00168 -0.00208 -0.00385
F7 -0.00189 -0.00042 -0.00081
F8 -0.00507 0.00062 -0.00093
F9 -0.00672 -0.00014 -0.00428
F10 -0.00751 0.00010 -0.00048
F11 -0.00600 0.00259 -0.00145
F12 -0.01302 -0.00151 -0.00421
F13 0.02979 -0.02768 -0.00546
F14 0.02255 -0.00888 -0.00089
F15 0.08997 -0.01742 0.05926
F16 -0.00619 -0.00536 -0.00074
F17 0.00118 0.00213 -0.00416
F18 0.00024 -0.00152 0.00676
F19 0.02045 -0.01082 -0.01715
F20 0.00180 -0.00188 -0.00177
F21 0.03514 -0.00438 0.00762
F22 0.00703 -0.00184 -0.00081
F23 -0.00145 0.00033 0.00657
F24 0.00957 0.00185 0.00141
F25 -0.00385 0.00030 -0.00269
F26 -0.00473 0.00000 -0.00341
F27 0.00112 0.00096 -0.00237
F28 -0.00814 0.00128 0.00156
F29 -0.00525 -0.00136 -0.00067
F30 -0.00481 -0.00008 -0.00250
F31 -0.00493 -0.00371 0.00124
F32 -0.00714 0.00013 0.00083
F33 -0.00537 0.00254 0.00003
F34 -0.00482 0.00066 -0.00363
F35 0.00666 0.00085 0.00100
F36 0.00659 0.00019 0.00212
F37 0.00729 0.00072 0.00930
F38 -0.00875 0.00164 0.00221
F39 -0.00406 -0.00591 0.00388
F40 0.00148 -0.00033 -0.00474
F41 0.00462 0.00088 0.00628
F42 -0.00545 0.00618 0.00543
F43 0.00431 0.00065 0.00154
F44 -0.01203 0.01233 0.00629
Mg1 0.01059 0.00075 0.00040
Mg2 -0.01193 0.00097 -0.00225
Mg3 0.01008 -0.00098 0.00632
Mg4 -0.00939 -0.00970 -0.00465
Sc1 -0.25294 0.06626 -0.03962
Sc2 0.03895 0.00234 -0.02871
Sc3 -0.02015 -0.00017 -0.01271
Sc4 0.00020 -0.00328 0.01103
In1 0.01844 -0.00022 0.00431
In2 0.00253 0.00171 0.00557
In3 0.01984 -0.00045 0.00307
In4 0.03295 0.00209 -0.01004
Sm1 0.02771 0.00197 0.02440
Sm2 -0.03269 0.00240 0.01281
Sm3 0.01531 -0.00043 -0.00200
Sm4 -0.02659 -0.00678 -0.00695

Sc1 moved by -0.01454 0.00368 0.00001; energy -103174.480667
F1 0.00041 0.00094 0.00476
F2 -0.03093 0.00298 -0.00189
F3 0.00627 -0.00176 0.00027
F4 0.00356 -0.00068 0.00558
F5 -0.03277 -0.00266 0.00779
F6 0.00410 0.00229 0.00371
F7 0.00273 0.00035 0.00111
F8 0.00510 -0.00044 0.00102
F9 0.00750 0.00019 0.00455
F10 0.00516 -0.00029 0.00062
F11 0.00286 -0.00230 0.00203
F12 0.00677 0.00055 -0.00034
F13 -0.02841 0.02810 0.00427
F14 -0.02123 0.00891 0.00009
F15 -0.08053 0.01591 -0.04950
F16 0.00489 0.00353 0.00070
F17 -0.00235 -0.00172 0.00546
F18 -0.00006 0.00194 -0.00899
F19 -0.02103 0.01129 0.01927
F20 -0.00322 0.00187 0.00257
F21 -0.04068 0.00355 -0.00878
F22 -0.00387 0.00216 0.00026
F23 0.00242 -0.00013 -0.00484
F24 -0.00969 -0.00117 -0.00152
F25 0.00305 -0.00037 0.00243
F26 0.00382 -0.00023 0.00175
F27 0.00023 -0.00285 0.00243
F28 0.00812 -0.00146 -0.00144
F29 0.00526 0.00120 0.00056
F30 0.00401 0.00016 0.00222
F31 0.00740 0.00354 -0.00138
F32 0.00716 0.00003 -0.00093
F33 0.00408 -0.00067 -0.00010
F34 -0.00149 0.00031 -0.00095
F35 -0.00530 -0.00091 -0.00186
F36 -0.00552 0.00026 -0.00340
F37 -0.00096 0.00026 -0.00474
F38 0.00565 -0.00197 -0.00168
F39 0.00273 0.00599 -0.00314
F40 -0.00133 -0.00008 0.00263
F41 -0.00489 -0.00131 -0.00414
F42 0.00441 -0.00667 -0.00428
F43 -0.00430 0.00005 -0.00151
F44 0.01314 -0.01020 -0.00607
Mg1 -0.01062 -0.00078 -0.00042
Mg2 0.01218 -0.00238 0.00258
Mg3 -0.01011 0.00099 -0.00629
Mg4 0.00971 0.01125 0.00464
Sc1 0.24667 -0.06811 0.02996
Sc2 -0.03189 -0.00218 0.03493
Sc3 0.01274 -0.00006 0.00713
Sc4 0.00738 0.00310 -0.00539
In1 -0.01282 -0.00061 -0.00307
In2 -0.00830 -0.00089 -0.00679
In3 -0.01422 0.00128 -0.00187
In4 -0.03844 -0.00272 0.00863
Sm1 -0.02169 -0.00318 -0.02373
Sm2 0.02641 -0.00357 -0.01388
Sm3 -0.00916 0.00162 0.00304
Sm4 0.01992 0.00773 0.00599

In1 moved by 0.00000 0.01500 0.00000; energy -103174.480783
F1 -0.00084 0.00211 -0.00034
F2 -0.00047 -0.00025 -0.00037
F3 -0.00123 0.00178 0.00003
F4 -0.00123 0.00817 -0.00405
F5 0.00151 -0.00040 -0.00026
F6 -0.00361 -0.00628 0.00091
F7 -0.00066 0.00203 0.00226
F8 -0.00864 0.02772 0.00016
F9 0.00254 -0.00757 0.00150
F10 -0.00709 0.04310 -0.00201
F11 -0.00204 0.00080 0.00017
F12 -0.00114 0.00256 -0.00268
F13 0.00028 -0.00023 -0.00063
F14 0.00061 0.00009 -0.00041
F15 0.00317 -0.00087 0.00197
F16 -0.00090 -0.00253 0.00071
F17 -0.00067 0.00085 0.00040
F18 0.00159 0.00328 -0.00173
F19 -0.00012 0.00024 0.00113
F20 -0.00039 -0.00077 0.00082
F21 0.00011 -0.00020 0.00039
F22 0.00052 0.00028 -0.00011
F23 0.00041 -0.00020 0.00116
F24 -0.00050 0.00026 -0.00015
F25 0.00147 -0.00479 -0.00523
F26 -0.00248 -0.00424 0.00226
F27 0.00288 -0.00124 -0.00067
F28 0.00052 0.00031 0.00033
F29 0.01334 0.03995 -0.00849
F30 0.00001 0.00710 0.00391
F31 0.00076 -0.00017 -0.00045
F32 0.00015 -0.00173 -0.00079
F33 -0.03186 0.05002 0.01194
F34 -0.00598 -0.00562 -0.00493
F35 0.00068 -0.00023 -0.00031
F36 0.00035 0.00034 -0.00055
F37 0.00296 0.00062 0.00210
F38 0.00201 0.01308 0.00180
F39 0.00109 -0.00184 0.00042
F40 0.00007 -0.00064 -0.00139
F41 -0.00020 -0.00029 0.00104
F42 -0.00191 -0.00132 0.00107
F43 -0.00079 -0.00010 -0.00033
F44 0.00118 0.00114 0.00040
Mg1 0.00015 -0.00225 0.00081
Mg2 -0.00022 -0.00127 -0.00048
Mg3 -0.01767 0.04095 0.00588
Mg4 0.00027 0.00154 0.00009
Sc1 -0.00351 0.00017 -0.00283
Sc2 0.00411 -0.01138 0.00116
Sc3 -0.00277 -0.00031 -0.00271
Sc4 0.00554 0.00165 0.00478
In1 0.01982 -0.23602 -0.00004
In2 0.01269 -0.02042 -0.00232
In3 0.00281 0.00322 0.00107
In4 -0.00321 0.00294 -0.00172
Sm1 0.00184 -0.00343 -0.00163
Sm2 -0.00208 0.00140 -0.00042
Sm3 0.01930 0.05932 -0.00278
Sm4 -0.00254 -0.00044 0.00014

In1 moved by 0.00000 -0.01500 0.00000; energy -103174.480794
F1 0.00176 -0.00235 0.00199
F2 0.00042 -0.00046 0.00030
F3 -0.00116 -0.00155 0.00013
F4 0.00008 -0.00795 0.00159
F5 0.00163 0.00006 -0.00028
F6 0.00599 0.00645 -0.00107
F7 0.00146 -0.00212 -0.00199
F8 0.00794 -0.02731 0.00009
F9 -0.00162 0.00763 -0.00110
F10 0.00488 -0.03626 0.00194
F11 -0.00109 -0.00042 0.00037
F12 -0.00514 -0.00355 -0.00184
F13 0.00080 -0.00016 -0.00061
F14 0.00069 -0.00008 -0.00037
F15 0.00313 -0.00009 0.00258
F16 -0.00044 0.00062 -0.00077
F17 -0.00038 -0.00042 0.00086
F18 -0.00136 -0.00291 -0.00038
F19 -0.00011 0.00016 0.00099
F20 -0.00090 0.00073 -0.00004
F21 -0.00002 -0.00050 -0.00031
F22 0.00261 0.00003 -0.00044
F23 0.00052 0.00042 0.00050
F24 0.00042 0.00045 0.00008
F25 -0.00224 0.00473 0.00483
F26 0.00151 0.00403 -0.00382
F27 -0.00160 -0.00062 0.00073
F28 -0.00052 -0.00043 -0.00023
F29 -0.01604 -0.04291 0.00950
F30 -0.00060 -0.00697 -0.00306
F31 0.00159 -0.00006 0.00028
F32 -0.00014 0.00187 0.00070
F33 0.03502 -0.05347 -0.01320
F34 -0.00043 0.00659 0.00026
F35 0.00064 0.00022 -0.00047
F36 0.00072 0.00007 -0.00068
F37 0.00333 0.00035 0.00244
F38 -0.00473 -0.01329 -0.00129
F39 -0.00244 0.00181 0.00038
F40 0.00017 0.00024 -0.00073
F41 -0.00003 -0.00011 0.00108
F42 0.00086 0.00095 0.00014
F43 0.00082 0.00082 0.00039
F44 0.00014 0.00074 -0.00035
Mg1 -0.00011 0.00229 -0.00066
Mg2 0.00020 -0.00008 0.00048
Mg3 0.01715 -0.04080 -0.00572
Mg4 -0.00026 -0.00020 -0.00009
Sc1 -0.00393 0.00008 -0.00283
Sc2 0.00323 0.01173 0.00447
Sc3 -0.00465 0.00005 -0.00292
Sc4 0.00194 -0.00193 0.00097
In1 -0.01577 0.23549 0.00118
In2 -0.01835 0.02140 0.00110
In3 0.00285 -0.00247 0.00017
In4 -0.00249 -0.00375 0.00038
Sm1 0.00427 0.00234 0.00238
Sm2 -0.00410 -0.00258 -0.00055
Sm3 -0.01252 -0.05813 0.00366
Sm4 -0.00362 0.00159 -0.00108

In1 moved by -0.00347 0.00000 0.01459; energy -103174.479864
F1 0.00202 -0.00011 0.00727
F2 0.00254 -0.00042 0.00054
F3 0.00597 -0.00031 -0.01097
F4 0.02677 0.00077 0.11304
F5 -0.00032 -0.00047 0.00008
F6 0.00581 0.00198 -0.00031
F7 0.00355 0.00007 -0.00795
F8 -0.01607 0.00565 0.01507
F9 -0.00182 0.00016 0.00587
F10 -0.00905 -0.00191 0.01460
F11 -0.00121 -0.00267 -0.00386
F12 0.00575 -0.00109 -0.01301
F13 0.00066 -0.00027 -0.00074
F14 0.00054 0.00020 -0.00031
F15 0.00397 -0.00060 0.00393
F16 0.00172 0.00301 -0.00533
F17 -0.00425 -0.00137 -0.00043
F18 0.00106 -0.00101 0.00478
F19 -0.00095 0.00018 0.00000
F20 -0.00386 0.00196 -0.00005
F21 0.00038 -0.00045 -0.00408
F22 0.00403 0.00027 -0.00062
F23 -0.00025 -0.00006 -0.00260
F24 -0.00133 0.00026 -0.00039
F25 0.00117 -0.00241 -0.00712
F26 0.00183 0.00236 -0.00587
F27 0.00443 -0.00280 -0.00063
F28 0.00029 0.00397 -0.00610
F29 -0.01435 -0.01487 0.01778
F30 0.02387 0.00179 0.14927
F31 -0.00560 -0.00361 -0.00357
F32 0.00093 -0.00344 -0.00534
F33 -0.01615 0.01901 0.01609
F34 -0.00619 -0.00071 0.00288
F35 0.00120 0.00015 -0.00039
F36 0.00086 0.00017 -0.00043
F37 0.00273 0.00059 0.00066
F38 -0.01107 -0.00201 0.01097
F39 0.00227 -0.00073 -0.00008
F40 -0.00010 -0.00044 -0.00406
F41 0.00098 -0.00023 0.00217
F42 0.00308 0.00091 -0.00063
F43 0.00028 0.00049 0.00301
F44 -0.00155 0.00082 -0.00021
Mg1 0.00231 0.00324 0.03434
Mg2 0.00308 -0.00110 -0.00199
Mg3 0.00118 0.00241 -0.01149
Mg4 -0.00265 0.00041 0.00154
Sc1 -0.00366 0.00040 -0.00264
Sc2 -0.01501 0.00346 0.00228
Sc3 -0.00538 0.00017 -0.00308
Sc4 0.00909 0.00167 0.00492
In1 0.02767 -0.00432 -0.36186
In2 -0.02986 -0.00485 -0.00187
In3 -0.00581 0.00000 0.02271
In4 0.00370 0.00053 0.00310
Sm1 0.00891 -0.00479 0.04737
Sm2 -0.00831 0.00013 0.00006
Sm3 -0.00261 -0.00073 -0.01493
Sm4 0.00276 0.00060 -0.00141

In1 moved by 0.00347 0.00000 -0.01459; energy -103174.479852
F1 -0.00112 -0.00011 -0.00565
F2 -0.00261 -0.00028 -0.00062
F3 -0.00837 0.00047 0.01111
F4 -0.02393 -0.00082 -0.10476
F5 0.00346 0.00015 -0.00063
F6 -0.00349 -0.00180 0.00019
F7 -0.00267 -0.00013 0.00829
F8 0.01535 -0.00520 -0.01505
F9 0.00261 -0.00008 -0.00568
F10 0.00669 0.00143 -0.01440
F11 -0.00197 0.00298 0.00440
F12 -0.01222 0.00013 0.00842
F13 0.00041 -0.00013 -0.00051
F14 0.00076 -0.00019 -0.00048
F15 0.00231 -0.00037 0.00061
F16 -0.00305 -0.00485 0.00526
F17 0.00315 0.00175 0.00168
F18 -0.00080 0.00140 -0.00688
F19 0.00071 0.00022 0.00211
F20 0.00253 -0.00195 0.00084
F21 -0.00035 -0.00025 0.00413
F22 -0.00090 0.00005 0.00007
F23 0.00119 0.00028 0.00428
F24 0.00126 0.00045 0.00033
F25 -0.00195 0.00227 0.00691
F26 -0.00280 -0.00264 0.00411
F27 -0.00316 0.00094 0.00070
F28 -0.00026 -0.00418 0.00622
F29 0.01376 0.01401 -0.01794
F30 -0.02811 -0.00204 -0.16295
F31 0.00803 0.00344 0.00342
F32 -0.00089 0.00365 0.00525
F33 0.01501 -0.01748 -0.01577
F34 -0.00010 0.00167 -0.00734
F35 0.00012 -0.00016 -0.00038
F36 0.00021 0.00024 -0.00079
F37 0.00358 0.00038 0.00390
F38 0.00835 0.00179 -0.01027
F39 -0.00356 0.00076 0.00082
F40 0.00032 0.00005 0.00193
F41 -0.00121 -0.00017 -0.00006
F42 -0.00411 -0.00132 0.00181
F43 -0.00020 0.00021 -0.00290
F44 0.00287 0.00104 0.00025
Mg1 -0.00244 -0.00327 -0.03451
Mg2 -0.00307 -0.00026 0.00196
Mg3 -0.00107 -0.00244 0.01135
Mg4 0.00264 0.00094 -0.00152
Sc1 -0.00374 -0.00014 -0.00299
Sc2 0.02244 -0.00316 0.00357
Sc3 -0.00206 -0.00042 -0.00258
Sc4 -0.00163 -0.00191 0.00069
In1 -0.02141 0.00509 0.36617
In2 0.02419 0.00567 0.00044
In3 0.01147 0.00089 -0.02147
In4 -0.00944 -0.00135 -0.00428
Sm1 -0.00251 0.00360 -0.04630
Sm2 0.00215 -0.00130 -0.00105
Sm3 0.00858 0.00190 0.01602
Sm4 -0.00896 0.00055 0.00049

In1 moved by 0.01454 -0.00368 -0.00001; energy -103174.480635
F1 -0.00828 -0.00153 -0.00825
F2 -0.01030 -0.00025 -0.00175
F3 0.00696 -0.00103 0.00085
F4 0.02010 -0.00180 0.03451
F5 -0.00300 -0.00092 -0.00073
F6 -0.00568 -0.00144 0.00155
F7 -0.00031 -0.00082 0.00892
F8 0.04062 -0.01988 -0.00322
F9 0.00072 0.00209 -0.00719
F10 0.02713 -0.00637 -0.00193
F11 0.00177 -0.00107 -0.00004
F12 -0.00510 0.00009 0.00838
F13 -0.00445 -0.00054 -0.00044
F14 -0.00402 0.00075 -0.00031
F15 -0.00245 0.00027 -0.00146
F16 0.00469 0.00283 0.00103
F17 -0.00245 -0.00073 -0.00178
F18 -0.00845 0.00166 -0.00605
F19 -0.00315 0.00018 -0.00127
F20 -0.00219 0.00101 -0.00190
F21 -0.00704 -0.00050 0.00148
F22 -0.00625 -0.00005 0.00089
F23 -0.00130 0.00001 0.00043
F24 -0.00605 0.00011 -0.00241
F25 0.00447 0.00207 0.01121
F26 0.00538 0.00059 0.00888
F27 -0.00979 0.00419 0.00210
F28 0.00340 0.00077 -0.00043
F29 0.02840 0.00921 -0.00560
F30 0.01471 -0.00185 0.02761
F31 -0.00022 -0.00081 -0.00187
F32 0.00504 -0.00102 0.00060
F33 0.05085 -0.05346 -0.01223
F34 -0.00155 0.00170 -0.00783
F35 -0.00489 -0.00002 -0.00048
F36 -0.00494 -0.00036 -0.00084
F37 -0.00061 0.00010 -0.00066
F38 0.03421 0.00452 0.00020
F39 -0.00658 0.00270 0.00219
F40 -0.00159 0.00004 -0.00115
F41 -0.00459 -0.00012 -0.00143
F42 -0.00922 -0.00379 0.00381
F43 -0.00673 -0.00023 -0.00406
F44 -0.00229 0.00032 -0.00200
Mg1 -0.00703 0.00044 -0.00017
Mg2 0.00982 -0.00086 0.00650
Mg3 -0.00610 -0.01835 -0.00360
Mg4 0.01086 0.00109 -0.00068
Sc1 0.01196 0.00050 0.00090
Sc2 0.04177 -0.00621 -0.01072
Sc3 0.01320 -0.00056 0.00110
Sc4 0.00880 0.00004 0.00991
In1 -0.24821 0.07557 -0.03362
In2 0.04005 0.02042 -0.01585
In3 -0.01440 -0.00028 -0.01221
In4 -0.00210 -0.00087 0.00633
Sm1 -0.00183 -0.00124 0.00415
Sm2 0.01608 -0.00301 0.00128
Sm3 0.00127 -0.00424 -0.00047
Sm4 0.01088 0.00095 0.00980

In1 moved by -0.01454 0.00368 0.00001; energy -103174.480554
F1 0.00927 0.00135 0.00994
F2 0.01022 -0.00045 0.00169
F3 -0.00934 0.00123 -0.00070
F4 -0.02146 0.00214 -0.03575
F5 0.00612 0.00059 0.00019
F6 0.00799 0.00161 -0.00170
F7 0.00111 0.00076 -0.00870
F8 -0.04623 0.02265 0.00458
F9 0.00005 -0.00207 0.00748
F10 -0.02937 0.00621 0.00211
F11 -0.00488 0.00142 0.00060
F12 -0.00121 -0.00105 -0.01277
F13 0.00552 0.00014 -0.00080
F14 0.00533 -0.00075 -0.00047
F15 0.00875 -0.00125 0.00602
F16 -0.00599 -0.00470 -0.00106
F17 0.00142 0.00112 0.00301
F18 0.00859 -0.00126 0.00392
F19 0.00292 0.00021 0.00338
F20 0.00092 -0.00102 0.00266
F21 0.00712 -0.00020 -0.00137
F22 0.00939 0.00038 -0.00145
F23 0.00221 0.00020 0.00120
F24 0.00600 0.00060 0.00234
F25 -0.00532 -0.00218 -0.01154
F26 -0.00627 -0.00080 -0.01052
F27 0.01111 -0.00607 -0.00206
F28 -0.00344 -0.00092 0.00051
F29 -0.02897 -0.01030 0.00584
F30 -0.01497 0.00180 -0.02731
F31 0.00254 0.00062 0.00170
F32 -0.00506 0.00118 -0.00073
F33 -0.04932 0.05017 0.01112
F34 -0.00470 -0.00071 0.00329
F35 0.00620 0.00002 -0.00030
F36 0.00601 0.00076 -0.00039
F37 0.00690 0.00087 0.00520
F38 -0.03351 -0.00336 -0.00012
F39 0.00526 -0.00265 -0.00140
F40 0.00184 -0.00043 -0.00095
F41 0.00436 -0.00027 0.00354
F42 0.00816 0.00336 -0.00259
F43 0.00682 0.00093 0.00412
F44 0.00358 0.00152 0.00207
Mg1 0.00711 -0.00042 0.00036
Mg2 -0.00982 -0.00049 -0.00644
Mg3 0.00623 0.01871 0.00363
Mg4 -0.01086 0.00026 0.00066
Sc1 -0.01938 -0.00024 -0.00659
Sc2 -0.03404 0.00650 0.01616
Sc3 -0.02064 0.00031 -0.00671
Sc4 -0.00146 -0.00030 -0.00425
In1 0.25343 -0.07449 0.03364
In2 -0.04607 -0.01993 0.01487
In3 0.02006 0.00108 0.01347
In4 -0.00346 0.00007 -0.00756
Sm1 0.00786 0.00012 -0.00345
Sm2 -0.02224 0.00187 -0.00222
Sm3 0.00470 0.00536 0.00142
Sm4 -0.01705 0.00020 -0.01082

Sm1 moved by 0.00000 0.01500 0.00000; energy -103174.480533
F1 0.00046 -0.00007 0.00087
F2 0.00005 -0.00001 -0.00035
F3 -0.01000 0.01645 -0.00006
F4 -0.00448 0.00975 -0.01423
F5 0.00128 -0.00008 -0.00019
F6 0.00104 0.00007 -0.00014
F7 0.00081 0.00170 0.00085
F8 0.00074 0.00002 0.00024
F9 0.00030 -0.00028 0.00055
F10 -0.00124 -0.00128 0.00031
F11 -0.00429 0.05923 0.00380
F12 -0.00214 0.00864 -0.00060
F13 0.00029 -0.00093 -0.00089
F14 0.00139 0.00040 -0.00013
F15 0.00309 -0.00039 0.00216
F16 0.03487 0.06643 0.00610
F17 0.00238 0.01147 -0.00006
F18 0.00051 0.00296 -0.00229
F19 0.00056 0.00309 0.00197
F20 -0.01359 0.01562 0.00902
F21 0.00149 0.00897 0.00062
F22 0.00137 0.00012 -0.00021
F23 0.00019 -0.00006 0.00054
F24 -0.00089 -0.00251 -0.00066
F25 -0.00052 -0.00600 -0.00127
F26 0.00066 -0.00681 -0.00133
F27 0.00081 -0.00096 0.00001
F28 0.00231 -0.00300 -0.00056
F29 0.00012 0.00134 -0.00071
F30 -0.00001 0.00091 -0.00109
F31 0.00069 0.00080 0.00004
F32 -0.00667 -0.00082 0.00185
F33 -0.00145 0.00206 0.00025
F34 -0.00180 -0.00961 -0.00133
F35 0.00173 -0.00005 -0.00077
F36 -0.00115 0.00022 0.00016
F37 0.00304 0.00038 0.00220
F38 -0.00228 0.00008 0.00146
F39 -0.00059 0.00017 0.00255
F40 0.00380 -0.01638 -0.00204
F41 -0.00002 -0.00063 0.00141
F42 -0.00089 -0.00100 -0.00085
F43 -0.00009 -0.00249 0.00072
F44 0.00085 0.00089 -0.00001
Mg1 -0.00318 -0.00716 0.00112
Mg2 -0.00245 -0.01613 0.00056
Mg3 0.00017 0.00140 0.00065
Mg4 -0.00120 0.00439 -0.00222
Sc1 -0.00177 -0.00229 -0.00241
Sc2 0.00268 -0.00818 0.00437
Sc3 -0.00321 0.00212 -0.00315
Sc4 0.01531 0.07355 -0.00056
In1 0.00145 -0.00332 -0.00397
In2 -0.00270 -0.00060 -0.00056
In3 -0.00752 0.05903 -0.00033
In4 -0.00085 0.00158 -0.00087
Sm1 -0.00696 -0.26921 -0.00036
Sm2 -0.00284 -0.00110 -0.00038
Sm3 0.00345 0.00626 0.00049
Sm4 -0.00310 0.00124 -0.00030

Sm1 moved by 0.00000 -0.01500 0.00000; energy -103174.480551
F1 0.00047 -0.00015 0.00078
F2 -0.00006 -0.00069 0.00033
F3 0.00701 -0.01591 0.00027
F4 0.00362 -0.00982 0.01276
F5 0.00187 -0.00023 -0.00036
F6 0.00133 0.00012 0.00000
F7 0.00000 -0.00179 -0.00057
F8 -0.00075 0.00017 -0.00013
F9 0.00052 0.00035 -0.00027
F10 -0.00110 0.00115 -0.00015
F11 0.00071 -0.05171 -0.00322
F12 -0.00387 -0.00965 -0.00420
F13 0.00076 0.00060 -0.00037
F14 -0.00010 -0.00045 -0.00066
F15 0.00322 -0.00058 0.00242
F16 -0.04054 -0.07531 -0.00644
F17 -0.00266 -0.01016 0.00092
F18 -0.00028 -0.00260 0.00023
F19 -0.00076 -0.00272 0.00012
F20 0.01364 -0.01660 -0.00894
F21 -0.00130 -0.00974 -0.00044
F22 0.00177 0.00020 -0.00035
F23 0.00075 0.00028 0.00113
F24 0.00075 0.00323 0.00061
F25 -0.00022 0.00595 0.00104
F26 -0.00152 0.00660 -0.00045
F27 0.00049 -0.00091 0.00004
F28 -0.00231 0.00288 0.00066
F29 -0.00015 -0.00155 0.00062
F30 -0.00083 -0.00083 0.00081
F31 0.00171 -0.00100 -0.00020
F32 0.00676 0.00098 -0.00197
F33 0.00016 -0.00028 -0.00030
F34 -0.00458 0.01059 -0.00300
F35 -0.00040 0.00003 -0.00001
F36 0.00223 0.00020 -0.00138
F37 0.00325 0.00059 0.00236
F38 -0.00087 -0.00031 -0.00088
F39 -0.00073 -0.00028 -0.00179
F40 -0.00383 0.01605 -0.00022
F41 -0.00021 0.00022 0.00070
F42 -0.00018 0.00069 0.00204
F43 0.00009 0.00321 -0.00063
F44 0.00046 0.00096 0.00006
Mg1 0.00325 0.00722 -0.00111
Mg2 0.00236 0.01482 -0.00053
Mg3 -0.00021 -0.00140 -0.00072
Mg4 0.00127 -0.00303 0.00238
Sc1 -0.00587 0.00253 -0.00330
Sc2 0.00464 0.00838 0.00085
Sc3 -0.00419 -0.00238 -0.00250
Sc4 -0.00695 -0.07376 0.00574
In1 0.00431 0.00245 0.00533
In2 -0.00296 0.00144 -0.00067
In3 0.01227 -0.05842 0.00168
In4 -0.00488 -0.00241 -0.00035
Sm1 0.01625 0.26802 0.00305
Sm2 -0.00336 -0.00007 -0.00062
Sm3 0.00278 -0.00509 0.00044
Sm4 -0.00307 -0.00008 -0.00063

Sm1 moved by -0.00347 0.00000 0.01459; energy -103174.480602
F1 -0.00076 -0.00015 -0.00078
F2 -0.00655 -0.00013 -0.00494
F3 -0.01275 -0.00021 0.01235
F4 0.00986 -0.00937 0.04794
F5 0.00050 -0.00079 0.00078
F6 -0.00068 -0.00061 0.00007
F7 0.00043 0.00061 0.00405
F8 -0.00468 0.00155 -0.00145
F9 0.00004 0.00010 -0.00262
F10 0.00038 0.00341 -0.00430
F11 -0.01250 0.00254 0.01123
F12 -0.04843 -0.00502 0.06721
F13 -0.00224 -0.00238 0.00016
F14 -0.00192 0.00179 0.00054
F15 0.00104 -0.00023 -0.00053
F16 -0.00818 -0.00664 0.00811
F17 -0.01052 0.00119 0.01593
F18 0.00441 0.00308 -0.02133
F19 0.00188 0.00113 0.00985
F20 -0.01706 0.00568 0.01814
F21 -0.00912 -0.00029 0.01281
F22 0.00153 -0.00010 -0.00084
F23 0.00107 0.00004 0.00175
F24 0.00485 0.00080 0.00225
F25 -0.00186 0.00021 0.00557
F26 0.00104 -0.00210 -0.00432
F27 -0.00032 -0.00033 0.00006
F28 0.00310 -0.00123 -0.00009
F29 -0.00564 -0.00328 -0.00268
F30 0.00303 -0.00061 -0.00719
F31 0.00219 -0.00024 -0.00019
F32 0.00266 0.00138 0.00082
F33 0.00539 -0.00312 -0.00988
F34 -0.00190 -0.00100 -0.00721
F35 0.00300 0.00007 -0.00169
F36 0.00355 0.00037 -0.00248
F37 0.00416 0.00051 0.00333
F38 0.00933 -0.00262 -0.01266
F39 -0.00160 0.00791 -0.00675
F40 -0.00304 0.00313 0.01217
F41 -0.00106 0.00028 -0.00296
F42 -0.00057 -0.00619 -0.00438
F43 0.00367 0.00045 -0.00479
F44 0.00095 0.00115 0.00004
Mg1 -0.01138 -0.00095 -0.00215
Mg2 -0.02482 0.00030 0.00654
Mg3 0.00340 0.00007 0.00188
Mg4 0.00578 -0.00019 0.00002
Sc1 0.01443 -0.00020 -0.00609
Sc2 0.02343 0.00435 0.07376
Sc3 -0.00901 -0.00069 0.00171
Sc4 0.00270 0.00007 -0.01791
In1 0.00726 -0.00204 0.04703
In2 0.00427 0.00088 -0.00124
In3 0.00071 0.00724 -0.01418
In4 -0.00568 -0.00025 0.00048
Sm1 0.08535 -0.00007 -0.24787
Sm2 -0.00190 -0.00064 0.00383
Sm3 -0.00835 0.00062 0.02683
Sm4 -0.00281 0.00074 -0.00376

Sm1 moved by 0.00347 0.00000 -0.01459; energy -103174.480625
F1 0.00170 -0.00007 0.00245
F2 0.00640 -0.00058 0.00491
F3 0.00999 0.00057 -0.01214
F4 -0.01288 0.01076 -0.05517
F5 0.00264 0.00047 -0.00133
F6 0.00304 0.00081 -0.00023
F7 0.00036 -0.00069 -0.00382
F8 0.00472 -0.00139 0.00154
F9 0.00079 -0.00003 0.00292
F10 -0.00269 -0.00362 0.00444
F11 0.00953 -0.00269 -0.01079
F12 0.03925 0.00390 -0.06397
F13 0.00331 0.00199 -0.00139
F14 0.00322 -0.00178 -0.00130
F15 0.00525 -0.00074 0.00510
F16 0.00715 0.00519 -0.00818
F17 0.01047 -0.00021 -0.01505
F18 -0.00427 -0.00266 0.01917
F19 -0.00210 -0.00073 -0.00773
F20 0.01704 -0.00663 -0.01773
F21 0.00982 -0.00032 -0.01175
F22 0.00159 0.00041 0.00028
F23 -0.00016 0.00018 -0.00010
F24 -0.00486 -0.00010 -0.00233
F25 0.00102 -0.00029 -0.00598
F26 -0.00193 0.00186 0.00286
F27 0.00162 -0.00153 -0.00001
F28 -0.00317 0.00108 0.00023
F29 0.00569 0.00313 0.00257
F30 -0.00378 0.00067 0.00696
F31 0.00020 0.00006 0.00005
F32 -0.00271 -0.00118 -0.00087
F33 -0.00664 0.00503 0.00983
F34 -0.00442 0.00199 0.00247
F35 -0.00169 -0.00008 0.00089
F36 -0.00249 0.00002 0.00123
F37 0.00213 0.00046 0.00121
F38 -0.01242 0.00224 0.01321
F39 0.00020 -0.00779 0.00748
F40 0.00333 -0.00354 -0.01418
F41 0.00081 -0.00067 0.00505
F42 -0.00056 0.00571 0.00560
F43 -0.00361 0.00026 0.00478
F44 0.00036 0.00071 0.00002
Mg1 0.01143 0.00098 0.00201
Mg2 0.02498 -0.00166 -0.00636
Mg3 -0.00345 -0.00007 -0.00182
Mg4 -0.00569 0.00153 -0.00012
Sc1 -0.02189 0.00044 0.00034
Sc2 -0.01545 -0.00402 -0.06745
Sc3 0.00160 0.00043 -0.00726
Sc4 0.00450 -0.00034 0.02394
In1 -0.00190 0.00129 -0.04610
In2 -0.00998 -0.00005 0.00007
In3 0.00526 -0.00639 0.01519
In4 0.00005 -0.00059 -0.00175
Sm1 -0.07762 -0.00214 0.24592
Sm2 -0.00422 -0.00053 -0.00476
Sm3 0.01450 0.00051 -0.02583
Sm4 -0.00339 0.00041 0.00278

Sm1 moved by 0.01454 -0.00368 -0.00001; energy -103174.480731
F1 -0.00328 0.00017 -0.00317
F2 -0.00071 -0.00045 -0.00502
F3 0.04703 -0.00753 -0.00082
F4 0.02056 -0.00686 0.02569
F5 -0.00607 -0.00153 0.00000
F6 -0.00433 -0.00090 -0.00130
F7 -0.00737 -0.00192 -0.00705
F8 -0.00288 0.00022 -0.00149
F9 -0.00210 0.00003 -0.00008
F10 0.00224 0.00205 0.00016
F11 0.03086 -0.02737 -0.00484
F12 0.02930 -0.00092 -0.02137
F13 -0.00341 -0.00254 -0.00242
F14 -0.00358 0.00257 -0.00202
F15 -0.00148 0.00000 -0.00335
F16 0.03000 0.02901 0.00020
F17 0.02420 -0.00347 -0.00537
F18 0.00001 -0.00151 0.01006
F19 -0.00944 -0.00017 -0.00454
F20 0.03381 -0.01065 -0.01364
F21 0.01817 -0.00088 -0.00057
F22 -0.00418 0.00005 -0.00014
F23 -0.00440 -0.00014 -0.00285
F24 -0.00673 0.00042 -0.00017
F25 -0.00209 0.00328 -0.00729
F26 0.00426 0.00343 0.01078
F27 -0.00440 0.00197 -0.00093
F28 -0.01139 0.00467 0.00263
F29 -0.00213 -0.00100 -0.00192
F30 -0.00269 -0.00013 0.00659
F31 -0.00632 0.00016 0.00061
F32 -0.00610 -0.00194 0.00154
F33 0.00437 -0.00312 0.00139
F34 0.00668 0.00323 0.00595
F35 -0.00472 0.00044 0.00179
F36 -0.00474 -0.00095 0.00163
F37 -0.00153 0.00034 0.00048
F38 0.00604 0.00027 0.00146
F39 0.00547 0.00056 -0.00110
F40 0.00256 0.00877 -0.00501
F41 -0.00112 0.00009 0.00050
F42 0.00464 -0.00055 -0.00086
F43 -0.00014 0.00068 0.00587
F44 -0.00568 -0.00158 -0.00006
Mg1 0.02757 0.00546 -0.00667
Mg2 0.02885 0.00161 -0.01793
Mg3 0.00286 -0.00062 0.00504
Mg4 -0.00138 -0.00087 0.00711
Sc1 0.02103 0.00280 0.01441
Sc2 -0.02601 0.00302 -0.00055
Sc3 0.00839 -0.00071 -0.00495
Sc4 -0.02248 -0.01824 -0.00293
In1 -0.00185 -0.00089 0.00631
In2 0.01125 0.00118 0.00853
In3 0.00760 -0.02904 -0.00418
In4 0.01609 -0.00187 -0.00113
Sm1 -0.24078 0.05334 0.02402
Sm2 0.01100 -0.00071 0.00400
Sm3 -0.01379 -0.00113 -0.01494
Sm4 0.01447 0.00039 0.00396

Sm1 moved by -0.01454 0.00368 0.00001; energy -103174.480635
F1 0.00420 -0.00038 0.00481
F2 0.00072 -0.00026 0.00495
F3 -0.05497 0.00986 0.00153
F4 -0.02143 0.00716 -0.02835
F5 0.00918 0.00119 -0.00055
F6 0.00667 0.00110 0.00116
F7 0.00826 0.00188 0.00742
F8 0.00283 -0.00005 0.00160
F9 0.00289 0.00004 0.00033
F10 -0.00463 -0.00222 -0.00003
F11 -0.03364 0.02839 0.00536
F12 -0.03537 -0.00014 0.01779
F13 0.00449 0.00214 0.00116
F14 0.00489 -0.00254 0.00121
F15 0.00777 -0.00097 0.00788
F16 -0.03116 -0.03154 -0.00025
F17 -0.02401 0.00462 0.00598
F18 0.00023 0.00188 -0.01201
F19 0.00908 0.00055 0.00657
F20 -0.03241 0.00851 0.01276
F21 -0.01698 0.00035 0.00173
F22 0.00731 0.00027 -0.00041
F23 0.00533 0.00036 0.00452
F24 0.00670 0.00030 0.00013
F25 0.00122 -0.00342 0.00702
F26 -0.00524 -0.00370 -0.01245
F27 0.00570 -0.00385 0.00099
F28 0.01140 -0.00490 -0.00254
F29 0.00204 0.00081 0.00182
F30 0.00187 0.00020 -0.00700
F31 0.00870 -0.00033 -0.00077
F32 0.00605 0.00218 -0.00165
F33 -0.00568 0.00494 -0.00146
F34 -0.01290 -0.00224 -0.01049
F35 0.00603 -0.00044 -0.00254
F36 0.00580 0.00134 -0.00283
F37 0.00783 0.00063 0.00408
F38 -0.00915 -0.00055 -0.00090
F39 -0.00673 -0.00059 0.00189
F40 -0.00225 -0.00903 0.00289
F41 0.00092 -0.00048 0.00163
F42 -0.00566 0.00018 0.00209
F43 0.00025 0.00003 -0.00577
F44 0.00697 0.00344 0.00010
Mg1 -0.02792 -0.00553 0.00682
Mg2 -0.02848 -0.00289 0.01758
Mg3 -0.00279 0.00062 -0.00504
Mg4 0.00129 0.00220 -0.00707
Sc1 -0.02840 -0.00249 -0.01984
Sc2 0.03307 -0.00276 0.00588
Sc3 -0.01585 0.00045 -0.00073
Sc4 0.02944 0.01766 0.00856
In1 0.00773 0.00005 -0.00484
In2 -0.01687 -0.00036 -0.00984
In3 -0.00162 0.03060 0.00541
In4 -0.02173 0.00106 -0.00007
Sm1 0.24686 -0.05592 -0.02219
Sm2 -0.01717 -0.00046 -0.00499
Sm3 0.01992 0.00230 0.01587
Sm4 -0.02063 0.00075 -0.00489
```

The force constants are Φ(iα, jβ) = −ΔF(jβ)/Δu(iα), with the forces at rest taken off. In the first cell the force on F1 changes by -0.02718 eV/Å along its shift, so its spring that way is 0.02718/0.015 = 1.812 eV/Å² from this one sense. The two senses are averaged, and symmetry supplies the other atoms.

An exact Φ is symmetric, and each row sums to zero over the atoms, since moving the whole crystal costs nothing. The raw one is asymmetric by 0.00048 eV/Å² in root mean square and 0.013 at most, and its sums miss zero by up to 0.0023. Both faults were taken out. That repair, weighted by the masses and applied to a mode's eigenvector, measures the mode's noise, which is taken as no less than the root-mean-square asymmetry divided by the mode's mean mass, weighted by the squared displacements. For the lowest mode its size is 7.55e-05 eV/Å²/amu, which is worth 521.47 × √7.55e-05 = 4.5 cm⁻¹. A mode whose frequency is under its own noise can't be told from zero.

Each site's own block of Φ gives the springs that hold it when all other atoms stand still, and the frequencies at which it would rattle alone:

| Site | Atoms | Principal springs (eV/Å²) | Lone frequencies (cm⁻¹) |
| --- | --- | --- | --- |
| F1 | 4 | 1.76 2.06 16.86 | 159 172 491 |
| F2 | 4 | 2.69 7.03 10.41 | 196 317 386 |
| F3 | 4 | 3.51 7.54 12.44 | 224 329 422 |
| F5 | 4 | 3.36 10.19 11.19 | 219 382 400 |
| F7 | 4 | 1.96 1.99 19.42 | 167 169 527 |
| F8 | 4 | 2.55 7.23 10.71 | 191 322 391 |
| F12 | 4 | 2.04 8.51 14.84 | 171 349 461 |
| F13 | 4 | 2.53 6.98 13.87 | 190 316 446 |
| F14 | 4 | 3.97 7.17 12.69 | 238 320 426 |
| F16 | 4 | 1.99 2.67 16.60 | 169 195 487 |
| F18 | 4 | 2.97 4.23 19.41 | 206 246 527 |
| Mg1 | 2 | 4.54 12.42 13.43 | 225 373 388 |
| Mg2 | 2 | 9.80 13.56 17.30 | 331 389 440 |
| Sc1 | 4 | 16.12 18.13 24.28 | 312 331 383 |
| In1 | 4 | 14.83 17.23 26.11 | 187 202 249 |
| Sm1 | 4 | 15.07 17.66 18.69 | 165 179 184 |

### The modes

Dividing Φ by the square roots of the two masses gives the dynamical matrix, whose eigenvalues are the squared frequencies. Three are the crystal's rigid translations, which leaves 177 optical modes. The matrix was first split by the point group's representations, so that each mode has a label however close two frequencies lie. By symmetry the optical modes are 43Ag + 44Bg, allowed in Raman spectra alone; 45Au + 45Bu, allowed in infrared spectra alone.

For the highest mode the eigenvalue is 1.4095 eV/Å²/amu, and 521.47 × √1.4095 = 619.1 cm⁻¹. These are transverse frequencies, without the field of a long polar wave. The number of atoms that take part is the inverse of the sum of the squares of their shares of the kinetic energy.

| Mode | cm⁻¹ | THz | Symmetry | Allowed in | Atoms taking part | Kinetic energy and motion |
| --- | --- | --- | --- | --- | --- | --- |
| 1 | 24.3 | 0.73 | Bg | Raman | 28.4 | F 92% |
| 2 | 58.5 | 1.75 | Au | infrared | 32.4 | F 73% |
| 3 | 60.0 | 1.80 | Bu | infrared | 15.6 | Sm 36%, In 34%, F 23% |
| 4 | 66.6 | 2.00 | Ag | Raman | 22.9 | F 39%, Sm 34%, In 18% |
| 5 | 67.7 | 2.03 | Bg | Raman | 17.1 | Sm 41%, F 33%, In 21% |
| 6 | 75.0 | 2.25 | Bg | Raman | 25.6 | F 49%, Sm 32% |
| 7 | 76.4 | 2.29 | Ag | Raman | 23.1 | F 47%, Sm 36% |
| 8 | 76.9 | 2.30 | Au | infrared | 19.0 | In 33%, F 31%, Sm 29% |
| 9 | 80.8 | 2.42 | Au | infrared | 29.2 | F 65%, In 18% |
| 10 | 85.0 | 2.55 | Bg | Raman | 33.3 | F 85% |
| 11 | 86.9 | 2.60 | Bu | infrared | 28.5 | F 71% |
| 12 | 89.3 | 2.68 | Au | infrared | 35.9 | F 47%, In 22% |
| 13 | 89.5 | 2.68 | Ag | Raman | 28.0 | F 69%, Sm 23% |
| 14 | 99.9 | 2.99 | Bg | Raman | 30.4 | F 80%, Sm 17% |
| 15 | 102.0 | 3.06 | Bu | infrared | 31.3 | F 82% |
| 16 | 105.7 | 3.17 | Bu | infrared | 26.2 | F 87% |
| 17 | 110.6 | 3.32 | Ag | Raman | 23.3 | F 63%, Sm 30% |
| 18 | 110.7 | 3.32 | Bu | infrared | 39.2 | F 69%, In 18% |
| 19 | 111.2 | 3.33 | Bg | Raman | 12.9 | Sm 53%, F 39% |
| 20 | 113.6 | 3.40 | Ag | Raman | 26.8 | F 78%, Sm 15% |
| 21 | 115.0 | 3.45 | Au | infrared | 28.9 | F 74%, In 17% |
| 22 | 117.7 | 3.53 | Au | infrared | 31.7 | F 69%, Sm 23% |
| 23 | 122.1 | 3.66 | Bu | infrared | 29.7 | F 75% |
| 24 | 124.5 | 3.73 | Bg | Raman | 31.6 | F 75% |
| 25 | 125.9 | 3.77 | Ag | Raman | 34.5 | F 70%, In 18% |
| 26 | 127.8 | 3.83 | Ag | Raman | 34.1 | F 75% |
| 27 | 127.9 | 3.83 | Bg | Raman | 22.8 | F 53%, Sc 36% |
| 28 | 128.3 | 3.85 | Au | infrared | 25.4 | F 73% |
| 29 | 129.9 | 3.90 | Bg | Raman | 27.7 | F 81% |
| 30 | 132.8 | 3.98 | Bu | infrared | 25.3 | F 53%, In 22%, Sm 15% |
| 31 | 135.4 | 4.06 | Bu | infrared | 34.1 | F 65% |
| 32 | 137.9 | 4.13 | Au | infrared | 28.1 | F 74%, Sm 19% |
| 33 | 139.8 | 4.19 | Ag | Raman | 32.3 | F 80% |
| 34 | 141.5 | 4.24 | Ag | Raman | 29.3 | F 80% |
| 35 | 145.8 | 4.37 | Bg | Raman | 16.0 | F 90% |
| 36 | 147.4 | 4.42 | Bu | infrared | 25.9 | F 68%, Sm 18% |
| 37 | 147.9 | 4.43 | Au | infrared | 24.6 | F 81% |
| 38 | 149.7 | 4.49 | Bg | Raman | 22.4 | F 85% |
| 39 | 150.5 | 4.51 | Ag | Raman | 28.2 | F 88% |
| 40 | 152.6 | 4.57 | Ag | Raman | 31.8 | F 86% |
| 41 | 152.8 | 4.58 | Bu | infrared | 21.7 | F 66%, Sm 21% |
| 42 | 153.7 | 4.61 | Bg | Raman | 26.0 | F 79% |
| 43 | 153.9 | 4.61 | Au | infrared | 29.5 | F 71%, Sm 22% |
| 44 | 155.8 | 4.67 | Bu | infrared | 35.1 | F 81% |
| 45 | 160.7 | 4.82 | Bg | Raman | 30.9 | F 69% |
| 46 | 160.7 | 4.82 | Au | infrared | 27.1 | F 79% |
| 47 | 167.7 | 5.03 | Bu | infrared | 29.5 | F 63%, Sm 17% |
| 48 | 167.7 | 5.03 | Ag | Raman | 17.8 | F 65%, In 21% |
| 49 | 167.8 | 5.03 | Au | infrared | 22.9 | F 58%, In 21% |
| 50 | 169.9 | 5.09 | Bu | infrared | 32.3 | F 73% |
| 51 | 175.5 | 5.26 | Bu | infrared | 23.3 | F 73% |
| 52 | 176.0 | 5.28 | Au | infrared | 17.1 | F 83% |
| 53 | 176.9 | 5.30 | Au | infrared | 28.3 | F 51%, In 25%, Sm 17% |
| 54 | 178.4 | 5.35 | Bg | Raman | 30.3 | F 56%, In 25% |
| 55 | 180.4 | 5.41 | Ag | Raman | 25.5 | F 58%, In 31% |
| 56 | 182.1 | 5.46 | Au | infrared | 23.3 | F 74%, Mg 18% |
| 57 | 182.9 | 5.48 | Ag | Raman | 18.1 | F 43%, In 38%, Sm 16% |
| 58 | 186.8 | 5.60 | Bg | Raman | 19.6 | In 39%, F 37%, Sm 18% |
| 59 | 187.7 | 5.63 | Au | infrared | 27.6 | F 68%, Sm 15% |
| 60 | 188.1 | 5.64 | Bg | Raman | 31.5 | F 69% |
| 61 | 188.9 | 5.66 | Ag | Raman | 28.7 | F 60%, In 18%, Sm 16% |
| 62 | 190.0 | 5.70 | Bu | infrared | 21.2 | F 76%, Mg 16% |
| 63 | 192.1 | 5.76 | Ag | Raman | 24.2 | F 66%, In 30% |
| 64 | 194.4 | 5.83 | Au | infrared | 38.0 | F 73%, Sc 18% |
| 65 | 195.0 | 5.84 | Bg | Raman | 29.6 | F 52%, In 24%, Sm 19% |
| 66 | 198.9 | 5.96 | Bu | infrared | 26.3 | F 82% |
| 67 | 199.4 | 5.98 | Ag | Raman | 30.6 | F 75% |
| 68 | 199.8 | 5.99 | Bg | Raman | 24.8 | F 62%, In 33% |
| 69 | 202.8 | 6.08 | Au | infrared | 25.4 | F 71% |
| 70 | 205.6 | 6.16 | Bu | infrared | 14.4 | F 51%, Mg 32%; stretches Mg–F |
| 71 | 206.4 | 6.19 | Ag | Raman | 34.5 | F 75%, In 16% |
| 72 | 211.2 | 6.33 | Bu | infrared | 19.9 | F 87% |
| 73 | 213.7 | 6.41 | Ag | Raman | 20.6 | F 84% |
| 74 | 221.0 | 6.63 | Bg | Raman | 27.2 | F 89% |
| 75 | 221.2 | 6.63 | Au | infrared | 17.0 | F 64%, Mg 25% |
| 76 | 227.0 | 6.80 | Au | infrared | 18.0 | F 70%, Mg 23% |
| 77 | 227.4 | 6.82 | Bg | Raman | 29.8 | F 75% |
| 78 | 228.2 | 6.84 | Bu | infrared | 10.8 | F 81% |
| 79 | 230.0 | 6.89 | Ag | Raman | 28.4 | F 51%, Mg 18%, Sm 16% |
| 80 | 230.3 | 6.90 | Bg | Raman | 30.6 | F 82% |
| 81 | 237.9 | 7.13 | Bu | infrared | 13.2 | F 71% |
| 82 | 238.8 | 7.16 | Au | infrared | 34.9 | F 72% |
| 83 | 239.9 | 7.19 | Ag | Raman | 27.9 | F 58%, Sc 21%, In 16% |
| 84 | 245.5 | 7.36 | Au | infrared | 27.8 | F 65%, Sc 25% |
| 85 | 249.7 | 7.49 | Bu | infrared | 34.3 | F 74% |
| 86 | 251.6 | 7.54 | Ag | Raman | 16.9 | F 80%, Sc 15% |
| 87 | 255.0 | 7.64 | Bg | Raman | 25.8 | F 72% |
| 88 | 259.5 | 7.78 | Bu | infrared | 24.4 | F 77% |
| 89 | 261.1 | 7.83 | Bu | infrared | 21.5 | F 94% |
| 90 | 264.6 | 7.93 | Bg | Raman | 18.9 | F 89% |
| 91 | 264.9 | 7.94 | Ag | Raman | 17.5 | F 94% |
| 92 | 273.3 | 8.19 | Au | infrared | 28.8 | F 88% |
| 93 | 274.8 | 8.24 | Bg | Raman | 20.9 | F 92% |
| 94 | 279.6 | 8.38 | Au | infrared | 17.5 | F 75%, Mg 18% |
| 95 | 280.8 | 8.42 | Bu | infrared | 16.1 | F 83% |
| 96 | 282.1 | 8.46 | Ag | Raman | 26.4 | F 91% |
| 97 | 283.1 | 8.49 | Bg | Raman | 28.1 | F 78% |
| 98 | 283.2 | 8.49 | Bu | infrared | 19.8 | F 72%, Mg 18% |
| 99 | 286.5 | 8.59 | Bu | infrared | 19.8 | F 83% |
| 100 | 288.8 | 8.66 | Ag | Raman | 26.2 | F 79%, Sc 15% |
| 101 | 292.3 | 8.76 | Bg | Raman | 34.5 | F 81% |
| 102 | 302.4 | 9.07 | Bu | infrared | 32.4 | F 65%, Sc 22% |
| 103 | 303.2 | 9.09 | Au | infrared | 31.7 | F 80% |
| 104 | 304.9 | 9.14 | Bg | Raman | 29.8 | F 78%, Sc 18% |
| 105 | 305.5 | 9.16 | Au | infrared | 20.1 | F 75% |
| 106 | 307.7 | 9.22 | Bg | Raman | 27.4 | F 83% |
| 107 | 315.9 | 9.47 | Bu | infrared | 29.0 | F 69% |
| 108 | 317.5 | 9.52 | Ag | Raman | 17.9 | F 96% |
| 109 | 319.1 | 9.57 | Au | infrared | 16.6 | F 64%, Mg 20% |
| 110 | 328.3 | 9.84 | Au | infrared | 18.9 | F 93% |
| 111 | 329.7 | 9.88 | Bu | infrared | 20.2 | F 56%, Mg 24% |
| 112 | 331.9 | 9.95 | Ag | Raman | 33.4 | F 79%, Sc 17% |
| 113 | 335.8 | 10.07 | Bg | Raman | 23.5 | F 86% |
| 114 | 335.9 | 10.07 | Ag | Raman | 35.9 | F 89% |
| 115 | 336.1 | 10.08 | Au | infrared | 14.1 | F 82% |
| 116 | 350.9 | 10.52 | Ag | Raman | 23.9 | F 87% |
| 117 | 352.9 | 10.58 | Bu | infrared | 7.3 | Mg 51%, F 36% |
| 118 | 359.8 | 10.79 | Au | infrared | 28.3 | F 58%, Sc 23%, Mg 17% |
| 119 | 362.0 | 10.85 | Bg | Raman | 24.9 | F 76% |
| 120 | 362.5 | 10.87 | Bu | infrared | 17.1 | F 58%, Mg 27% |
| 121 | 367.3 | 11.01 | Ag | Raman | 11.4 | F 98% |
| 122 | 369.5 | 11.08 | Bu | infrared | 25.6 | F 73% |
| 123 | 369.7 | 11.08 | Au | infrared | 23.0 | F 85% |
| 124 | 374.5 | 11.23 | Au | infrared | 28.7 | F 75%, Mg 18% |
| 125 | 376.2 | 11.28 | Bg | Raman | 14.9 | F 93% |
| 126 | 380.0 | 11.39 | Ag | Raman | 16.7 | F 84% |
| 127 | 380.7 | 11.41 | Au | infrared | 20.2 | F 50%, Sc 28%, Mg 19% |
| 128 | 385.4 | 11.55 | Bg | Raman | 11.6 | F 61%, Mg 37% |
| 129 | 386.8 | 11.60 | Ag | Raman | 23.0 | F 87% |
| 130 | 390.6 | 11.71 | Au | infrared | 21.0 | F 54%, Mg 23%, Sc 16% |
| 131 | 395.7 | 11.86 | Bu | infrared | 23.2 | F 66%, Mg 26% |
| 132 | 396.5 | 11.89 | Bg | Raman | 24.0 | F 83% |
| 133 | 397.9 | 11.93 | Au | infrared | 14.1 | Mg 41%, F 40% |
| 134 | 399.5 | 11.98 | Ag | Raman | 27.5 | F 81%, Sc 17%; stretches Sc–F |
| 135 | 401.3 | 12.03 | Bu | infrared | 18.1 | F 77%, Mg 20% |
| 136 | 404.1 | 12.11 | Bg | Raman | 17.7 | F 89% |
| 137 | 410.8 | 12.32 | Bu | infrared | 27.4 | F 76%, Mg 16%; stretches Sc–F |
| 138 | 411.3 | 12.33 | Au | infrared | 18.9 | F 81%, Mg 15% |
| 139 | 414.9 | 12.44 | Bg | Raman | 20.4 | F 83%; stretches Sc–F |
| 140 | 416.8 | 12.50 | Ag | Raman | 13.0 | F 39%, Mg 31%, Sc 29% |
| 141 | 417.5 | 12.52 | Bu | infrared | 23.9 | F 81%; stretches Sc–F |
| 142 | 434.3 | 13.02 | Bg | Raman | 24.0 | F 88%; stretches Sc–F |
| 143 | 435.8 | 13.07 | Au | infrared | 18.3 | F 93% |
| 144 | 437.3 | 13.11 | Ag | Raman | 21.5 | F 86%; stretches Sc–F and Mg–F |
| 145 | 437.7 | 13.12 | Bu | infrared | 28.3 | F 85% |
| 146 | 440.3 | 13.20 | Ag | Raman | 24.8 | F 90%; stretches Sc–F |
| 147 | 445.5 | 13.36 | Au | infrared | 13.4 | F 81%; stretches Sc–F and Mg–F |
| 148 | 448.1 | 13.43 | Bu | infrared | 17.4 | F 51%, Mg 26%, Sc 22%; stretches Sc–F |
| 149 | 454.2 | 13.62 | Ag | Raman | 15.6 | F 97% |
| 150 | 458.4 | 13.74 | Bg | Raman | 23.7 | F 68%, Mg 19% |
| 151 | 459.4 | 13.77 | Bg | Raman | 26.2 | F 79% |
| 152 | 467.0 | 14.00 | Bu | infrared | 13.5 | F 92% |
| 153 | 471.2 | 14.13 | Au | infrared | 16.7 | F 85%; stretches Mg–F |
| 154 | 472.4 | 14.16 | Ag | Raman | 17.2 | F 94% |
| 155 | 482.7 | 14.47 | Bu | infrared | 18.8 | F 67%, Mg 21%; stretches Mg–F |
| 156 | 484.0 | 14.51 | Ag | Raman | 8.9 | F 85%; stretches Sc–F and Mg–F |
| 157 | 492.1 | 14.75 | Au | infrared | 20.4 | F 79%, Sc 17%; stretches Sc–F |
| 158 | 492.5 | 14.77 | Bg | Raman | 27.3 | F 72% |
| 159 | 508.2 | 15.24 | Bg | Raman | 21.0 | F 93% |
| 160 | 513.1 | 15.38 | Bu | infrared | 31.5 | F 73%, Mg 18%; stretches Mg–F |
| 161 | 519.1 | 15.56 | Au | infrared | 20.1 | F 94% |
| 162 | 531.6 | 15.94 | Bg | Raman | 16.3 | F 93% |
| 163 | 535.8 | 16.06 | Bu | infrared | 34.0 | F 81%; stretches Sc–F |
| 164 | 535.9 | 16.07 | Au | infrared | 25.9 | F 90%; stretches Sc–F |
| 165 | 547.6 | 16.42 | Ag | Raman | 12.5 | F 78%, Sc 22%; stretches Sc–F |
| 166 | 550.8 | 16.51 | Au | infrared | 18.8 | F 88% |
| 167 | 563.9 | 16.90 | Ag | Raman | 7.1 | F 93% |
| 168 | 570.3 | 17.10 | Bu | infrared | 29.3 | F 84% |
| 169 | 572.9 | 17.18 | Ag | Raman | 15.4 | F 91% |
| 170 | 575.1 | 17.24 | Bg | Raman | 22.4 | F 67%, Sc 28%; stretches Sc–F |
| 171 | 581.3 | 17.43 | Au | infrared | 9.9 | F 85%; stretches Mg–F |
| 172 | 581.9 | 17.45 | Bu | infrared | 9.5 | F 83%; stretches Mg–F |
| 173 | 584.5 | 17.52 | Bg | Raman | 7.4 | F 93% |
| 174 | 590.8 | 17.71 | Ag | Raman | 9.0 | F 90%; stretches Sc–F |
| 175 | 602.3 | 18.06 | Au | infrared | 7.5 | F 82%, Sc 17%; stretches Sc–F |
| 176 | 609.3 | 18.27 | Bg | Raman | 9.2 | F 74%, Mg 25%; stretches Mg–F |
| 177 | 619.1 | 18.56 | Bu | infrared | 11.1 | F 70%, Mg 23%; stretches Mg–F |

The eigenvectors of the lowest and highest modes follow, weighted by mass and of unit length, with one partner of any degenerate set:

| Atom | 24 cm⁻¹ (Bg) | 59 cm⁻¹ (Au) | 60 cm⁻¹ (Bu) | 609 cm⁻¹ (Bg) | 619 cm⁻¹ (Bu) |
| --- | --- | --- | --- | --- | --- |
| F1 | -0.026 -0.095 -0.005 | 0.000 -0.082 -0.001 | -0.004 0.028 0.023 | 0.008 0.000 0.028 | -0.020 0.001 -0.049 |
| F2 | 0.007 0.038 -0.018 | -0.010 -0.038 0.012 | -0.018 0.027 -0.019 | -0.084 0.000 0.041 | 0.117 0.003 0.001 |
| F3 | 0.023 -0.004 0.027 | -0.050 0.007 0.010 | -0.004 -0.103 -0.009 | -0.012 0.009 -0.001 | -0.041 0.001 0.005 |
| F4 | 0.026 0.095 0.005 | 0.000 -0.082 -0.001 | -0.004 0.028 0.023 | -0.008 0.000 -0.028 | -0.020 0.001 -0.049 |
| F5 | -0.060 0.021 -0.154 | -0.075 0.017 -0.173 | 0.007 -0.092 0.030 | 0.074 0.034 -0.015 | -0.043 -0.010 0.004 |
| F6 | 0.023 0.004 0.027 | 0.050 0.007 -0.010 | -0.004 0.103 -0.009 | -0.012 -0.009 -0.001 | -0.041 -0.001 0.005 |
| F7 | -0.010 0.093 -0.008 | -0.020 0.021 -0.004 | -0.030 -0.009 0.024 | -0.001 0.000 0.009 | -0.029 -0.006 -0.078 |
| F8 | -0.014 -0.006 -0.066 | 0.067 -0.005 -0.011 | 0.008 0.095 0.012 | -0.001 -0.005 0.001 | -0.038 -0.001 0.007 |
| F9 | 0.010 0.093 0.008 | 0.020 0.021 0.004 | -0.030 0.009 0.024 | 0.001 0.000 -0.009 | -0.029 0.006 -0.078 |
| F10 | -0.023 -0.004 -0.027 | 0.050 0.007 -0.010 | -0.004 0.103 -0.009 | 0.012 0.009 0.001 | -0.041 -0.001 0.005 |
| F11 | 0.060 -0.021 0.154 | -0.075 0.017 -0.173 | 0.007 -0.092 0.030 | -0.074 -0.034 0.015 | -0.043 -0.010 0.004 |
| F12 | 0.012 -0.207 -0.027 | 0.003 0.190 0.047 | -0.024 0.032 0.001 | 0.052 0.008 0.103 | -0.002 -0.001 0.003 |
| F13 | -0.065 0.006 -0.130 | 0.008 -0.036 0.001 | -0.022 -0.038 -0.046 | -0.041 0.076 0.018 | 0.051 -0.062 -0.015 |
| F14 | 0.037 0.011 0.156 | -0.017 -0.013 0.112 | 0.010 -0.044 -0.053 | -0.034 -0.087 0.015 | 0.050 0.078 -0.047 |
| F15 | 0.012 0.207 -0.027 | -0.003 0.190 -0.047 | -0.024 -0.032 0.001 | 0.052 -0.008 0.103 | -0.002 0.001 0.003 |
| F16 | -0.007 -0.031 -0.139 | -0.065 0.036 0.157 | 0.011 -0.100 0.027 | -0.028 -0.018 0.004 | -0.030 -0.025 0.003 |
| F17 | 0.065 -0.006 0.130 | 0.008 -0.036 0.001 | -0.022 -0.038 -0.046 | 0.041 -0.076 -0.018 | 0.051 -0.062 -0.015 |
| F18 | 0.015 0.253 0.016 | -0.031 -0.214 0.011 | -0.031 -0.024 -0.038 | -0.070 0.031 -0.361 | 0.079 -0.030 0.346 |
| F19 | 0.015 -0.253 0.016 | 0.031 -0.214 -0.011 | -0.031 0.024 -0.038 | -0.070 -0.031 -0.361 | 0.079 0.030 0.346 |
| F20 | -0.037 -0.011 -0.156 | -0.017 -0.013 0.112 | 0.010 -0.044 -0.053 | 0.034 0.087 -0.015 | 0.050 0.078 -0.047 |
| F21 | 0.007 -0.038 -0.018 | 0.010 -0.038 -0.012 | -0.018 -0.027 -0.019 | -0.084 0.000 0.041 | 0.117 -0.003 0.001 |
| F22 | 0.060 0.021 0.154 | 0.075 0.017 0.173 | 0.007 0.092 0.030 | -0.074 0.034 0.015 | -0.043 0.010 0.004 |
| F23 | 0.026 -0.095 0.005 | 0.000 -0.082 0.001 | -0.004 -0.028 0.023 | -0.008 0.000 -0.028 | -0.020 -0.001 -0.049 |
| F24 | -0.007 0.038 0.018 | 0.010 -0.038 -0.012 | -0.018 -0.027 -0.019 | 0.084 0.000 -0.041 | 0.117 -0.003 0.001 |
| F25 | -0.010 -0.093 -0.008 | 0.020 0.021 0.004 | -0.030 0.009 0.024 | -0.001 0.000 0.009 | -0.029 0.006 -0.078 |
| F26 | -0.026 0.095 -0.005 | 0.000 -0.082 0.001 | -0.004 -0.028 0.023 | 0.008 0.000 0.028 | -0.020 -0.001 -0.049 |
| F27 | -0.007 0.031 -0.139 | 0.065 0.036 -0.157 | 0.011 0.100 0.027 | -0.028 0.018 0.004 | -0.030 0.025 0.003 |
| F28 | 0.014 -0.006 0.066 | -0.067 -0.005 0.011 | 0.008 -0.095 0.012 | 0.001 -0.005 -0.001 | -0.038 0.001 0.007 |
| F29 | 0.014 0.006 0.066 | 0.067 -0.005 -0.011 | 0.008 0.095 0.012 | 0.001 0.005 -0.001 | -0.038 -0.001 0.007 |
| F30 | 0.010 -0.093 0.008 | -0.020 0.021 -0.004 | -0.030 -0.009 0.024 | 0.001 0.000 -0.009 | -0.029 -0.006 -0.078 |
| F31 | -0.023 0.004 -0.027 | -0.050 0.007 0.010 | -0.004 -0.103 -0.009 | 0.012 -0.009 0.001 | -0.041 0.001 0.005 |
| F32 | -0.014 0.006 -0.066 | -0.067 -0.005 0.011 | 0.008 -0.095 0.012 | -0.001 0.005 0.001 | -0.038 0.001 0.007 |
| F33 | 0.007 -0.031 0.139 | 0.065 0.036 -0.157 | 0.011 0.100 0.027 | 0.028 -0.018 -0.004 | -0.030 0.025 0.003 |
| F34 | -0.012 -0.207 0.027 | -0.003 0.190 -0.047 | -0.024 -0.032 0.001 | -0.052 0.008 -0.103 | -0.002 0.001 0.003 |
| F35 | -0.037 0.011 -0.156 | 0.017 -0.013 -0.112 | 0.010 0.044 -0.053 | 0.034 -0.087 -0.015 | 0.050 -0.078 -0.047 |
| F36 | 0.065 0.006 0.130 | -0.008 -0.036 -0.001 | -0.022 0.038 -0.046 | 0.041 0.076 -0.018 | 0.051 0.062 -0.015 |
| F37 | -0.012 0.207 0.027 | 0.003 0.190 0.047 | -0.024 0.032 0.001 | -0.052 -0.008 -0.103 | -0.002 -0.001 0.003 |
| F38 | -0.060 -0.021 -0.154 | 0.075 0.017 0.173 | 0.007 0.092 0.030 | 0.074 -0.034 -0.015 | -0.043 0.010 0.004 |
| F39 | 0.037 -0.011 0.156 | 0.017 -0.013 -0.112 | 0.010 0.044 -0.053 | -0.034 0.087 0.015 | 0.050 -0.078 -0.047 |
| F40 | -0.015 0.253 -0.016 | 0.031 -0.214 -0.011 | -0.031 0.024 -0.038 | 0.070 0.031 0.361 | 0.079 0.030 0.346 |
| F41 | -0.015 -0.253 -0.016 | -0.031 -0.214 0.011 | -0.031 -0.024 -0.038 | 0.070 -0.031 0.361 | 0.079 -0.030 0.346 |
| F42 | -0.065 -0.006 -0.130 | -0.008 -0.036 -0.001 | -0.022 0.038 -0.046 | -0.041 -0.076 0.018 | 0.051 0.062 -0.015 |
| F43 | -0.007 -0.038 0.018 | -0.010 -0.038 0.012 | -0.018 0.027 -0.019 | 0.084 0.000 -0.041 | 0.117 0.003 0.001 |
| F44 | 0.007 0.031 0.139 | -0.065 0.036 0.157 | 0.011 -0.100 0.027 | 0.028 0.018 -0.004 | -0.030 -0.025 0.003 |
| Mg1 | 0.000 0.000 0.000 | -0.057 0.005 0.005 | 0.003 -0.121 0.035 | 0.000 0.000 0.000 | 0.072 0.021 0.043 |
| Mg2 | 0.030 0.000 0.028 | 0.000 -0.075 0.000 | -0.009 0.000 -0.053 | 0.019 0.000 0.356 | -0.221 0.000 -0.242 |
| Mg3 | 0.000 0.000 0.000 | 0.057 0.005 -0.005 | 0.003 0.121 0.035 | 0.000 0.000 0.000 | 0.072 -0.021 0.043 |
| Mg4 | -0.030 0.000 -0.028 | 0.000 -0.075 0.000 | -0.009 0.000 -0.053 | -0.019 0.000 -0.356 | -0.221 0.000 -0.242 |
| Sc1 | 0.003 0.007 -0.058 | -0.026 -0.038 -0.084 | -0.029 -0.079 -0.022 | -0.005 0.030 0.029 | -0.072 -0.028 -0.100 |
| Sc2 | 0.003 -0.007 -0.058 | 0.026 -0.038 0.084 | -0.029 0.079 -0.022 | -0.005 -0.030 0.029 | -0.072 0.028 -0.100 |
| Sc3 | -0.003 0.007 0.058 | 0.026 -0.038 0.084 | -0.029 0.079 -0.022 | 0.005 0.030 -0.029 | -0.072 0.028 -0.100 |
| Sc4 | -0.003 -0.007 0.058 | -0.026 -0.038 -0.084 | -0.029 -0.079 -0.022 | 0.005 -0.030 -0.029 | -0.072 -0.028 -0.100 |
| In1 | -0.016 -0.027 0.020 | 0.169 0.011 -0.047 | 0.029 0.289 0.046 | -0.013 0.001 0.013 | 0.040 0.000 0.026 |
| In2 | 0.016 0.027 -0.020 | 0.169 0.011 -0.047 | 0.029 0.289 0.046 | 0.013 -0.001 -0.013 | 0.040 0.000 0.026 |
| In3 | 0.016 -0.027 -0.020 | -0.169 0.011 0.047 | 0.029 -0.289 0.046 | 0.013 0.001 -0.013 | 0.040 0.000 0.026 |
| In4 | -0.016 0.027 0.020 | -0.169 0.011 0.047 | 0.029 -0.289 0.046 | -0.013 -0.001 0.013 | 0.040 0.000 0.026 |
| Sm1 | 0.038 -0.107 -0.045 | -0.115 0.067 0.075 | 0.026 -0.297 -0.008 | 0.018 0.004 -0.014 | 0.001 0.004 0.008 |
| Sm2 | 0.038 0.107 -0.045 | 0.115 0.067 -0.075 | 0.026 0.297 -0.008 | 0.018 -0.004 -0.014 | 0.001 -0.004 0.008 |
| Sm3 | -0.038 -0.107 0.045 | 0.115 0.067 -0.075 | 0.026 0.297 -0.008 | -0.018 0.004 0.014 | 0.001 -0.004 0.008 |
| Sm4 | -0.038 0.107 0.045 | -0.115 0.067 0.075 | 0.026 -0.297 -0.008 | -0.018 -0.004 0.014 | 0.001 0.004 0.008 |

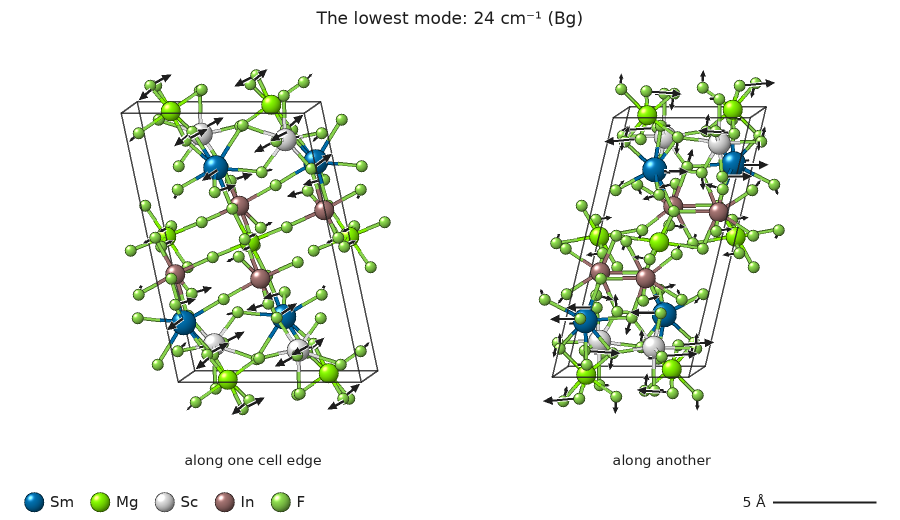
The lowest mode of polymorph F1 of SmMgScInF11, at 24 cm⁻¹ (Bg). Its kinetic energy and motion: F 92%. The arrows give the atoms' displacements, much enlarged and seen along two edges of the cell. Those under 15% of the largest are left out.

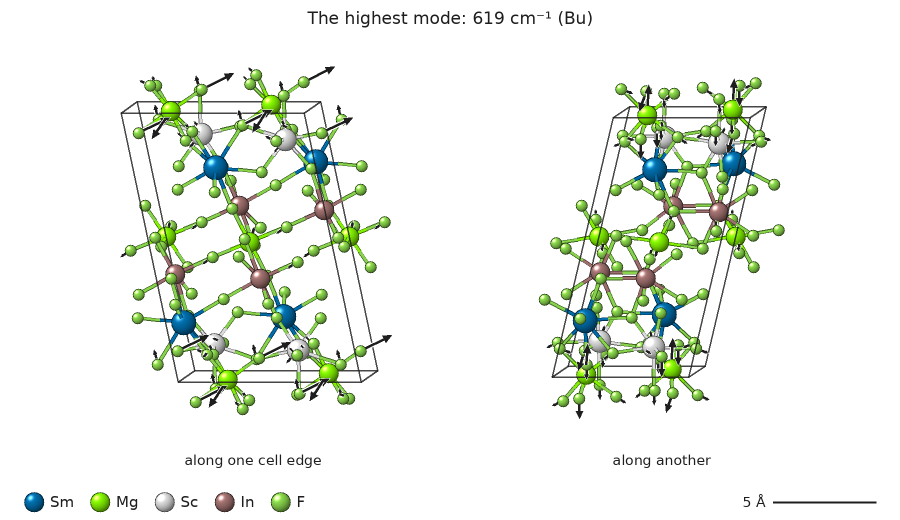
The highest mode of polymorph F1 of SmMgScInF11, at 619 cm⁻¹ (Bu). Its kinetic energy and motion: F 70%, Mg 23%; stretches Mg–F. The arrows give the atoms' displacements, much enlarged and seen along two edges of the cell. Those under 15% of the largest are left out.

### Convergence and error bars

To test the settings, a mode was frozen in, by 0.03 Å for the atom that moves most, in both senses. The table has its normal coordinate Q in Å √amu, and the returned forces projected on it, in eV/(Å √amu). The frequency is 521.47 times the root of (F₋ − F₊)/2Q.

| Mode | k-mesh | Cutoff (eV) | Q | F₊ | F₋ | cm⁻¹ |
| --- | --- | --- | --- | --- | --- | --- |
| 153 cm⁻¹ (Bu) | 4×3×2 | 500 | 0.44942 | -0.038611 | 0.038611 | 152.85 |
| 153 cm⁻¹ (Bu) | 5×4×3 | 500 | 0.44942 | -0.038611 | 0.038611 | 152.85 |
| 153 cm⁻¹ (Bu) | 4×3×2 | 650 | 0.44942 | -0.038632 | 0.038632 | 152.89 |
| 619 cm⁻¹ (Bu) | 4×3×2 | 500 | 0.36697 | -0.520656 | 0.520656 | 621.14 |
| 619 cm⁻¹ (Bu) | 5×4×3 | 500 | 0.36697 | -0.520655 | 0.520654 | 621.14 |
| 619 cm⁻¹ (Bu) | 4×3×2 | 650 | 0.36697 | -0.520698 | 0.520698 | 621.17 |

So the mode at 153 cm⁻¹ (Bu) moves by 0.00 for the finer mesh, 0.04 for the higher cutoff, 0.04 for freezing the mode in place of single atoms and 0.11 for the noise in the force constants, which add in quadrature to ±0.2 cm⁻¹.

So the mode at 619 cm⁻¹ (Bu) moves by 0.00 for the finer mesh, 0.03 for the higher cutoff, 2.05 for freezing the mode in place of single atoms and 0.05 for the noise in the force constants, which add in quadrature to ±2.1 cm⁻¹.

The error bars are numerical, and rounded up. They leave out the functional's own error, which is usually the larger, and all effects of temperature.

### Against the learned potential

The search for structures calculated the same modes in its learned interatomic potential, which is neither PET-MAD nor PET-OMat, and returned the frequencies in the last column.

| Place | DFT (cm⁻¹) | Potential (cm⁻¹) |
| --- | --- | --- |
| 1 | 24 | 37 |
| 2 | 59 | 62 |
| 3 | 60 | 67 |
| 4 | 67 | 69 |
| 5 | 68 | 69 |
| 6 | 75 | 76 |
| 7 | 76 | 77 |
| 8 | 77 | 78 |
| 9 | 81 | 82 |
| 10 | 85 | 86 |
| 11 | 87 | 88 |
| 12 | 89 | 90 |
| 13 | 89 | 91 |
| 14 | 100 | 102 |
| 15 | 102 | 105 |
| 16 | 106 | 108 |
| 17 | 111 | 111 |
| 18 | 111 | 112 |
| 19 | 111 | 113 |
| 20 | 114 | 116 |
| 21 | 115 | 117 |
| 22 | 118 | 119 |
| 23 | 122 | 123 |
| 24 | 124 | 124 |
| 25 | 126 | 127 |
| 26 | 128 | 128 |
| 27 | 128 | 132 |
| 28 | 128 | 133 |
| 29 | 130 | 134 |
| 30 | 133 | 134 |
| 31 | 135 | 138 |
| 32 | 138 | 140 |
| 33 | 140 | 140 |
| 34 | 141 | 145 |
| 35 | 146 | 148 |
| 36 | 147 | 148 |
| 37 | 148 | 151 |
| 38 | 150 | 152 |
| 39 | 151 | 152 |
| 40 | 153 | 153 |
| 41 | 153 | 156 |
| 42 | 154 | 157 |
| 43 | 154 | 158 |
| 44 | 156 | 158 |
| 45 | 161 | 159 |
| 46 | 161 | 162 |
| 47 | 168 | 167 |
| 48 | 168 | 168 |
| 49 | 168 | 169 |
| 50 | 170 | 171 |
| 51 | 176 | 174 |
| 52 | 176 | 174 |
| 53 | 177 | 179 |
| 54 | 178 | 179 |
| 55 | 180 | 182 |
| 56 | 182 | 182 |
| 57 | 183 | 184 |
| 58 | 187 | 184 |
| 59 | 188 | 186 |
| 60 | 188 | 188 |
| 61 | 189 | 190 |
| 62 | 190 | 192 |
| 63 | 192 | 196 |
| 64 | 194 | 197 |
| 65 | 195 | 197 |
| 66 | 199 | 198 |
| 67 | 199 | 202 |
| 68 | 200 | 203 |
| 69 | 203 | 203 |
| 70 | 206 | 205 |
| 71 | 206 | 210 |
| 72 | 211 | 215 |
| 73 | 214 | 217 |
| 74 | 221 | 217 |
| 75 | 221 | 223 |
| 76 | 227 | 229 |
| 77 | 227 | 230 |
| 78 | 228 | 231 |
| 79 | 230 | 233 |
| 80 | 230 | 236 |
| 81 | 238 | 239 |
| 82 | 239 | 244 |
| 83 | 240 | 245 |
| 84 | 245 | 250 |
| 85 | 250 | 253 |
| 86 | 252 | 254 |
| 87 | 255 | 255 |
| 88 | 260 | 260 |
| 89 | 261 | 263 |
| 90 | 265 | 264 |
| 91 | 265 | 268 |
| 92 | 273 | 270 |
| 93 | 275 | 272 |
| 94 | 280 | 278 |
| 95 | 281 | 280 |
| 96 | 282 | 281 |
| 97 | 283 | 281 |
| 98 | 283 | 283 |
| 99 | 286 | 285 |
| 100 | 289 | 285 |
| 101 | 292 | 293 |
| 102 | 302 | 300 |
| 103 | 303 | 301 |
| 104 | 305 | 302 |
| 105 | 306 | 305 |
| 106 | 308 | 310 |
| 107 | 316 | 316 |
| 108 | 317 | 316 |
| 109 | 319 | 320 |
| 110 | 328 | 330 |
| 111 | 330 | 333 |
| 112 | 332 | 336 |
| 113 | 336 | 336 |
| 114 | 336 | 338 |
| 115 | 336 | 347 |
| 116 | 351 | 354 |
| 117 | 353 | 359 |
| 118 | 360 | 359 |
| 119 | 362 | 362 |
| 120 | 363 | 364 |
| 121 | 367 | 372 |
| 122 | 369 | 372 |
| 123 | 370 | 375 |
| 124 | 375 | 378 |
| 125 | 376 | 381 |
| 126 | 380 | 382 |
| 127 | 381 | 382 |
| 128 | 385 | 387 |
| 129 | 387 | 390 |
| 130 | 391 | 394 |
| 131 | 396 | 395 |
| 132 | 396 | 400 |
| 133 | 398 | 402 |
| 134 | 400 | 403 |
| 135 | 401 | 405 |
| 136 | 404 | 406 |
| 137 | 411 | 414 |
| 138 | 411 | 416 |
| 139 | 415 | 418 |
| 140 | 417 | 420 |
| 141 | 417 | 420 |
| 142 | 434 | 437 |
| 143 | 436 | 438 |
| 144 | 437 | 438 |
| 145 | 438 | 439 |
| 146 | 440 | 442 |
| 147 | 446 | 444 |
| 148 | 448 | 451 |
| 149 | 454 | 456 |
| 150 | 458 | 462 |
| 151 | 459 | 463 |
| 152 | 467 | 465 |
| 153 | 471 | 472 |
| 154 | 472 | 473 |
| 155 | 483 | 484 |
| 156 | 484 | 486 |
| 157 | 492 | 489 |
| 158 | 493 | 491 |
| 159 | 508 | 507 |
| 160 | 513 | 514 |
| 161 | 519 | 519 |
| 162 | 532 | 537 |
| 163 | 536 | 538 |
| 164 | 536 | 539 |
| 165 | 548 | 547 |
| 166 | 551 | 548 |
| 167 | 564 | 565 |
| 168 | 570 | 572 |
| 169 | 573 | 573 |
| 170 | 575 | 580 |
| 171 | 581 | 591 |
| 172 | 582 | 592 |
| 173 | 585 | 595 |
| 174 | 591 | 597 |
| 175 | 602 | 610 |
| 176 | 609 | 620 |
| 177 | 619 | 626 |

Paired in order of frequency, the learned potential's 177 optical modes differ from DFT's by 3 cm⁻¹ in root mean square, and by 12 at most. Above 100 cm⁻¹ the potential is 0.7% higher at the median. Its lowest is 37 cm⁻¹ and its highest 626. Each method is on its own relaxed cell.

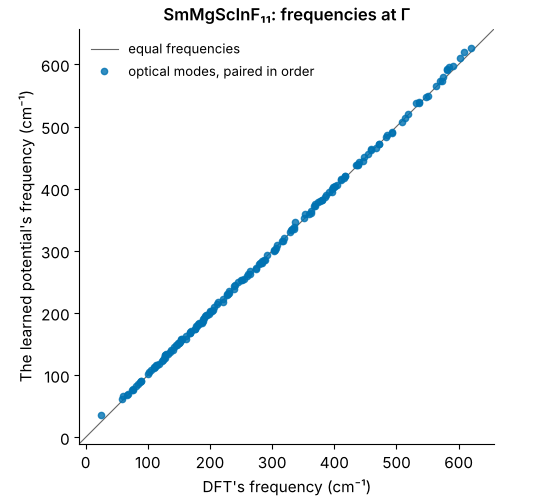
The optical frequencies at Γ of polymorph F1 of SmMgScInF11, in the learned potential against DFT, paired in order of frequency and not by symmetry. An imaginary frequency is drawn as negative.


```
Our DFT code, r²SCAN+rVV10, a relaxation of the cell and the atoms: 60 atoms (C2/c at rest), 4×3×2 k-points, 500 eV, 7 s on one NVIDIA H100 GPU
Our DFT code, r²SCAN+rVV10, the forces and stress at rest: 60 atoms (C2/c at rest), 4×3×2 k-points, 500 eV, 4 s on one NVIDIA H100 GPU
Our DFT code, r²SCAN+rVV10, the forces of a displaced cell: 60 atoms (C2/c at rest), 4×3×2 k-points, 500 eV, 5 s (median of 90 runs) on one NVIDIA H100 GPU
Our DFT code, r²SCAN+rVV10, the forces of a frozen mode: 60 atoms (C2/c at rest), 4×3×2 k-points, 500 eV, 5 s (median of 4 runs) on one NVIDIA H100 GPU
Our DFT code, r²SCAN+rVV10, the forces of a frozen mode: 60 atoms (C2/c at rest), 5×4×3 k-points, 500 eV, 6 s (median of 4 runs) on one NVIDIA H100 GPU
Our DFT code, r²SCAN+rVV10, the forces of a frozen mode: 60 atoms (C2/c at rest), 4×3×2 k-points, 650 eV, 5 s (median of 4 runs) on one NVIDIA H100 GPU
```

### Limits

Only Γ was calculated, so these modes say nothing of distortions that enlarge the cell. They are harmonic, at 0 K.

## Permittivity and Born charges: polymorph F1 of SmMgScInF11

The state of this polymorph that was run is F1-1.

### The electrons' response

A steady field polarises the electrons while the nuclei stay where they are. Density-functional perturbation theory gives that response, local fields included, here in r²SCAN in our DFT code, starting from a mesh of 3×2×2 k-points. The cell is the one that was relaxed for the vibrations, in r²SCAN+rVV10, and the axes are its Cartesian ones. The gap in this run is 6.41 eV.

It printed the following, with the sites numbered from 0 in the order F1, F2, F3, F4, F5, F6, F7, F8, F9, F10, F11, F12, F13, F14, F15, F16, F17, F18, F19, F20, F21, F22, F23, F24, F25, F26, F27, F28, F29, F30, F31, F32, F33, F34, F35, F36, F37, F38, F39, F40, F41, F42, F43, F44, Mg1, Mg2, Mg3, Mg4, Sc1, Sc2, Sc3, Sc4, In1, In2, In3, In4, Sm1, Sm2, Sm3, Sm4.

```
  ε∞ (high-frequency dielectric tensor):
        2.302768     0.000000     0.002766
        0.000000     2.321001    -0.000000
        0.002766    -0.000000     2.349427
  Born effective charges Z* (e; rows j = field, columns β = displacement):
    site 0:
        -0.82273    0.02398   -0.35442
         0.02564   -0.72418    0.06538
        -0.40299    0.16223   -2.02977
    site 1:
        -1.60801    0.02861   -0.13092
         0.02785   -0.68201    0.01012
        -0.13990    0.03963   -1.32079
    site 2:
        -1.45373    0.15971    0.09909
         0.18056   -1.31196   -0.00868
         0.09905   -0.02230   -0.74389
    site 3:
        -0.82273    0.02398   -0.35442
         0.02564   -0.72418    0.06538
        -0.40299    0.16223   -2.02977
    site 4:
        -1.42729   -0.11024    0.23409
        -0.02513   -1.49120    0.10698
         0.29115    0.09494   -0.73388
    site 5:
        -1.45373   -0.15971    0.09909
        -0.18056   -1.31196    0.00868
         0.09905    0.02230   -0.74389
    site 6:
        -0.81881   -0.04363   -0.16900
        -0.02391   -0.75721   -0.01271
        -0.14107   -0.07641   -1.56566
    site 7:
        -1.42226   -0.15861    0.19135
        -0.07676   -1.24170    0.03508
         0.10686    0.01344   -0.71638
    site 8:
        -0.81881    0.04363   -0.16900
         0.02391   -0.75721    0.01271
        -0.14107    0.07641   -1.56566
    site 9:
        -1.45373   -0.15971    0.09909
        -0.18056   -1.31196    0.00868
         0.09905    0.02230   -0.74389
    site 10:
        -1.42729   -0.11024    0.23409
        -0.02513   -1.49120    0.10698
         0.29115    0.09494   -0.73388
    site 11:
        -0.93853   -0.04858   -0.24145
        -0.00843   -0.66423   -0.02214
        -0.23935   -0.08426   -1.95412
    site 12:
        -1.08554   -0.01310    0.19856
         0.00518   -1.65346    0.02458
         0.18137    0.06014   -0.78692
    site 13:
        -1.06809    0.12830    0.21311
         0.08973   -1.72413   -0.05360
         0.20434   -0.08968   -0.81535
    site 14:
        -0.93853    0.04858   -0.24145
         0.00843   -0.66423    0.02214
        -0.23935    0.08426   -1.95412
    site 15:
        -1.17702   -0.56781    0.07228
        -0.60548   -1.84887    0.04073
         0.09834    0.04271   -0.68270
    site 16:
        -1.08554   -0.01310    0.19856
         0.00518   -1.65346    0.02458
         0.18137    0.06014   -0.78692
    site 17:
        -0.75853   -0.02219   -0.07408
        -0.01891   -0.84351    0.18240
        -0.05922    0.19875   -1.76619
    site 18:
        -0.75853    0.02219   -0.07408
         0.01891   -0.84351   -0.18240
        -0.05922   -0.19875   -1.76619
    site 19:
        -1.06809    0.12830    0.21311
         0.08973   -1.72413   -0.05360
         0.20434   -0.08968   -0.81535
    site 20:
        -1.60801   -0.02861   -0.13092
        -0.02785   -0.68201   -0.01012
        -0.13990   -0.03963   -1.32079
    site 21:
        -1.42729    0.11024    0.23409
         0.02513   -1.49120   -0.10698
         0.29115   -0.09494   -0.73388
    site 22:
        -0.82273   -0.02398   -0.35442
        -0.02564   -0.72418   -0.06538
        -0.40299   -0.16223   -2.02977
    site 23:
        -1.60801   -0.02861   -0.13092
        -0.02785   -0.68201   -0.01012
        -0.13990   -0.03963   -1.32079
    site 24:
        -0.81881    0.04363   -0.16900
         0.02391   -0.75721    0.01271
        -0.14107    0.07641   -1.56566
    site 25:
        -0.82273   -0.02398   -0.35442
        -0.02564   -0.72418   -0.06538
        -0.40299   -0.16223   -2.02977
    site 26:
        -1.17702    0.56781    0.07228
         0.60548   -1.84887   -0.04073
         0.09834   -0.04271   -0.68270
    site 27:
        -1.42226    0.15861    0.19135
         0.07676   -1.24170   -0.03508
         0.10686   -0.01344   -0.71638
    site 28:
        -1.42226   -0.15861    0.19135
        -0.07676   -1.24170    0.03508
         0.10686    0.01344   -0.71638
    site 29:
        -0.81881   -0.04363   -0.16900
        -0.02391   -0.75721   -0.01271
        -0.14107   -0.07641   -1.56566
    site 30:
        -1.45373    0.15971    0.09909
         0.18056   -1.31196   -0.00868
         0.09905   -0.02230   -0.74389
    site 31:
        -1.42226    0.15861    0.19135
         0.07676   -1.24170   -0.03508
         0.10686   -0.01344   -0.71638
    site 32:
        -1.17702    0.56781    0.07228
         0.60548   -1.84887   -0.04073
         0.09834   -0.04271   -0.68270
    site 33:
        -0.93853    0.04858   -0.24145
         0.00843   -0.66423    0.02214
        -0.23935    0.08426   -1.95412
    site 34:
        -1.06809   -0.12830    0.21311
        -0.08973   -1.72413    0.05360
         0.20434    0.08968   -0.81535
    site 35:
        -1.08554    0.01310    0.19856
        -0.00518   -1.65346   -0.02458
         0.18137   -0.06014   -0.78692
    site 36:
        -0.93853   -0.04858   -0.24145
        -0.00843   -0.66423   -0.02214
        -0.23935   -0.08426   -1.95412
    site 37:
        -1.42729    0.11024    0.23409
         0.02513   -1.49120   -0.10698
         0.29115   -0.09494   -0.73388
    site 38:
        -1.06809   -0.12830    0.21311
        -0.08973   -1.72413    0.05360
         0.20434    0.08968   -0.81535
    site 39:
        -0.75853    0.02219   -0.07408
         0.01891   -0.84351   -0.18240
        -0.05922   -0.19875   -1.76619
    site 40:
        -0.75853   -0.02219   -0.07408
        -0.01891   -0.84351    0.18240
        -0.05922    0.19875   -1.76619
    site 41:
        -1.08554    0.01310    0.19856
        -0.00518   -1.65346   -0.02458
         0.18137   -0.06014   -0.78692
    site 42:
        -1.60801    0.02861   -0.13092
         0.02785   -0.68201    0.01012
        -0.13990    0.03963   -1.32079
    site 43:
        -1.17702   -0.56781    0.07228
        -0.60548   -1.84887    0.04073
         0.09834    0.04271   -0.68270
    site 44:
         2.17393    0.21998    0.03544
         0.21699    2.26759   -0.04587
         0.07315    0.09379    2.28247
    site 45:
         2.10998    0.00000   -0.12931
        -0.00000    2.09724    0.00000
        -0.01857   -0.00000    2.32491
    site 46:
         2.17393   -0.21998    0.03544
        -0.21699    2.26759    0.04587
         0.07315   -0.09379    2.28247
    site 47:
         2.10998    0.00000   -0.12931
        -0.00000    2.09724    0.00000
        -0.01857   -0.00000    2.32491
    site 48:
         3.37688    0.12555   -0.04393
         0.15045    3.50510    0.02108
         0.11697    0.03476    3.65664
    site 49:
         3.37688   -0.12555   -0.04393
        -0.15045    3.50510   -0.02108
         0.11697   -0.03476    3.65664
    site 50:
         3.37688   -0.12555   -0.04393
        -0.15045    3.50510   -0.02108
         0.11697   -0.03476    3.65664
    site 51:
         3.37688    0.12555   -0.04393
         0.15045    3.50510    0.02108
         0.11697    0.03476    3.65664
    site 52:
         3.57504    0.10879   -0.06869
        -0.01500    3.27016    0.01244
        -0.05028   -0.01256    3.16728
    site 53:
         3.57504    0.10879   -0.06869
        -0.01500    3.27016    0.01244
        -0.05028   -0.01256    3.16728
    site 54:
         3.57504   -0.10879   -0.06869
         0.01500    3.27016   -0.01244
        -0.05028    0.01256    3.16728
    site 55:
         3.57504   -0.10879   -0.06869
         0.01500    3.27016   -0.01244
        -0.05028    0.01256    3.16728
    site 56:
         3.48668    0.06587    0.12093
        -0.04627    3.98478   -0.01055
        -0.09256   -0.09489    3.98805
    site 57:
         3.48668   -0.06587    0.12093
         0.04627    3.98478    0.01055
        -0.09256    0.09489    3.98805
    site 58:
         3.48668   -0.06587    0.12093
         0.04627    3.98478    0.01055
        -0.09256    0.09489    3.98805
    site 59:
         3.48668    0.06587    0.12093
        -0.04627    3.98478   -0.01055
        -0.09256   -0.09489    3.98805
  Z* charge neutrality: 1.199e-3 e pre-enforcement
```

The principal values of the electronic permittivity ε∞ are 2.303, 2.321 and 2.350, with a mean of 2.324. Their square roots, 1.517, 1.523 and 1.533, are the refractive indices well below the gap and above the vibrations.

The log of the vibrations tells of the 4f electrons.

### Born charges

A Born charge Z*(αβ) is the dipole along α that appears for each Å that the atom moves along β, which is also the force along β in a field along α. The charges have to sum to zero over the cell. Our DFT code's raw ones missed that by 0.0012 e, which it took off itself. The printed tensors come to the following in e, for one atom of each site:

| Site | Atoms | Mean | Principal values of the symmetric part |
| --- | --- | --- | --- |
| F1 | 4 | -1.192 | -2.15 -0.72 -0.71 |
| F2 | 4 | -1.204 | -1.66 -1.27 -0.68 |
| F3 | 4 | -1.170 | -1.58 -1.20 -0.73 |
| F5 | 4 | -1.217 | -1.60 -1.41 -0.64 |
| F7 | 4 | -1.047 | -1.60 -0.80 -0.74 |
| F8 | 4 | -1.127 | -1.51 -1.19 -0.69 |
| F12 | 4 | -1.186 | -2.01 -0.89 -0.66 |
| F13 | 4 | -1.175 | -1.66 -1.18 -0.69 |
| F14 | 4 | -1.203 | -1.75 -1.16 -0.70 |
| F16 | 4 | -1.236 | -2.19 -0.85 -0.66 |
| F18 | 4 | -1.123 | -1.81 -0.82 -0.74 |
| Mg1 | 2 | 2.241 | 1.99 2.27 2.46 |
| Mg2 | 2 | 2.177 | 2.09 2.10 2.35 |
| Sc1 | 4 | 3.513 | 3.29 3.57 3.68 |
| In1 | 4 | 3.337 | 3.16 3.26 3.59 |
| Sm1 | 4 | 3.820 | 3.49 3.93 4.04 |

The mean Born charges are -1.17 on F (nominally -1), +2.21 on Mg (nominally +2), +3.51 on Sc (nominally +3), +3.34 on In (nominally +3) and +3.82 on Sm (nominally +3). A Born charge differs from the ion's own charge because electrons shift along the bonds as their lengths change. The nominal charges are only those assumed for the formula, and needn't be the ions' own.

### The lattice's part

In a slow field the ions move too, along the modes that were calculated for the vibrations at Γ. A mode with the mass-weighted eigenvector e has the dipole p(α) = Σ Z*(αβ) e(β)/√m, summed over the atoms, and adds 4π(e²/4πε₀) p(α) p(β)/(V ω²) to the permittivity, where e²/4πε₀ = 14.400 eV Å.

For the mode that adds most, at 153 cm⁻¹ (Bu), |p|² is 0.55690 e²/amu, ω² is 0.08587 eV/Å²/amu and V is 772.44 Å³. So it adds 4π × 14.400 × 0.55690/(772.44 × 0.08587) = 1.519 to the trace, or 0.506 to the mean. All the real modes that carry a dipole follow.

| cm⁻¹ | Symmetry | Dipole p (e/√amu) | Δε xx | yy | zz | yz | xz | xy | Mean |
| --- | --- | --- | --- | --- | --- | --- | --- | --- | --- |
| 58.5 | Au | 0.0000 0.0650 0.0000 | 0.000 | 0.079 | 0.000 | 0.000 | 0.000 | 0.000 | 0.026 |
| 60.0 | Bu | 0.0889 0.0000 0.0247 | 0.140 | 0.000 | 0.011 | 0.000 | 0.039 | 0.000 | 0.050 |
| 76.9 | Au | 0.0000 0.0873 0.0000 | 0.000 | 0.082 | 0.000 | 0.000 | 0.000 | 0.000 | 0.027 |
| 80.8 | Au | 0.0000 -0.0526 0.0000 | 0.000 | 0.027 | 0.000 | 0.000 | 0.000 | 0.000 | 0.009 |
| 86.9 | Bu | -0.2253 0.0000 -0.1210 | 0.429 | 0.000 | 0.124 | 0.000 | 0.230 | 0.000 | 0.184 |
| 89.3 | Au | 0.0000 -0.0795 0.0000 | 0.000 | 0.051 | 0.000 | 0.000 | 0.000 | 0.000 | 0.017 |
| 102.0 | Bu | 0.0531 0.0000 0.0745 | 0.017 | 0.000 | 0.034 | 0.000 | 0.024 | 0.000 | 0.017 |
| 105.7 | Bu | -0.0314 0.0000 0.1476 | 0.006 | 0.000 | 0.124 | 0.000 | -0.026 | 0.000 | 0.043 |
| 110.7 | Bu | -0.0072 0.0000 0.1606 | 0.000 | 0.000 | 0.134 | 0.000 | -0.006 | 0.000 | 0.045 |
| 115.0 | Au | 0.0000 -0.0700 0.0000 | 0.000 | 0.024 | 0.000 | 0.000 | 0.000 | 0.000 | 0.008 |
| 117.7 | Au | 0.0000 0.2360 0.0000 | 0.000 | 0.256 | 0.000 | 0.000 | 0.000 | 0.000 | 0.085 |
| 122.1 | Bu | 0.1629 0.0000 0.0398 | 0.113 | 0.000 | 0.007 | 0.000 | 0.028 | 0.000 | 0.040 |
| 128.3 | Au | 0.0000 0.3103 0.0000 | 0.000 | 0.373 | 0.000 | 0.000 | 0.000 | 0.000 | 0.124 |
| 132.8 | Bu | 0.3867 0.0000 -0.0193 | 0.540 | 0.000 | 0.001 | 0.000 | -0.027 | 0.000 | 0.180 |
| 135.4 | Bu | 0.0833 0.0000 0.0664 | 0.024 | 0.000 | 0.015 | 0.000 | 0.019 | 0.000 | 0.013 |
| 137.9 | Au | 0.0000 0.5039 0.0000 | 0.000 | 0.851 | 0.000 | 0.000 | 0.000 | 0.000 | 0.284 |
| 147.4 | Bu | 0.1482 0.0000 -0.1765 | 0.064 | 0.000 | 0.091 | 0.000 | -0.077 | 0.000 | 0.052 |
| 147.9 | Au | 0.0000 -0.3364 0.0000 | 0.000 | 0.330 | 0.000 | 0.000 | 0.000 | 0.000 | 0.110 |
| 152.8 | Bu | 0.7365 0.0000 0.1204 | 1.480 | 0.000 | 0.040 | 0.000 | 0.242 | 0.000 | 0.506 |
| 153.9 | Au | 0.0000 -0.1934 0.0000 | 0.000 | 0.101 | 0.000 | 0.000 | 0.000 | 0.000 | 0.034 |
| 155.8 | Bu | -0.2237 0.0000 -0.0383 | 0.131 | 0.000 | 0.004 | 0.000 | 0.022 | 0.000 | 0.045 |
| 160.7 | Au | 0.0000 0.1193 0.0000 | 0.000 | 0.035 | 0.000 | 0.000 | 0.000 | 0.000 | 0.012 |
| 167.7 | Bu | 0.1475 0.0000 0.0351 | 0.049 | 0.000 | 0.003 | 0.000 | 0.012 | 0.000 | 0.017 |
| 167.8 | Au | 0.0000 0.4345 0.0000 | 0.000 | 0.427 | 0.000 | 0.000 | 0.000 | 0.000 | 0.142 |
| 169.9 | Bu | 0.5447 0.0000 -0.4051 | 0.655 | 0.000 | 0.362 | 0.000 | -0.487 | 0.000 | 0.339 |
| 175.5 | Bu | -0.1451 0.0000 -0.2622 | 0.044 | 0.000 | 0.142 | 0.000 | 0.079 | 0.000 | 0.062 |
| 176.0 | Au | 0.0000 -0.1725 0.0000 | 0.000 | 0.061 | 0.000 | 0.000 | 0.000 | 0.000 | 0.020 |
| 176.9 | Au | 0.0000 0.2434 0.0000 | 0.000 | 0.121 | 0.000 | 0.000 | 0.000 | 0.000 | 0.040 |
| 182.1 | Au | 0.0000 -0.5429 0.0000 | 0.000 | 0.566 | 0.000 | 0.000 | 0.000 | 0.000 | 0.189 |
| 187.7 | Au | 0.0000 0.3057 0.0000 | 0.000 | 0.169 | 0.000 | 0.000 | 0.000 | 0.000 | 0.056 |
| 190.0 | Bu | 0.1968 0.0000 0.4227 | 0.068 | 0.000 | 0.315 | 0.000 | 0.147 | 0.000 | 0.128 |
| 194.4 | Au | 0.0000 0.1155 0.0000 | 0.000 | 0.022 | 0.000 | 0.000 | 0.000 | 0.000 | 0.007 |
| 198.9 | Bu | 0.4614 0.0000 -0.4384 | 0.343 | 0.000 | 0.310 | 0.000 | -0.326 | 0.000 | 0.217 |
| 202.8 | Au | 0.0000 0.3585 0.0000 | 0.000 | 0.199 | 0.000 | 0.000 | 0.000 | 0.000 | 0.066 |
| 205.6 | Bu | -0.1344 0.0000 -0.0943 | 0.027 | 0.000 | 0.013 | 0.000 | 0.019 | 0.000 | 0.014 |
| 211.2 | Bu | -0.3100 0.0000 0.3189 | 0.137 | 0.000 | 0.145 | 0.000 | -0.141 | 0.000 | 0.094 |
| 221.2 | Au | 0.0000 -0.2706 0.0000 | 0.000 | 0.095 | 0.000 | 0.000 | 0.000 | 0.000 | 0.032 |
| 227.0 | Au | 0.0000 0.2616 0.0000 | 0.000 | 0.085 | 0.000 | 0.000 | 0.000 | 0.000 | 0.028 |
| 228.2 | Bu | -0.1342 0.0000 -0.3854 | 0.022 | 0.000 | 0.182 | 0.000 | 0.063 | 0.000 | 0.068 |
| 237.9 | Bu | 0.1180 0.0000 0.1252 | 0.016 | 0.000 | 0.018 | 0.000 | 0.017 | 0.000 | 0.011 |
| 238.8 | Au | 0.0000 -0.5036 0.0000 | 0.000 | 0.283 | 0.000 | 0.000 | 0.000 | 0.000 | 0.094 |
| 245.5 | Au | 0.0000 -0.1691 0.0000 | 0.000 | 0.030 | 0.000 | 0.000 | 0.000 | 0.000 | 0.010 |
| 249.7 | Bu | 0.0530 0.0000 -0.5610 | 0.003 | 0.000 | 0.322 | 0.000 | -0.030 | 0.000 | 0.108 |
| 259.5 | Bu | -0.0471 0.0000 0.5576 | 0.002 | 0.000 | 0.294 | 0.000 | -0.025 | 0.000 | 0.099 |
| 261.1 | Bu | 0.0066 0.0000 0.0707 | 0.000 | 0.000 | 0.005 | 0.000 | 0.000 | 0.000 | 0.002 |
| 273.3 | Au | 0.0000 -0.0523 0.0000 | 0.000 | 0.002 | 0.000 | 0.000 | 0.000 | 0.000 | 0.001 |
| 279.6 | Au | 0.0000 -0.4804 0.0000 | 0.000 | 0.188 | 0.000 | 0.000 | 0.000 | 0.000 | 0.063 |
| 280.8 | Bu | 0.0892 0.0000 0.1639 | 0.006 | 0.000 | 0.022 | 0.000 | 0.012 | 0.000 | 0.009 |
| 283.2 | Bu | -0.2884 0.0000 -0.0902 | 0.066 | 0.000 | 0.006 | 0.000 | 0.021 | 0.000 | 0.024 |
| 286.5 | Bu | 0.2653 0.0000 -0.1295 | 0.055 | 0.000 | 0.013 | 0.000 | -0.027 | 0.000 | 0.023 |
| 302.4 | Bu | -0.2248 0.0000 0.7482 | 0.035 | 0.000 | 0.390 | 0.000 | -0.117 | 0.000 | 0.142 |
| 303.2 | Au | 0.0000 0.1273 0.0000 | 0.000 | 0.011 | 0.000 | 0.000 | 0.000 | 0.000 | 0.004 |
| 305.5 | Au | 0.0000 0.5690 0.0000 | 0.000 | 0.221 | 0.000 | 0.000 | 0.000 | 0.000 | 0.074 |
| 315.9 | Bu | 0.0144 0.0000 0.0078 | 0.000 | 0.000 | 0.000 | 0.000 | 0.000 | 0.000 | 0.000 |
| 319.1 | Au | 0.0000 0.1631 0.0000 | 0.000 | 0.017 | 0.000 | 0.000 | 0.000 | 0.000 | 0.006 |
| 328.3 | Au | 0.0000 0.2458 0.0000 | 0.000 | 0.036 | 0.000 | 0.000 | 0.000 | 0.000 | 0.012 |
| 329.7 | Bu | -0.9543 0.0000 -0.1662 | 0.534 | 0.000 | 0.016 | 0.000 | 0.093 | 0.000 | 0.183 |
| 336.1 | Au | 0.0000 0.0289 0.0000 | 0.000 | 0.000 | 0.000 | 0.000 | 0.000 | 0.000 | 0.000 |
| 352.9 | Bu | 0.3169 0.0000 0.1356 | 0.051 | 0.000 | 0.009 | 0.000 | 0.022 | 0.000 | 0.020 |
| 359.8 | Au | 0.0000 -0.1506 0.0000 | 0.000 | 0.011 | 0.000 | 0.000 | 0.000 | 0.000 | 0.004 |
| 362.5 | Bu | 0.4196 0.0000 -0.4397 | 0.085 | 0.000 | 0.094 | 0.000 | -0.089 | 0.000 | 0.060 |
| 369.5 | Bu | 0.7518 0.0000 -0.3377 | 0.264 | 0.000 | 0.053 | 0.000 | -0.118 | 0.000 | 0.106 |
| 369.7 | Au | 0.0000 0.4531 0.0000 | 0.000 | 0.096 | 0.000 | 0.000 | 0.000 | 0.000 | 0.032 |
| 374.5 | Au | 0.0000 -0.4707 0.0000 | 0.000 | 0.101 | 0.000 | 0.000 | 0.000 | 0.000 | 0.034 |
| 380.7 | Au | 0.0000 0.3078 0.0000 | 0.000 | 0.042 | 0.000 | 0.000 | 0.000 | 0.000 | 0.014 |
| 390.6 | Au | 0.0000 1.2395 0.0000 | 0.000 | 0.641 | 0.000 | 0.000 | 0.000 | 0.000 | 0.214 |
| 395.7 | Bu | -0.4248 0.0000 -0.1286 | 0.073 | 0.000 | 0.007 | 0.000 | 0.022 | 0.000 | 0.027 |
| 397.9 | Au | 0.0000 0.6837 0.0000 | 0.000 | 0.188 | 0.000 | 0.000 | 0.000 | 0.000 | 0.063 |
| 401.3 | Bu | -0.3370 0.0000 0.3542 | 0.045 | 0.000 | 0.050 | 0.000 | -0.047 | 0.000 | 0.032 |
| 410.8 | Bu | 1.0120 0.0000 0.1507 | 0.387 | 0.000 | 0.009 | 0.000 | 0.058 | 0.000 | 0.132 |
| 411.3 | Au | 0.0000 0.1208 0.0000 | 0.000 | 0.005 | 0.000 | 0.000 | 0.000 | 0.000 | 0.002 |
| 417.5 | Bu | 0.3160 0.0000 -0.3769 | 0.036 | 0.000 | 0.052 | 0.000 | -0.044 | 0.000 | 0.029 |
| 435.8 | Au | 0.0000 -0.1137 0.0000 | 0.000 | 0.004 | 0.000 | 0.000 | 0.000 | 0.000 | 0.001 |
| 437.7 | Bu | -0.0278 0.0000 0.1324 | 0.000 | 0.000 | 0.006 | 0.000 | -0.001 | 0.000 | 0.002 |
| 445.5 | Au | 0.0000 -0.8140 0.0000 | 0.000 | 0.213 | 0.000 | 0.000 | 0.000 | 0.000 | 0.071 |
| 448.1 | Bu | -0.3222 0.0000 0.0506 | 0.033 | 0.000 | 0.001 | 0.000 | -0.005 | 0.000 | 0.011 |
| 467.0 | Bu | 0.3327 0.0000 -0.3113 | 0.032 | 0.000 | 0.028 | 0.000 | -0.030 | 0.000 | 0.020 |
| 471.2 | Au | 0.0000 -0.1056 0.0000 | 0.000 | 0.003 | 0.000 | 0.000 | 0.000 | 0.000 | 0.001 |
| 482.7 | Bu | -0.4914 0.0000 -0.3391 | 0.066 | 0.000 | 0.031 | 0.000 | 0.046 | 0.000 | 0.032 |
| 492.1 | Au | 0.0000 0.5851 0.0000 | 0.000 | 0.090 | 0.000 | 0.000 | 0.000 | 0.000 | 0.030 |
| 513.1 | Bu | 0.5821 0.0000 0.3841 | 0.082 | 0.000 | 0.036 | 0.000 | 0.054 | 0.000 | 0.039 |
| 519.1 | Au | 0.0000 -0.3953 0.0000 | 0.000 | 0.037 | 0.000 | 0.000 | 0.000 | 0.000 | 0.012 |
| 535.8 | Bu | -0.2515 0.0000 -1.5064 | 0.014 | 0.000 | 0.504 | 0.000 | 0.084 | 0.000 | 0.173 |
| 535.9 | Au | 0.0000 0.2113 0.0000 | 0.000 | 0.010 | 0.000 | 0.000 | 0.000 | 0.000 | 0.003 |
| 550.8 | Au | 0.0000 0.0721 0.0000 | 0.000 | 0.001 | 0.000 | 0.000 | 0.000 | 0.000 | 0.000 |
| 570.3 | Bu | 0.1184 0.0000 0.1540 | 0.003 | 0.000 | 0.005 | 0.000 | 0.004 | 0.000 | 0.002 |
| 581.3 | Au | 0.0000 -0.3485 0.0000 | 0.000 | 0.023 | 0.000 | 0.000 | 0.000 | 0.000 | 0.008 |
| 581.9 | Bu | 0.0298 0.0000 -0.8763 | 0.000 | 0.000 | 0.144 | 0.000 | -0.005 | 0.000 | 0.048 |
| 602.3 | Au | 0.0000 -0.1352 0.0000 | 0.000 | 0.003 | 0.000 | 0.000 | 0.000 | 0.000 | 0.001 |
| 619.1 | Bu | -0.2791 0.0000 -0.7276 | 0.013 | 0.000 | 0.088 | 0.000 | 0.034 | 0.000 | 0.034 |

With ε∞, the static permittivity is:

```
 8.495   0.000  -0.237
 0.000   8.531   0.000
-0.237   0.000   6.608
```

Its principal values are 6.58, 8.52 and 8.53, with a mean of 7.88, of which the lattice gives 70%. It is the value at fixed cell shape, harmonic and at 0 K.

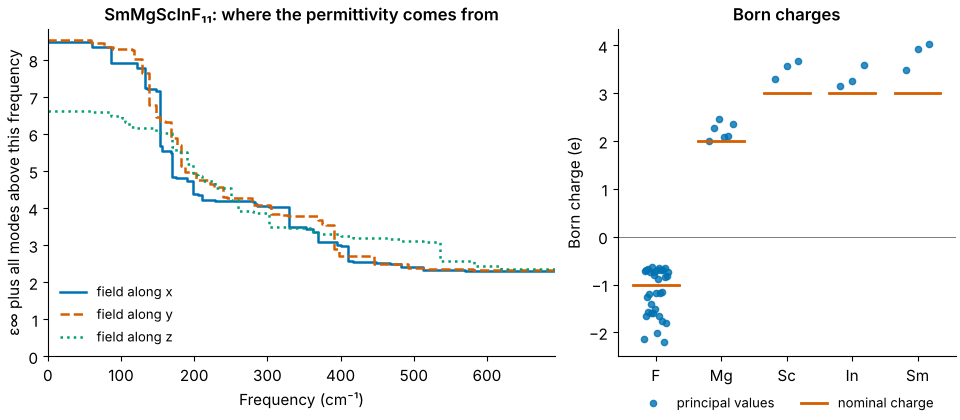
Left: the diagonal entries of the permittivity of polymorph F1 of SmMgScInF11, as ε∞ plus what each real polar mode adds, summed from the highest mode down, so that they reach the static values at zero frequency. Right: the three principal values of the Born charge of each site, by element.

### Longitudinal modes

A long longitudinal wave of polarisation carries its own field, which stiffens it. For a wave along the unit vector q, the dynamical matrix gains 4π(e²/4πε₀) (q·p)(q·p)′/(V q·ε∞·q) between any two polar modes. The table has the polar modes' frequencies in cm⁻¹, in order, without that field and for waves along each axis. A row needn't be one mode throughout, since the field mixes them.

| No field | q along x | q along y | q along z |
| --- | --- | --- | --- |
| 58.5 | 58.5 | 58.8 | 58.5 |
| 60.0 | 60.4 | 60.0 | 60.0 |
| 76.9 | 76.9 | 77.2 | 76.9 |
| 80.8 | 80.8 | 80.9 | 80.8 |
| 86.9 | 88.7 | 86.9 | 87.5 |
| 89.3 | 89.3 | 89.5 | 89.3 |
| 102.0 | 102.1 | 102.0 | 102.2 |
| 105.7 | 105.7 | 105.7 | 106.4 |
| 110.7 | 110.7 | 110.7 | 111.9 |
| 115.0 | 115.0 | 115.0 | 115.0 |
| 117.7 | 117.7 | 118.7 | 117.7 |
| 122.1 | 122.6 | 122.1 | 122.2 |
| 128.3 | 128.3 | 129.8 | 128.3 |
| 132.8 | 134.8 | 132.8 | 132.8 |
| 135.4 | 135.9 | 135.4 | 135.5 |
| 137.9 | 137.9 | 142.4 | 137.9 |
| 147.4 | 147.5 | 147.4 | 147.9 |
| 147.9 | 147.9 | 150.8 | 148.1 |
| 152.8 | 153.9 | 152.8 | 153.2 |
| 153.9 | 155.5 | 155.3 | 153.9 |
| 155.8 | 160.7 | 155.8 | 155.8 |
| 160.7 | 162.3 | 161.0 | 160.7 |
| 167.7 | 167.8 | 167.7 | 167.7 |
| 167.8 | 167.9 | 169.9 | 167.8 |
| 169.9 | 175.1 | 171.0 | 172.3 |
| 175.5 | 176.0 | 175.5 | 176.0 |
| 176.0 | 176.9 | 176.2 | 176.9 |
| 176.9 | 182.1 | 177.9 | 177.5 |
| 182.1 | 183.9 | 186.2 | 182.1 |
| 187.7 | 187.7 | 190.0 | 187.7 |
| 190.0 | 191.5 | 193.5 | 192.8 |
| 194.4 | 194.4 | 196.5 | 194.4 |
| 198.9 | 202.8 | 198.9 | 202.8 |
| 202.8 | 204.7 | 205.6 | 203.7 |
| 205.6 | 207.7 | 209.7 | 206.0 |
| 211.2 | 221.2 | 211.2 | 214.8 |
| 221.2 | 222.4 | 223.0 | 221.2 |
| 227.0 | 227.0 | 228.2 | 227.0 |
| 228.2 | 230.3 | 229.2 | 231.7 |
| 237.9 | 238.8 | 237.9 | 238.3 |
| 238.8 | 238.9 | 244.4 | 238.8 |
| 245.5 | 245.5 | 249.7 | 245.5 |
| 249.7 | 249.8 | 251.3 | 253.8 |
| 259.5 | 259.6 | 259.5 | 261.0 |
| 261.1 | 261.1 | 261.1 | 271.8 |
| 273.3 | 273.3 | 273.3 | 273.3 |
| 279.6 | 279.6 | 280.8 | 279.6 |
| 280.8 | 280.9 | 283.2 | 281.6 |
| 283.2 | 284.3 | 285.3 | 283.6 |
| 286.5 | 288.5 | 286.5 | 287.0 |
| 302.4 | 303.2 | 302.4 | 303.2 |
| 303.2 | 303.3 | 303.3 | 305.5 |
| 305.5 | 305.5 | 313.4 | 315.9 |
| 315.9 | 315.9 | 315.9 | 319.1 |
| 319.1 | 319.1 | 320.2 | 322.1 |
| 328.3 | 328.3 | 329.7 | 328.3 |
| 329.7 | 336.1 | 330.0 | 331.9 |
| 336.1 | 342.7 | 336.2 | 336.1 |
| 352.9 | 354.5 | 352.9 | 353.3 |
| 359.8 | 359.8 | 360.0 | 359.8 |
| 362.5 | 364.1 | 362.5 | 365.9 |
| 369.5 | 369.7 | 369.5 | 369.7 |
| 369.7 | 374.5 | 370.9 | 374.5 |
| 374.5 | 380.7 | 376.2 | 375.9 |
| 380.7 | 381.9 | 381.3 | 380.7 |
| 390.6 | 390.6 | 395.7 | 390.6 |
| 395.7 | 397.6 | 396.2 | 396.0 |
| 397.9 | 397.9 | 401.3 | 397.9 |
| 401.3 | 402.5 | 410.8 | 404.4 |
| 410.8 | 411.3 | 411.1 | 411.3 |
| 411.3 | 416.9 | 417.5 | 411.4 |
| 417.5 | 435.8 | 430.0 | 422.3 |
| 435.8 | 437.7 | 436.2 | 435.8 |
| 437.7 | 444.0 | 437.7 | 438.2 |
| 445.5 | 445.5 | 448.1 | 445.5 |
| 448.1 | 459.9 | 467.0 | 448.1 |
| 467.0 | 471.2 | 470.7 | 468.6 |
| 471.2 | 473.6 | 479.2 | 471.2 |
| 482.7 | 492.1 | 482.7 | 484.5 |
| 492.1 | 498.4 | 512.3 | 492.1 |
| 513.1 | 519.1 | 513.1 | 514.2 |
| 519.1 | 532.5 | 533.5 | 519.1 |
| 535.8 | 535.9 | 535.8 | 535.9 |
| 535.9 | 550.8 | 550.1 | 550.8 |
| 550.8 | 561.7 | 560.0 | 564.9 |
| 570.3 | 573.9 | 570.3 | 571.0 |
| 581.3 | 581.3 | 581.9 | 581.3 |
| 581.9 | 582.1 | 594.9 | 602.3 |
| 602.3 | 602.3 | 606.4 | 605.8 |
| 619.1 | 624.4 | 619.1 | 675.7 |

The Lyddane–Sachs–Teller relation checks the bookkeeping: the product of the squared frequencies with the field, over that without it, has to equal ε(0)/ε∞ along q. Along x the product is 3.689, and 8.495/2.303 = 3.689. Along y the product is 3.675, and 8.531/2.321 = 3.675. Along z the product is 2.813, and 6.608/2.349 = 2.813.

Over all directions the highest polar vibration reaches 679 cm⁻¹, against 619 without the field.

### Error bars

The response was calculated again on the same structure on a mesh of 4×3×2, to see how much rests on the k-points. That run printed:

```
  ε∞ (high-frequency dielectric tensor):
        2.302839     0.000000     0.002721
        0.000000     2.321219    -0.000000
        0.002721    -0.000000     2.349815
  Born effective charges Z* (e; rows j = field, columns β = displacement):
    site 0:
        -0.82273    0.02398   -0.35441
         0.02564   -0.72418    0.06537
        -0.40295    0.16221   -2.02973
    site 1:
        -1.60801    0.02861   -0.13092
         0.02785   -0.68201    0.01013
        -0.13992    0.03964   -1.32079
    site 2:
        -1.45373    0.15971    0.09909
         0.18057   -1.31196   -0.00868
         0.09906   -0.02234   -0.74389
    site 3:
        -0.82273    0.02398   -0.35441
         0.02564   -0.72418    0.06537
        -0.40295    0.16221   -2.02973
    site 4:
        -1.42729   -0.11025    0.23409
        -0.02512   -1.49119    0.10699
         0.29119    0.09496   -0.73390
    site 5:
        -1.45373   -0.15971    0.09909
        -0.18057   -1.31196    0.00868
         0.09906    0.02234   -0.74389
    site 6:
        -0.81881   -0.04362   -0.16900
        -0.02391   -0.75721   -0.01269
        -0.14108   -0.07642   -1.56567
    site 7:
        -1.42226   -0.15862    0.19135
        -0.07675   -1.24170    0.03508
         0.10680    0.01342   -0.71637
    site 8:
        -0.81881    0.04362   -0.16900
         0.02391   -0.75721    0.01269
        -0.14108    0.07642   -1.56567
    site 9:
        -1.45373   -0.15971    0.09909
        -0.18057   -1.31196    0.00868
         0.09906    0.02234   -0.74389
    site 10:
        -1.42729   -0.11025    0.23409
        -0.02512   -1.49119    0.10699
         0.29119    0.09496   -0.73390
    site 11:
        -0.93853   -0.04858   -0.24145
        -0.00843   -0.66423   -0.02214
        -0.23937   -0.08426   -1.95411
    site 12:
        -1.08554   -0.01310    0.19856
         0.00518   -1.65346    0.02457
         0.18138    0.06015   -0.78693
    site 13:
        -1.06809    0.12830    0.21311
         0.08973   -1.72414   -0.05360
         0.20434   -0.08969   -0.81536
    site 14:
        -0.93853    0.04858   -0.24145
         0.00843   -0.66423    0.02214
        -0.23937    0.08426   -1.95411
    site 15:
        -1.17701   -0.56781    0.07228
        -0.60546   -1.84887    0.04074
         0.09837    0.04274   -0.68272
    site 16:
        -1.08554   -0.01310    0.19856
         0.00518   -1.65346    0.02457
         0.18138    0.06015   -0.78693
    site 17:
        -0.75854   -0.02219   -0.07408
        -0.01890   -0.84351    0.18240
        -0.05922    0.19875   -1.76619
    site 18:
        -0.75854    0.02219   -0.07408
         0.01890   -0.84351   -0.18240
        -0.05922   -0.19875   -1.76619
    site 19:
        -1.06809    0.12830    0.21311
         0.08973   -1.72414   -0.05360
         0.20434   -0.08969   -0.81536
    site 20:
        -1.60801   -0.02861   -0.13092
        -0.02785   -0.68201   -0.01013
        -0.13992   -0.03964   -1.32079
    site 21:
        -1.42729    0.11025    0.23409
         0.02512   -1.49119   -0.10699
         0.29119   -0.09496   -0.73390
    site 22:
        -0.82273   -0.02398   -0.35441
        -0.02564   -0.72418   -0.06537
        -0.40295   -0.16221   -2.02973
    site 23:
        -1.60801   -0.02861   -0.13092
        -0.02785   -0.68201   -0.01013
        -0.13992   -0.03964   -1.32079
    site 24:
        -0.81881    0.04362   -0.16900
         0.02391   -0.75721    0.01269
        -0.14108    0.07642   -1.56567
    site 25:
        -0.82273   -0.02398   -0.35441
        -0.02564   -0.72418   -0.06537
        -0.40295   -0.16221   -2.02973
    site 26:
        -1.17701    0.56781    0.07228
         0.60546   -1.84887   -0.04074
         0.09837   -0.04274   -0.68272
    site 27:
        -1.42226    0.15862    0.19135
         0.07675   -1.24170   -0.03508
         0.10680   -0.01342   -0.71637
    site 28:
        -1.42226   -0.15862    0.19135
        -0.07675   -1.24170    0.03508
         0.10680    0.01342   -0.71637
    site 29:
        -0.81881   -0.04362   -0.16900
        -0.02391   -0.75721   -0.01269
        -0.14108   -0.07642   -1.56567
    site 30:
        -1.45373    0.15971    0.09909
         0.18057   -1.31196   -0.00868
         0.09906   -0.02234   -0.74389
    site 31:
        -1.42226    0.15862    0.19135
         0.07675   -1.24170   -0.03508
         0.10680   -0.01342   -0.71637
    site 32:
        -1.17701    0.56781    0.07228
         0.60546   -1.84887   -0.04074
         0.09837   -0.04274   -0.68272
    site 33:
        -0.93853    0.04858   -0.24145
         0.00843   -0.66423    0.02214
        -0.23937    0.08426   -1.95411
    site 34:
        -1.06809   -0.12830    0.21311
        -0.08973   -1.72414    0.05360
         0.20434    0.08969   -0.81536
    site 35:
        -1.08554    0.01310    0.19856
        -0.00518   -1.65346   -0.02457
         0.18138   -0.06015   -0.78693
    site 36:
        -0.93853   -0.04858   -0.24145
        -0.00843   -0.66423   -0.02214
        -0.23937   -0.08426   -1.95411
    site 37:
        -1.42729    0.11025    0.23409
         0.02512   -1.49119   -0.10699
         0.29119   -0.09496   -0.73390
    site 38:
        -1.06809   -0.12830    0.21311
        -0.08973   -1.72414    0.05360
         0.20434    0.08969   -0.81536
    site 39:
        -0.75854    0.02219   -0.07408
         0.01890   -0.84351   -0.18240
        -0.05922   -0.19875   -1.76619
    site 40:
        -0.75854   -0.02219   -0.07408
        -0.01890   -0.84351    0.18240
        -0.05922    0.19875   -1.76619
    site 41:
        -1.08554    0.01310    0.19856
        -0.00518   -1.65346   -0.02457
         0.18138   -0.06015   -0.78693
    site 42:
        -1.60801    0.02861   -0.13092
         0.02785   -0.68201    0.01013
        -0.13992    0.03964   -1.32079
    site 43:
        -1.17701   -0.56781    0.07228
        -0.60546   -1.84887    0.04074
         0.09837    0.04274   -0.68272
    site 44:
         2.17392    0.21998    0.03543
         0.21699    2.26758   -0.04588
         0.07317    0.09380    2.28246
    site 45:
         2.10999    0.00000   -0.12931
        -0.00000    2.09725    0.00000
        -0.01856   -0.00000    2.32493
    site 46:
         2.17392   -0.21998    0.03543
        -0.21699    2.26758    0.04588
         0.07317   -0.09380    2.28246
    site 47:
         2.10999    0.00000   -0.12931
        -0.00000    2.09725    0.00000
        -0.01856   -0.00000    2.32493
    site 48:
         3.37688    0.12556   -0.04392
         0.15046    3.50511    0.02108
         0.11701    0.03475    3.65667
    site 49:
         3.37688   -0.12556   -0.04392
        -0.15046    3.50511   -0.02108
         0.11701   -0.03475    3.65667
    site 50:
         3.37688   -0.12556   -0.04392
        -0.15046    3.50511   -0.02108
         0.11701   -0.03475    3.65667
    site 51:
         3.37688    0.12556   -0.04392
         0.15046    3.50511    0.02108
         0.11701    0.03475    3.65667
    site 52:
         3.57503    0.10879   -0.06869
        -0.01499    3.27016    0.01244
        -0.05029   -0.01255    3.16726
    site 53:
         3.57503    0.10879   -0.06869
        -0.01499    3.27016    0.01244
        -0.05029   -0.01255    3.16726
    site 54:
         3.57503   -0.10879   -0.06869
         0.01499    3.27016   -0.01244
        -0.05029    0.01255    3.16726
    site 55:
         3.57503   -0.10879   -0.06869
         0.01499    3.27016   -0.01244
        -0.05029    0.01255    3.16726
    site 56:
         3.48668    0.06587    0.12093
        -0.04628    3.98479   -0.01055
        -0.09263   -0.09487    3.98803
    site 57:
         3.48668   -0.06587    0.12093
         0.04628    3.98479    0.01055
        -0.09263    0.09487    3.98803
    site 58:
         3.48668   -0.06587    0.12093
         0.04628    3.98479    0.01055
        -0.09263    0.09487    3.98803
    site 59:
         3.48668    0.06587    0.12093
        -0.04628    3.98479   -0.01055
        -0.09263   -0.09487    3.98803
  Z* charge neutrality: 1.199e-3 e pre-enforcement
```

Its mean ε∞ is 2.3246, and its Born charges differ from the first run's by at most 0.001 e.

The response was calculated again on the same structure in HSE06, from a mesh of 3×2×1, to see how much rests on the functional. That run printed:

```
  ε∞ (high-frequency dielectric tensor):
        2.218592     0.000000     0.001563
        0.000000     2.236396    -0.000000
        0.001563    -0.000000     2.260860
  Born effective charges Z* (e; rows j = field, columns β = displacement):
    site 0:
        -0.82682    0.02374   -0.34962
         0.02546   -0.72921    0.06767
        -0.39658    0.15703   -2.01885
    site 1:
        -1.59402    0.02756   -0.13126
         0.02593   -0.69275    0.01042
        -0.13895    0.03644   -1.31896
    site 2:
        -1.44610    0.15304    0.10001
         0.17447   -1.31829   -0.00856
         0.10028   -0.02239   -0.74503
    site 3:
        -0.82682    0.02374   -0.34962
         0.02546   -0.72921    0.06767
        -0.39658    0.15703   -2.01885
    site 4:
        -1.43143   -0.09687    0.22947
        -0.01610   -1.47905    0.10119
         0.28191    0.08821   -0.73866
    site 5:
        -1.44610   -0.15304    0.10001
        -0.17447   -1.31829    0.00856
         0.10028    0.02239   -0.74503
    site 6:
        -0.81940   -0.04239   -0.16877
        -0.02467   -0.76238   -0.01571
        -0.14180   -0.07602   -1.58233
    site 7:
        -1.42597   -0.15972    0.19105
        -0.08060   -1.25615    0.03676
         0.11387    0.01547   -0.72437
    site 8:
        -0.81940    0.04239   -0.16877
         0.02467   -0.76238    0.01571
        -0.14180    0.07602   -1.58233
    site 9:
        -1.44610   -0.15304    0.10001
        -0.17447   -1.31829    0.00856
         0.10028    0.02239   -0.74503
    site 10:
        -1.43143   -0.09687    0.22947
        -0.01610   -1.47905    0.10119
         0.28191    0.08821   -0.73866
    site 11:
        -0.94573   -0.04615   -0.22561
        -0.00965   -0.67571   -0.02297
        -0.22707   -0.07904   -1.91866
    site 12:
        -1.09250   -0.00870    0.19696
         0.00985   -1.62888    0.02140
         0.17949    0.05435   -0.79073
    site 13:
        -1.07433    0.12144    0.21070
         0.08202   -1.69374   -0.05058
         0.20185   -0.08416   -0.81575
    site 14:
        -0.94573    0.04615   -0.22561
         0.00965   -0.67571    0.02297
        -0.22707    0.07904   -1.91866
    site 15:
        -1.17544   -0.56302    0.07171
        -0.59954   -1.83751    0.04154
         0.09521    0.04504   -0.69025
    site 16:
        -1.09250   -0.00870    0.19696
         0.00985   -1.62888    0.02140
         0.17949    0.05435   -0.79073
    site 17:
        -0.77066   -0.02145   -0.07690
        -0.01867   -0.84591    0.17494
        -0.06154    0.19002   -1.74409
    site 18:
        -0.77066    0.02145   -0.07690
         0.01867   -0.84591   -0.17494
        -0.06154   -0.19002   -1.74409
    site 19:
        -1.07433    0.12144    0.21070
         0.08202   -1.69374   -0.05058
         0.20185   -0.08416   -0.81575
    site 20:
        -1.59402   -0.02756   -0.13126
        -0.02593   -0.69275   -0.01042
        -0.13895   -0.03644   -1.31896
    site 21:
        -1.43143    0.09687    0.22947
         0.01610   -1.47905   -0.10119
         0.28191   -0.08821   -0.73866
    site 22:
        -0.82682   -0.02374   -0.34962
        -0.02546   -0.72921   -0.06767
        -0.39658   -0.15703   -2.01885
    site 23:
        -1.59402   -0.02756   -0.13126
        -0.02593   -0.69275   -0.01042
        -0.13895   -0.03644   -1.31896
    site 24:
        -0.81940    0.04239   -0.16877
         0.02467   -0.76238    0.01571
        -0.14180    0.07602   -1.58233
    site 25:
        -0.82682   -0.02374   -0.34962
        -0.02546   -0.72921   -0.06767
        -0.39658   -0.15703   -2.01885
    site 26:
        -1.17544    0.56302    0.07171
         0.59954   -1.83751   -0.04154
         0.09521   -0.04504   -0.69025
    site 27:
        -1.42597    0.15972    0.19105
         0.08060   -1.25615   -0.03676
         0.11387   -0.01547   -0.72437
    site 28:
        -1.42597   -0.15972    0.19105
        -0.08060   -1.25615    0.03676
         0.11387    0.01547   -0.72437
    site 29:
        -0.81940   -0.04239   -0.16877
        -0.02467   -0.76238   -0.01571
        -0.14180   -0.07602   -1.58233
    site 30:
        -1.44610    0.15304    0.10001
         0.17447   -1.31829   -0.00856
         0.10028   -0.02239   -0.74503
    site 31:
        -1.42597    0.15972    0.19105
         0.08060   -1.25615   -0.03676
         0.11387   -0.01547   -0.72437
    site 32:
        -1.17544    0.56302    0.07171
         0.59954   -1.83751   -0.04154
         0.09521   -0.04504   -0.69025
    site 33:
        -0.94573    0.04615   -0.22561
         0.00965   -0.67571    0.02297
        -0.22707    0.07904   -1.91866
    site 34:
        -1.07433   -0.12144    0.21070
        -0.08202   -1.69374    0.05058
         0.20185    0.08416   -0.81575
    site 35:
        -1.09250    0.00870    0.19696
        -0.00985   -1.62888   -0.02140
         0.17949   -0.05435   -0.79073
    site 36:
        -0.94573   -0.04615   -0.22561
        -0.00965   -0.67571   -0.02297
        -0.22707   -0.07904   -1.91866
    site 37:
        -1.43143    0.09687    0.22947
         0.01610   -1.47905   -0.10119
         0.28191   -0.08821   -0.73866
    site 38:
        -1.07433   -0.12144    0.21070
        -0.08202   -1.69374    0.05058
         0.20185    0.08416   -0.81575
    site 39:
        -0.77066    0.02145   -0.07690
         0.01867   -0.84591   -0.17494
        -0.06154   -0.19002   -1.74409
    site 40:
        -0.77066   -0.02145   -0.07690
        -0.01867   -0.84591    0.17494
        -0.06154    0.19002   -1.74409
    site 41:
        -1.09250    0.00870    0.19696
        -0.00985   -1.62888   -0.02140
         0.17949   -0.05435   -0.79073
    site 42:
        -1.59402    0.02756   -0.13126
         0.02593   -0.69275    0.01042
        -0.13895    0.03644   -1.31896
    site 43:
        -1.17544   -0.56302    0.07171
        -0.59954   -1.83751    0.04154
         0.09521    0.04504   -0.69025
    site 44:
         2.17071    0.21660    0.03094
         0.21413    2.27937   -0.04335
         0.06266    0.09019    2.28746
    site 45:
         2.12363   -0.00000   -0.12563
        -0.00000    2.08724    0.00000
        -0.02667   -0.00000    2.30053
    site 46:
         2.17071   -0.21660    0.03094
        -0.21413    2.27937    0.04335
         0.06266   -0.09019    2.28746
    site 47:
         2.12363   -0.00000   -0.12563
        -0.00000    2.08724    0.00000
        -0.02667   -0.00000    2.30053
    site 48:
         3.37732    0.12400   -0.03621
         0.14540    3.48981    0.01972
         0.11315    0.03513    3.64396
    site 49:
         3.37732   -0.12400   -0.03621
        -0.14540    3.48981   -0.01972
         0.11315   -0.03513    3.64396
    site 50:
         3.37732   -0.12400   -0.03621
        -0.14540    3.48981   -0.01972
         0.11315   -0.03513    3.64396
    site 51:
         3.37732    0.12400   -0.03621
         0.14540    3.48981    0.01972
         0.11315    0.03513    3.64396
    site 52:
         3.57823    0.10038   -0.06582
        -0.01067    3.29827    0.00973
        -0.04947   -0.01364    3.20085
    site 53:
         3.57823    0.10038   -0.06582
        -0.01067    3.29827    0.00973
        -0.04947   -0.01364    3.20085
    site 54:
         3.57823   -0.10038   -0.06582
         0.01067    3.29827   -0.00973
        -0.04947    0.01364    3.20085
    site 55:
         3.57823   -0.10038   -0.06582
         0.01067    3.29827   -0.00973
        -0.04947    0.01364    3.20085
    site 56:
         3.49969    0.05605    0.10164
        -0.04440    3.94819   -0.01034
        -0.08835   -0.09044    3.94887
    site 57:
         3.49969   -0.05605    0.10164
         0.04440    3.94819    0.01034
        -0.08835    0.09044    3.94887
    site 58:
         3.49969   -0.05605    0.10164
         0.04440    3.94819    0.01034
        -0.08835    0.09044    3.94887
    site 59:
         3.49969    0.05605    0.10164
        -0.04440    3.94819   -0.01034
        -0.08835   -0.09044    3.94887
  Z* charge neutrality: 1.518e-5 e pre-enforcement
```

Its mean ε∞ is 2.2386, and its Born charges differ from the first run's by at most 0.040 e.

The mean of ε∞ is 2.32 ± 0.01. None of the tests changes it in these digits. With the field's response in HSE06 instead it is 2.24, which the error bar leaves out.

The mean static permittivity is 7.88 ± 0.01. Worked out again, it changes by 0.009 with every frequency raised by 0.04%, as the tests moved the first frozen mode, with its noise added in quadrature. With the field's response in HSE06 instead it is 7.80, which the error bar leaves out.

The error bars are numerical, and rounded up. They leave out the functional's own error, which is usually the larger, and all effects of temperature.


```
Our DFT code, r²SCAN, ε∞ and the Born charges: 60 atoms (C2/c at rest), 3×2×2 k-points, 500 eV, 82 s on one NVIDIA H100 GPU
Our DFT code, HSE06, ε∞ and the Born charges: 60 atoms (C2/c at rest), 3×2×1 k-points, 500 eV, 135 s on one NVIDIA H100 GPU
Our DFT code, r²SCAN, ε∞ and the Born charges on the finer mesh: 60 atoms (C2/c at rest), 4×3×2 k-points, 500 eV, 138 s on one NVIDIA H100 GPU
```

### Limits

The static value is harmonic, at 0 K and fixed cell shape, and leaves out any conduction by ions or electrons.

## Thermal expansion and heat capacity of polymorph F1

The phonons here are calculated in the learned interatomic potential that was used for the structure search.

A harmonic crystal doesn't expand. A real one does because its frequencies change with strain, so that straining it can lower the phonons' free energy at the cost of some elastic energy. Two routes are taken. The first expands to first order about the static structure, which gives every direction. The second finds the least of the free energy over several volumes, which also gives the bulk modulus against temperature, but it keeps the static shape of the cell at each volume. Neither includes the change of frequency that the phonons' own amplitudes bring.

Polymorph F1's values are those of ordering F1-1 (C2/c, 60 atoms) alone. It stands for 100% of the weight at 300 K, which is its own and that of any other orderings that weren't calculated and are assigned to it. It is periodic, so disorder among the sites isn't included.

### Polymorph F1

The ordering (C2/c, 60 atoms) was taken from DFT and relaxed again in the learned potential, since phonons need a structure at rest in the forces that are used. Its volume went from 12.883 to 12.910 Å³ per atom, a change of 0.2%, and the furthest that an atom moved within the cell was 0.063 Å. The conventional cell is then a = 26.509, b = 6.691 and c = 8.965 Å, with α = 90.0°, β = 103.0° and γ = 90.0°.

The force constants come from moving each of the 60 atoms of the primitive cell by ±0.02 Å along three axes, in a supercell of 3360 atoms whose shortest repeat is 37.3 Å. On a mesh of 10×6×4 wave vectors, which avoids Γ, the frequencies reach 19.68 THz and average 8.55 THz. The lowest is 0.39 THz, so none is imaginary.

The mesh's modes are spread as follows, per atom of the crystal. Each mode is divided among the elements by their shares of its kinetic energy.

| Frequency (THz) | All | F | Mg | Sc | In | Sm |
| --- | --- | --- | --- | --- | --- | --- |
| 0.00 to 0.66 | 0.0015 | 0.0006 | 0.0001 | 0.0001 | 0.0003 | 0.0004 |
| 0.66 to 1.31 | 0.0133 | 0.0061 | 0.0005 | 0.0008 | 0.0025 | 0.0034 |
| 1.31 to 1.97 | 0.0603 | 0.0313 | 0.0014 | 0.0028 | 0.0105 | 0.0142 |
| 1.97 to 2.62 | 0.1175 | 0.0563 | 0.0026 | 0.0043 | 0.0218 | 0.0325 |
| 2.62 to 3.28 | 0.1411 | 0.0889 | 0.0028 | 0.0052 | 0.0150 | 0.0292 |
| 3.28 to 3.94 | 0.1607 | 0.1072 | 0.0041 | 0.0106 | 0.0173 | 0.0215 |
| 3.94 to 4.59 | 0.2029 | 0.1503 | 0.0052 | 0.0096 | 0.0160 | 0.0219 |
| 4.59 to 5.25 | 0.2285 | 0.1637 | 0.0107 | 0.0100 | 0.0230 | 0.0211 |
| 5.25 to 5.91 | 0.1960 | 0.1356 | 0.0084 | 0.0074 | 0.0262 | 0.0184 |
| 5.91 to 6.56 | 0.1281 | 0.0920 | 0.0054 | 0.0065 | 0.0160 | 0.0081 |
| 6.56 to 7.22 | 0.1465 | 0.1106 | 0.0114 | 0.0098 | 0.0101 | 0.0046 |
| 7.22 to 7.87 | 0.1242 | 0.0942 | 0.0079 | 0.0109 | 0.0072 | 0.0040 |
| 7.87 to 8.53 | 0.1435 | 0.1170 | 0.0082 | 0.0105 | 0.0040 | 0.0037 |
| 8.53 to 9.19 | 0.1190 | 0.0914 | 0.0085 | 0.0109 | 0.0051 | 0.0031 |
| 9.19 to 9.84 | 0.1097 | 0.0852 | 0.0092 | 0.0086 | 0.0049 | 0.0020 |
| 9.84 to 10.50 | 0.0787 | 0.0616 | 0.0053 | 0.0075 | 0.0024 | 0.0020 |
| 10.50 to 11.16 | 0.1082 | 0.0723 | 0.0198 | 0.0113 | 0.0025 | 0.0023 |
| 11.16 to 11.81 | 0.1478 | 0.1111 | 0.0231 | 0.0088 | 0.0027 | 0.0021 |
| 11.81 to 12.47 | 0.0931 | 0.0723 | 0.0121 | 0.0063 | 0.0013 | 0.0010 |
| 12.47 to 13.12 | 0.1187 | 0.0974 | 0.0115 | 0.0080 | 0.0010 | 0.0009 |
| 13.12 to 13.78 | 0.0894 | 0.0739 | 0.0063 | 0.0076 | 0.0010 | 0.0007 |
| 13.78 to 14.44 | 0.0886 | 0.0672 | 0.0125 | 0.0073 | 0.0010 | 0.0006 |
| 14.44 to 15.09 | 0.0629 | 0.0498 | 0.0042 | 0.0082 | 0.0005 | 0.0003 |
| 15.09 to 15.75 | 0.0468 | 0.0381 | 0.0028 | 0.0049 | 0.0007 | 0.0003 |
| 15.75 to 16.40 | 0.0628 | 0.0519 | 0.0016 | 0.0067 | 0.0020 | 0.0006 |
| 16.40 to 17.06 | 0.0653 | 0.0554 | 0.0021 | 0.0053 | 0.0021 | 0.0004 |
| 17.06 to 17.72 | 0.0407 | 0.0365 | 0.0010 | 0.0014 | 0.0015 | 0.0002 |
| 17.72 to 18.37 | 0.0539 | 0.0456 | 0.0039 | 0.0031 | 0.0010 | 0.0003 |
| 18.37 to 19.03 | 0.0379 | 0.0280 | 0.0055 | 0.0040 | 0.0002 | 0.0002 |
| 19.03 to 19.69 | 0.0124 | 0.0085 | 0.0022 | 0.0015 | 0.0001 | 0.0001 |

#### Heat capacity and entropy

With x = hν/kT, a mode adds k·x²eˣ/(eˣ − 1)² to the heat capacity, k[x/(eˣ − 1) − ln(1 − e⁻ˣ)] to the entropy, and hν/2 + kT ln(1 − e⁻ˣ) to the free energy. These are averaged over the mesh, and given per atom. The mean square frequency is 94.04 THz², which corresponds to a Debye temperature of (h/k)·√(5⟨ν²⟩/3) = 601 K.

| T (K) | Free energy (meV) | Energy (meV) | Entropy (k) | Cv (k) | Cv (J/(g K)) |
| --- | --- | --- | --- | --- | --- |
| 0 | 53.03 | 53.03 | 0.0000 | 0.0000 | 0.0000 |
| 30 | 53.00 | 53.14 | 0.0537 | 0.1525 | 0.0350 |
| 40 | 52.93 | 53.33 | 0.1159 | 0.2908 | 0.0667 |
| 50 | 52.80 | 53.65 | 0.1973 | 0.4461 | 0.1024 |
| 75 | 52.11 | 55.03 | 0.4530 | 0.8372 | 0.1922 |
| 100 | 50.82 | 57.22 | 0.7431 | 1.1881 | 0.2727 |
| 125 | 48.90 | 60.11 | 1.0413 | 1.4876 | 0.3414 |
| 150 | 46.34 | 63.60 | 1.3353 | 1.7367 | 0.3986 |
| 200 | 39.37 | 71.93 | 1.8891 | 2.1060 | 0.4833 |
| 250 | 30.14 | 81.56 | 2.3870 | 2.3489 | 0.5391 |
| 300 | 18.88 | 92.06 | 2.8306 | 2.5110 | 0.5763 |
| 350 | 5.81 | 103.13 | 3.2265 | 2.6220 | 0.6018 |
| 400 | −8.87 | 114.60 | 3.5820 | 2.7005 | 0.6198 |
| 450 | −25.00 | 126.37 | 3.9036 | 2.7575 | 0.6329 |
| 500 | −42.46 | 138.35 | 4.1964 | 2.8000 | 0.6426 |
| 600 | −80.91 | 162.74 | 4.7125 | 2.8578 | 0.6559 |
| 700 | −123.47 | 187.54 | 5.1559 | 2.8940 | 0.6642 |
| 800 | −169.61 | 212.59 | 5.5440 | 2.9181 | 0.6697 |
| 900 | −218.90 | 237.81 | 5.8888 | 2.9348 | 0.6736 |
| 1000 | −271.00 | 263.15 | 6.1986 | 2.9470 | 0.6763 |

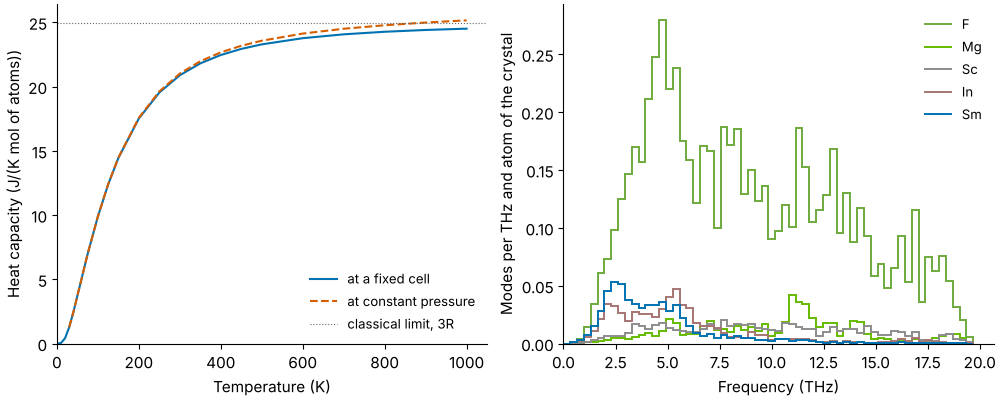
The lattice's heat capacity in F1 (left), and the density of the phonons from which it comes, divided among the elements by their shares of each mode's kinetic energy (right).

#### Stiffness

The cell was strained by ±0.6% in each of the six Voigt directions, with shears as engineering strains, and its atoms were relaxed each time. x, y and z are the Cartesian axes in which the conventional cell's unit vectors are a = (1.000, 0.000, 0.000), b = (0.000, 1.000, 0.000), c = (−0.226, 0.000, 0.974). Stresses are in GPa, and positive in tension.

| Strain | xx | yy | zz | yz | xz | xy | Energy (meV/atom) | Largest shift (Å) |
| --- | --- | --- | --- | --- | --- | --- | --- | --- |
| +xx | 0.899 | 0.461 | 0.154 | 0.000 | −0.164 | 0.000 | 0.223 | 0.013 |
| −xx | −0.940 | −0.474 | −0.165 | 0.000 | 0.175 | 0.000 | 0.229 | 0.013 |
| +yy | 0.460 | 1.121 | 0.134 | 0.000 | −0.114 | 0.000 | 0.276 | 0.012 |
| −yy | −0.475 | −1.166 | −0.136 | 0.000 | 0.121 | 0.000 | 0.284 | 0.012 |
| +zz | 0.155 | 0.134 | 1.338 | 0.000 | 0.161 | 0.000 | 0.329 | 0.017 |
| −zz | −0.164 | −0.137 | −1.377 | 0.000 | −0.166 | 0.000 | 0.335 | 0.018 |
| +yz | 0.001 | 0.001 | 0.000 | 0.144 | 0.000 | −0.049 | 0.038 | 0.008 |
| −yz | 0.001 | 0.001 | 0.000 | −0.144 | 0.000 | 0.049 | 0.038 | 0.008 |
| +xz | −0.171 | −0.119 | 0.163 | 0.000 | 0.229 | 0.000 | 0.059 | 0.008 |
| −xz | 0.167 | 0.117 | −0.164 | 0.000 | −0.229 | 0.000 | 0.059 | 0.008 |
| +xy | −0.002 | 0.000 | 0.001 | −0.049 | 0.001 | 0.279 | 0.068 | 0.019 |
| −xy | −0.002 | 0.000 | 0.001 | 0.049 | 0.001 | −0.279 | 0.068 | 0.020 |

Each column of the stiffness is the difference between two such stresses over 0.012. So C₁₁ = (0.899 − (−0.940))/0.012 = 153.3 GPa. Making the matrix symmetric and giving it the relaxed structure's symmetry changes no entry by more than 0.1 GPa.

| C (GPa) | xx | yy | zz | yz | xz | xy |
| --- | --- | --- | --- | --- | --- | --- |
| xx | 153.3 | 77.9 | 26.6 | 0.0 | −28.2 | 0.0 |
| yy | 77.9 | 190.5 | 22.5 | 0.0 | −19.6 | 0.0 |
| zz | 26.6 | 22.5 | 226.3 | 0.0 | 27.2 | 0.0 |
| yz | 0.0 | 0.0 | 0.0 | 24.1 | 0.0 | −8.1 |
| xz | −28.2 | −19.6 | 27.2 | 0.0 | 38.2 | 0.0 |
| xy | 0.0 | 0.0 | 0.0 | −8.1 | 0.0 | 46.6 |

Its least eigenvalue is 21.4 GPa, so it resists every strain. Its inverse is the compliance S, and one over the sum of S's upper left nine entries is the static bulk modulus under even pressure, 88.9 GPa.

#### Grüneisen parameters

The force constants were calculated again in each of the twelve strained cells. A mode with eigenvector e and angular frequency ω then has γᵢ = −⟨e|∂D/∂εᵢ|e⟩/(2ω²) = −∂ln ω/∂εᵢ, where D is the dynamical matrix, and its volume parameter is the mean of γ along x, y and z. The optical modes at Γ are these. Each tensor is given the relaxed structure's symmetry, since a supercell can have less. Modes within 0.005 THz share their mean. No separate long-range electric term is added to the phonons, so the splitting of longitudinal from transverse optical modes is missing at Γ and rough near it.

| Mode | THz | Mostly | γ xx | γ yy | γ zz | γ volume |
| --- | --- | --- | --- | --- | --- | --- |
| 4 | 1.10 | F 92% | −12.00 | −23.60 | −31.13 | −22.24 |
| 5 | 1.86 | Sm 36% | 0.64 | 0.05 | −2.80 | −0.70 |
| 6 | 2.01 | F 63% | −2.02 | −4.22 | −5.06 | −3.77 |
| 7 | 2.06 | Sm 36% | −0.27 | −1.19 | −1.51 | −0.99 |
| 8 | 2.08 | Sm 41% | 1.60 | 0.15 | −1.33 | 0.14 |
| 9 | 2.28 | F 32% | 0.43 | −0.78 | 1.55 | 0.40 |
| 10 | 2.31 | F 55% | −1.20 | −3.75 | 0.23 | −1.57 |
| 11 | 2.33 | Sm 41% | 0.75 | −0.78 | 0.21 | 0.06 |
| 12 | 2.47 | F 72% | 0.23 | −1.86 | −2.88 | −1.51 |
| 13 | 2.59 | F 66% | 0.93 | −0.53 | 1.83 | 0.74 |
| 14 | 2.65 | F 71% | 0.11 | −1.90 | −3.66 | −1.81 |
| 15 | 2.70 | F 48% | 0.41 | 0.26 | 0.44 | 0.37 |
| 16 | 2.74 | F 75% | −0.17 | −1.31 | −1.32 | −0.93 |
| 17 | 3.07 | F 80% | 0.17 | −0.12 | −1.39 | −0.45 |
| 18 | 3.15 | F 88% | −1.12 | −0.31 | −1.77 | −1.07 |
| 19 | 3.23 | F 82% | 0.49 | −0.38 | −0.64 | −0.18 |
| 20 | 3.34 | Sm 56% | 2.40 | 0.80 | 0.14 | 1.11 |
| 21 | 3.37 | Sm 47% | 2.52 | 0.87 | 0.05 | 1.15 |
| 22 | 3.38 | F 67% | 1.20 | 0.64 | 0.13 | 0.66 |
| 23 | 3.49 | F 73% | 1.39 | 0.59 | −1.97 | 0.00 |
| 24 | 3.52 | F 69% | 1.10 | 0.79 | −0.74 | 0.39 |
| 25 | 3.56 | F 92% | −0.37 | −1.49 | −1.72 | −1.19 |
| 26 | 3.70 | F 77% | 0.91 | 0.17 | −0.57 | 0.17 |
| 27 | 3.74 | F 71% | 2.57 | 0.69 | 0.81 | 1.36 |
| 28 | 3.82 | F 67% | 0.01 | 0.56 | −1.38 | −0.27 |
| 29 | 3.83 | F 63% | 1.12 | 1.16 | −0.53 | 0.58 |
| 30 | 3.96 | F 70% | 0.60 | 0.23 | −1.37 | −0.18 |
| 31 | 3.97 | F 84% | 0.14 | 0.14 | −1.62 | −0.45 |
| 32 | 4.01 | F 82% | 1.07 | −0.17 | −0.97 | −0.03 |
| 33 | 4.03 | F 58% | 1.41 | 0.45 | −0.19 | 0.56 |
| 34 | 4.12 | F 55% | 0.19 | 1.36 | −0.94 | 0.20 |
| 35 | 4.19 | F 76% | 1.35 | 0.39 | −0.51 | 0.41 |
| 36 | 4.22 | F 85% | 0.98 | 0.80 | −0.91 | 0.29 |
| 37 | 4.36 | F 80% | 0.93 | 0.04 | −0.32 | 0.22 |
| 38 | 4.43 | F 67% | 1.32 | 0.67 | 0.86 | 0.95 |
| 39 | 4.45 | F 92% | 0.96 | 0.71 | −1.50 | 0.05 |
| 40 | 4.53 | F 87% | 1.05 | 0.03 | 0.77 | 0.62 |
| 41 | 4.55 | F 61% | 1.30 | 0.96 | 0.78 | 1.01 |
| 42 | 4.56 | F 90% | 1.05 | 0.75 | 0.22 | 0.67 |
| 43 | 4.58 | F 85% | 0.39 | 0.98 | −1.05 | 0.11 |
| 44 | 4.68 | F 66% | 0.08 | −0.10 | 0.74 | 0.24 |
| 45 | 4.70 | F 75% | 1.32 | 0.88 | 2.04 | 1.41 |
| 46 | 4.73 | F 76% | 0.76 | 0.14 | 0.18 | 0.36 |
| 47 | 4.74 | F 74% | 0.18 | 0.61 | 0.08 | 0.29 |
| 48 | 4.76 | F 87% | 0.53 | 0.33 | −1.28 | −0.14 |
| 49 | 4.88 | F 71% | 1.17 | 1.55 | −1.71 | 0.34 |
| 50 | 5.01 | F 65% | 1.70 | 3.48 | −0.09 | 1.70 |
| 51 | 5.05 | F 61% | 1.48 | 0.23 | 1.13 | 0.95 |
| 52 | 5.07 | F 73% | 1.03 | 0.94 | 0.93 | 0.97 |
| 53 | 5.14 | F 63% | 1.67 | 2.96 | 0.25 | 1.62 |
| 54 | 5.23 | F 71% | 1.21 | 3.47 | −0.26 | 1.47 |
| 55 | 5.24 | F 56% | 1.36 | 8.07 | −2.22 | 2.40 |
| 56 | 5.36 | F 60% | 0.40 | 0.64 | 1.26 | 0.77 |
| 57 | 5.36 | F 56% | 0.40 | 0.64 | 1.26 | 0.77 |
| 58 | 5.45 | F 80% | 0.43 | −0.33 | 0.95 | 0.35 |
| 59 | 5.47 | F 53% | 1.39 | 0.55 | 3.43 | 1.79 |
| 60 | 5.52 | F 69% | 1.34 | 4.43 | −0.13 | 1.88 |
| 61 | 5.53 | In 51% | −0.06 | −0.42 | 2.98 | 0.83 |
| 62 | 5.57 | F 64% | 0.81 | 0.87 | 0.02 | 0.57 |
| 63 | 5.63 | F 75% | 0.45 | 0.07 | 0.14 | 0.22 |
| 64 | 5.68 | F 52% | 1.49 | 1.57 | 0.34 | 1.14 |
| 65 | 5.77 | F 91% | −0.06 | −0.15 | 0.74 | 0.18 |
| 66 | 5.87 | F 71% | 1.92 | 3.94 | 0.40 | 2.08 |
| 67 | 5.90 | F 69% | 1.35 | 1.26 | 0.62 | 1.07 |
| 68 | 5.91 | F 56% | 0.52 | 0.25 | 0.07 | 0.28 |
| 69 | 5.93 | F 53% | 0.21 | 0.15 | 1.08 | 0.48 |
| 70 | 6.06 | F 84% | 0.71 | 0.53 | 0.36 | 0.53 |
| 71 | 6.09 | F 73% | 0.74 | 0.68 | 0.27 | 0.57 |
| 72 | 6.10 | F 56% | 1.68 | 0.52 | −0.34 | 0.62 |
| 73 | 6.15 | F 73% | 0.54 | 1.19 | 0.22 | 0.65 |
| 74 | 6.31 | F 78% | 0.71 | −0.04 | −0.14 | 0.18 |
| 75 | 6.45 | F 79% | 0.60 | 0.19 | 1.23 | 0.67 |
| 76 | 6.52 | F 88% | 0.63 | 0.98 | 0.30 | 0.64 |
| 77 | 6.52 | F 81% | 0.63 | 0.98 | 0.30 | 0.64 |
| 78 | 6.69 | F 87% | 1.08 | 0.69 | 1.33 | 1.03 |
| 79 | 6.88 | F 85% | 0.63 | 0.43 | 1.32 | 0.79 |
| 80 | 6.90 | F 75% | 0.74 | 0.50 | 1.36 | 0.87 |
| 81 | 6.92 | F 78% | 1.03 | 0.72 | 0.20 | 0.65 |
| 82 | 6.98 | F 55% | 0.88 | 1.21 | 0.55 | 0.88 |
| 83 | 7.08 | F 83% | 0.26 | 0.86 | 0.09 | 0.40 |
| 84 | 7.16 | F 68% | 1.50 | 0.87 | 0.63 | 1.00 |
| 85 | 7.30 | F 74% | 0.30 | 0.83 | 0.72 | 0.61 |
| 86 | 7.33 | F 60% | 1.32 | 0.31 | 0.20 | 0.61 |
| 87 | 7.49 | F 65% | 1.15 | 0.58 | 0.43 | 0.72 |
| 88 | 7.58 | F 78% | 1.50 | 0.53 | 0.79 | 0.94 |
| 89 | 7.60 | F 85% | 1.09 | 1.17 | 0.44 | 0.90 |
| 90 | 7.65 | F 73% | 1.62 | 1.43 | 0.10 | 1.05 |
| 91 | 7.78 | F 89% | 1.26 | 1.16 | 1.02 | 1.15 |
| 92 | 7.87 | F 81% | 1.20 | 1.00 | −0.54 | 0.56 |
| 93 | 7.89 | F 93% | 1.79 | 3.43 | 1.52 | 2.24 |
| 94 | 8.04 | F 90% | 1.07 | 0.61 | 0.88 | 0.85 |
| 95 | 8.10 | F 90% | 1.51 | 1.86 | 0.94 | 1.44 |
| 96 | 8.15 | F 92% | 2.30 | 3.54 | 1.24 | 2.36 |
| 97 | 8.34 | F 75% | 1.91 | 2.24 | 0.19 | 1.45 |
| 98 | 8.39 | F 71% | 1.88 | 1.64 | 1.02 | 1.51 |
| 99 | 8.41 | F 71% | 1.48 | 1.52 | 1.73 | 1.58 |
| 100 | 8.41 | F 87% | 1.48 | 1.52 | 1.73 | 1.58 |
| 101 | 8.49 | F 82% | 2.10 | 3.52 | 0.82 | 2.15 |
| 102 | 8.52 | F 73% | 2.23 | 1.48 | −0.17 | 1.18 |
| 103 | 8.53 | F 87% | 2.33 | 1.78 | 0.94 | 1.68 |
| 104 | 8.76 | F 80% | 2.03 | 1.56 | 0.39 | 1.33 |
| 105 | 9.00 | F 80% | 2.15 | 1.74 | 0.81 | 1.56 |
| 106 | 9.02 | F 88% | 2.63 | 1.36 | 1.62 | 1.87 |
| 107 | 9.04 | F 70% | 1.56 | 1.50 | 1.02 | 1.36 |
| 108 | 9.13 | F 80% | 1.40 | 3.20 | 1.17 | 1.92 |
| 109 | 9.28 | F 80% | 1.49 | 1.02 | 0.10 | 0.87 |
| 110 | 9.46 | F 93% | 1.95 | 2.66 | 0.57 | 1.73 |
| 111 | 9.46 | F 71% | 1.95 | 2.66 | 0.57 | 1.73 |
| 112 | 9.61 | F 62% | 2.19 | 1.31 | 0.83 | 1.44 |
| 113 | 9.88 | F 94% | 1.60 | 2.16 | 0.68 | 1.48 |
| 114 | 10.00 | F 59% | 1.54 | 0.81 | 0.90 | 1.08 |
| 115 | 10.06 | F 80% | 1.24 | 0.77 | 1.03 | 1.02 |
| 116 | 10.07 | F 86% | 2.37 | 2.00 | 0.94 | 1.77 |
| 117 | 10.14 | F 84% | 2.16 | 1.51 | 0.78 | 1.49 |
| 118 | 10.39 | F 78% | 0.37 | 0.31 | 0.99 | 0.55 |
| 119 | 10.60 | F 57% | 1.31 | 1.12 | 2.02 | 1.49 |
| 120 | 10.75 | F 74% | 1.57 | 1.78 | 0.69 | 1.34 |
| 121 | 10.76 | F 88% | 1.57 | 1.78 | 0.69 | 1.34 |
| 122 | 10.84 | F 58% | 2.48 | 1.80 | 1.08 | 1.79 |
| 123 | 10.90 | Mg 53% | 0.43 | 0.30 | 3.20 | 1.31 |
| 124 | 11.13 | F 70% | 2.67 | 1.77 | 0.59 | 1.68 |
| 125 | 11.15 | F 97% | 1.01 | 1.75 | 0.92 | 1.23 |
| 126 | 11.23 | F 68% | 2.32 | 2.14 | 0.14 | 1.53 |
| 127 | 11.34 | F 86% | 0.74 | 0.63 | 1.48 | 0.95 |
| 128 | 11.42 | F 84% | 1.27 | 1.85 | 0.84 | 1.32 |
| 129 | 11.45 | F 85% | 1.11 | 1.43 | 0.68 | 1.07 |
| 130 | 11.46 | F 72% | 0.99 | 1.34 | 1.02 | 1.11 |
| 131 | 11.61 | F 59% | 0.98 | 1.97 | 0.53 | 1.16 |
| 132 | 11.68 | F 87% | 0.81 | 0.98 | 1.28 | 1.02 |
| 133 | 11.82 | F 41% | 1.32 | 2.77 | 0.18 | 1.42 |
| 134 | 11.83 | F 64% | 1.31 | 2.13 | 0.85 | 1.43 |
| 135 | 11.98 | F 86% | 1.09 | 1.67 | 1.02 | 1.26 |
| 136 | 12.05 | F 75% | 0.90 | 2.14 | 0.70 | 1.24 |
| 137 | 12.07 | Mg 51% | 0.37 | 0.03 | 2.75 | 1.05 |
| 138 | 12.14 | F 90% | 2.08 | 2.56 | 0.41 | 1.68 |
| 139 | 12.17 | F 89% | 1.49 | 2.37 | 0.30 | 1.39 |
| 140 | 12.43 | F 69% | 2.67 | 1.78 | 0.83 | 1.76 |
| 141 | 12.48 | F 78% | 1.96 | 0.81 | 1.54 | 1.43 |
| 142 | 12.53 | Sc 36% | 1.43 | 1.89 | 0.44 | 1.25 |
| 143 | 12.58 | F 85% | 1.65 | 2.45 | 0.11 | 1.41 |
| 144 | 12.58 | F 86% | 1.73 | 1.67 | 0.22 | 1.21 |
| 145 | 13.11 | F 91% | 1.35 | 1.16 | 0.39 | 0.97 |
| 146 | 13.13 | F 91% | 1.78 | 1.31 | 0.35 | 1.15 |
| 147 | 13.14 | F 89% | 2.50 | 2.46 | 0.30 | 1.75 |
| 148 | 13.17 | F 89% | 2.20 | 2.35 | 0.85 | 1.80 |
| 149 | 13.25 | F 88% | 1.08 | 1.09 | 1.58 | 1.25 |
| 150 | 13.32 | F 81% | 2.52 | 3.79 | 0.68 | 2.33 |
| 151 | 13.52 | F 51% | 0.56 | 1.67 | 2.20 | 1.48 |
| 152 | 13.69 | F 97% | 1.76 | 1.96 | 1.02 | 1.58 |
| 153 | 13.85 | F 89% | 1.45 | 2.25 | 0.93 | 1.54 |
| 154 | 13.89 | F 71% | 0.83 | 0.88 | 1.57 | 1.09 |
| 155 | 13.94 | F 83% | 1.35 | 0.82 | 0.98 | 1.05 |
| 156 | 14.14 | F 89% | 2.91 | 2.00 | 0.38 | 1.76 |
| 157 | 14.17 | F 94% | 1.47 | 1.18 | 1.24 | 1.30 |
| 158 | 14.50 | F 68% | 2.84 | 1.00 | 0.94 | 1.59 |
| 159 | 14.56 | F 83% | 1.01 | 2.97 | 1.30 | 1.76 |
| 160 | 14.67 | F 78% | 1.09 | 1.57 | 1.23 | 1.30 |
| 161 | 14.71 | F 71% | 0.89 | 1.55 | 1.73 | 1.39 |
| 162 | 15.20 | F 91% | 1.07 | 2.94 | 0.88 | 1.63 |
| 163 | 15.40 | F 71% | 1.56 | 1.91 | 1.42 | 1.63 |
| 164 | 15.57 | F 93% | 1.55 | 2.08 | 0.93 | 1.52 |
| 165 | 16.11 | F 93% | 0.65 | 0.60 | 2.34 | 1.20 |
| 166 | 16.12 | F 81% | 0.76 | 1.03 | 1.74 | 1.18 |
| 167 | 16.15 | F 91% | 0.74 | 1.20 | 1.75 | 1.23 |
| 168 | 16.40 | F 77% | 0.43 | 0.51 | 1.49 | 0.81 |
| 169 | 16.44 | F 87% | 0.35 | 0.26 | 2.36 | 0.99 |
| 170 | 16.96 | F 83% | 0.60 | 0.66 | 1.91 | 1.06 |
| 171 | 17.16 | F 64% | 0.32 | 0.40 | 1.77 | 0.83 |
| 172 | 17.19 | F 90% | 0.29 | 0.08 | 3.32 | 1.23 |
| 173 | 17.38 | F 93% | 0.74 | 1.08 | 1.62 | 1.14 |
| 174 | 17.73 | F 86% | 0.31 | 0.27 | 3.79 | 1.45 |
| 175 | 17.75 | F 86% | 0.25 | 0.28 | 3.82 | 1.45 |
| 176 | 17.85 | F 93% | 0.31 | 0.33 | 2.92 | 1.18 |
| 177 | 17.89 | F 90% | 0.30 | 0.49 | 2.39 | 1.06 |
| 178 | 18.30 | F 82% | 0.14 | 0.09 | 2.49 | 0.91 |
| 179 | 18.60 | F 73% | 0.02 | 0.05 | 2.94 | 1.00 |
| 180 | 18.78 | F 70% | 0.01 | 0.09 | 3.11 | 1.07 |

Over the whole mesh, with the branches numbered by frequency at each wave vector:

| Branch | Range (THz) | Mean γ | Its standard deviation | Heat capacity at 300 K (k) | Mostly |
| --- | --- | --- | --- | --- | --- |
| 1 | 0.39 to 1.74 | −2.88 | 3.48 | 0.996 | F 49% |
| 2 | 0.47 to 1.88 | −4.16 | 3.58 | 0.995 | F 57% |
| 3 | 0.75 to 2.12 | −3.76 | 4.57 | 0.994 | F 52% |
| 4 | 1.14 to 2.19 | −2.13 | 3.73 | 0.993 | F 48% |
| 5 | 1.51 to 2.25 | −1.06 | 1.09 | 0.992 | F 43% |
| 6 | 1.59 to 2.34 | −0.86 | 0.77 | 0.991 | F 43% |
| 7 | 1.90 to 2.45 | −0.65 | 1.02 | 0.990 | F 43% |
| 8 | 1.96 to 2.50 | −0.63 | 1.15 | 0.989 | F 45% |
| 9 | 2.10 to 2.56 | −0.55 | 0.79 | 0.988 | F 47% |
| 10 | 2.14 to 2.61 | −0.91 | 0.82 | 0.987 | F 52% |
| 11 | 2.28 to 2.69 | −0.51 | 0.75 | 0.986 | F 52% |
| 12 | 2.36 to 2.74 | −0.57 | 0.80 | 0.986 | F 55% |
| 13 | 2.55 to 2.80 | −0.18 | 0.64 | 0.985 | F 52% |
| 14 | 2.64 to 2.93 | −0.29 | 0.62 | 0.984 | F 58% |
| 15 | 2.71 to 2.96 | −0.54 | 0.56 | 0.983 | F 63% |
| 16 | 2.77 to 3.09 | −0.51 | 0.53 | 0.982 | F 65% |
| 17 | 2.92 to 3.16 | −0.32 | 0.47 | 0.981 | F 65% |
| 18 | 3.00 to 3.25 | −0.23 | 0.65 | 0.980 | F 67% |
| 19 | 3.06 to 3.28 | −0.24 | 0.41 | 0.979 | F 70% |
| 20 | 3.15 to 3.33 | −0.18 | 0.43 | 0.978 | F 70% |
| 21 | 3.22 to 3.40 | 0.00 | 0.51 | 0.977 | F 68% |
| 22 | 3.30 to 3.47 | 0.21 | 0.58 | 0.976 | F 66% |
| 23 | 3.41 to 3.54 | 0.12 | 0.53 | 0.975 | F 68% |
| 24 | 3.44 to 3.62 | 0.25 | 0.55 | 0.974 | F 66% |
| 25 | 3.51 to 3.67 | 0.34 | 0.43 | 0.973 | F 66% |
| 26 | 3.54 to 3.72 | 0.25 | 0.39 | 0.972 | F 67% |
| 27 | 3.63 to 3.78 | 0.40 | 0.34 | 0.971 | F 65% |
| 28 | 3.69 to 3.89 | 0.37 | 0.36 | 0.970 | F 65% |
| 29 | 3.76 to 3.95 | 0.30 | 0.33 | 0.969 | F 67% |
| 30 | 3.83 to 3.99 | 0.27 | 0.31 | 0.968 | F 70% |
| 31 | 3.89 to 4.05 | 0.33 | 0.26 | 0.967 | F 71% |
| 32 | 3.97 to 4.12 | 0.32 | 0.24 | 0.966 | F 73% |
| 33 | 4.01 to 4.15 | 0.30 | 0.26 | 0.965 | F 73% |
| 34 | 4.05 to 4.22 | 0.44 | 0.24 | 0.964 | F 72% |
| 35 | 4.13 to 4.28 | 0.49 | 0.20 | 0.963 | F 71% |
| 36 | 4.21 to 4.34 | 0.62 | 0.26 | 0.962 | F 75% |
| 37 | 4.25 to 4.41 | 0.70 | 0.23 | 0.961 | F 75% |
| 38 | 4.29 to 4.44 | 0.65 | 0.25 | 0.960 | F 76% |
| 39 | 4.35 to 4.49 | 0.62 | 0.23 | 0.959 | F 76% |
| 40 | 4.40 to 4.55 | 0.61 | 0.25 | 0.958 | F 77% |
| 41 | 4.47 to 4.57 | 0.63 | 0.27 | 0.957 | F 76% |
| 42 | 4.50 to 4.64 | 0.70 | 0.33 | 0.957 | F 75% |
| 43 | 4.57 to 4.72 | 0.69 | 0.28 | 0.956 | F 75% |
| 44 | 4.60 to 4.75 | 0.70 | 0.26 | 0.955 | F 74% |
| 45 | 4.64 to 4.77 | 0.69 | 0.24 | 0.954 | F 75% |
| 46 | 4.70 to 4.84 | 0.67 | 0.24 | 0.953 | F 74% |
| 47 | 4.73 to 4.88 | 0.66 | 0.29 | 0.952 | F 75% |
| 48 | 4.78 to 4.91 | 0.67 | 0.24 | 0.951 | F 74% |
| 49 | 4.83 to 4.96 | 0.69 | 0.20 | 0.950 | F 75% |
| 50 | 4.85 to 5.02 | 0.74 | 0.23 | 0.950 | F 73% |
| 51 | 4.91 to 5.13 | 0.87 | 0.36 | 0.949 | F 67% |
| 52 | 4.93 to 5.14 | 0.80 | 0.28 | 0.948 | F 67% |
| 53 | 4.98 to 5.18 | 0.88 | 0.39 | 0.947 | F 67% |
| 54 | 5.06 to 5.21 | 0.87 | 0.24 | 0.946 | F 65% |
| 55 | 5.12 to 5.30 | 0.92 | 0.29 | 0.944 | F 69% |
| 56 | 5.15 to 5.35 | 0.97 | 0.26 | 0.943 | F 68% |
| 57 | 5.21 to 5.38 | 0.93 | 0.38 | 0.942 | F 70% |
| 58 | 5.28 to 5.46 | 0.84 | 0.33 | 0.941 | F 70% |
| 59 | 5.31 to 5.50 | 0.87 | 0.38 | 0.940 | F 68% |
| 60 | 5.36 to 5.53 | 0.91 | 0.46 | 0.940 | F 70% |
| 61 | 5.39 to 5.58 | 0.84 | 0.34 | 0.939 | F 65% |
| 62 | 5.44 to 5.65 | 0.79 | 0.32 | 0.937 | F 66% |
| 63 | 5.50 to 5.71 | 0.67 | 0.23 | 0.936 | F 71% |
| 64 | 5.53 to 5.75 | 0.69 | 0.28 | 0.935 | F 73% |
| 65 | 5.60 to 5.78 | 0.71 | 0.20 | 0.934 | F 70% |
| 66 | 5.67 to 5.88 | 0.71 | 0.20 | 0.932 | F 69% |
| 67 | 5.72 to 5.94 | 0.77 | 0.22 | 0.930 | F 69% |
| 68 | 5.79 to 6.03 | 0.66 | 0.21 | 0.928 | F 70% |
| 69 | 5.91 to 6.11 | 0.70 | 0.17 | 0.926 | F 73% |
| 70 | 5.96 to 6.19 | 0.76 | 0.20 | 0.925 | F 72% |
| 71 | 6.07 to 6.25 | 0.77 | 0.15 | 0.923 | F 69% |
| 72 | 6.14 to 6.31 | 0.78 | 0.17 | 0.921 | F 71% |
| 73 | 6.16 to 6.36 | 0.79 | 0.17 | 0.920 | F 69% |
| 74 | 6.26 to 6.49 | 0.67 | 0.13 | 0.918 | F 74% |
| 75 | 6.33 to 6.61 | 0.73 | 0.12 | 0.914 | F 74% |
| 76 | 6.48 to 6.70 | 0.72 | 0.13 | 0.912 | F 77% |
| 77 | 6.62 to 6.76 | 0.84 | 0.13 | 0.909 | F 81% |
| 78 | 6.70 to 6.86 | 0.90 | 0.12 | 0.908 | F 78% |
| 79 | 6.75 to 6.91 | 0.92 | 0.18 | 0.906 | F 75% |
| 80 | 6.84 to 7.02 | 0.84 | 0.15 | 0.904 | F 76% |
| 81 | 6.89 to 7.12 | 0.80 | 0.12 | 0.902 | F 75% |
| 82 | 6.96 to 7.15 | 0.79 | 0.10 | 0.901 | F 74% |
| 83 | 7.01 to 7.19 | 0.78 | 0.13 | 0.899 | F 72% |
| 84 | 7.14 to 7.28 | 0.82 | 0.11 | 0.896 | F 70% |
| 85 | 7.22 to 7.44 | 0.76 | 0.15 | 0.894 | F 70% |
| 86 | 7.27 to 7.50 | 0.74 | 0.14 | 0.891 | F 70% |
| 87 | 7.43 to 7.65 | 0.92 | 0.18 | 0.887 | F 72% |
| 88 | 7.52 to 7.74 | 0.94 | 0.19 | 0.885 | F 76% |
| 89 | 7.62 to 7.82 | 1.06 | 0.19 | 0.882 | F 79% |
| 90 | 7.68 to 7.86 | 1.12 | 0.18 | 0.880 | F 79% |
| 91 | 7.79 to 7.95 | 1.29 | 0.26 | 0.879 | F 84% |
| 92 | 7.81 to 8.01 | 1.28 | 0.32 | 0.877 | F 82% |
| 93 | 7.90 to 8.07 | 1.39 | 0.32 | 0.874 | F 84% |
| 94 | 7.96 to 8.17 | 1.27 | 0.26 | 0.872 | F 83% |
| 95 | 8.04 to 8.25 | 1.31 | 0.21 | 0.870 | F 83% |
| 96 | 8.14 to 8.32 | 1.41 | 0.24 | 0.868 | F 82% |
| 97 | 8.20 to 8.39 | 1.40 | 0.20 | 0.865 | F 82% |
| 98 | 8.25 to 8.45 | 1.47 | 0.17 | 0.864 | F 79% |
| 99 | 8.33 to 8.54 | 1.47 | 0.18 | 0.861 | F 80% |
| 100 | 8.38 to 8.58 | 1.54 | 0.22 | 0.860 | F 79% |
| 101 | 8.51 to 8.72 | 1.61 | 0.17 | 0.856 | F 79% |
| 102 | 8.55 to 8.79 | 1.73 | 0.17 | 0.853 | F 78% |
| 103 | 8.63 to 8.95 | 1.73 | 0.22 | 0.850 | F 75% |
| 104 | 8.76 to 9.04 | 1.73 | 0.19 | 0.847 | F 75% |
| 105 | 8.89 to 9.15 | 1.64 | 0.19 | 0.844 | F 77% |
| 106 | 8.98 to 9.16 | 1.50 | 0.18 | 0.842 | F 76% |
| 107 | 9.01 to 9.28 | 1.35 | 0.17 | 0.839 | F 78% |
| 108 | 9.12 to 9.38 | 1.45 | 0.21 | 0.836 | F 77% |
| 109 | 9.19 to 9.56 | 1.44 | 0.23 | 0.833 | F 78% |
| 110 | 9.30 to 9.63 | 1.44 | 0.21 | 0.830 | F 79% |
| 111 | 9.35 to 9.69 | 1.56 | 0.20 | 0.827 | F 75% |
| 112 | 9.55 to 9.72 | 1.65 | 0.22 | 0.823 | F 77% |
| 113 | 9.67 to 9.87 | 1.49 | 0.21 | 0.820 | F 78% |
| 114 | 9.74 to 9.98 | 1.43 | 0.18 | 0.817 | F 81% |
| 115 | 9.84 to 10.07 | 1.25 | 0.22 | 0.813 | F 77% |
| 116 | 9.94 to 10.25 | 1.36 | 0.23 | 0.808 | F 78% |
| 117 | 10.15 to 10.42 | 1.36 | 0.22 | 0.802 | F 76% |
| 118 | 10.22 to 10.53 | 1.21 | 0.26 | 0.798 | F 80% |
| 119 | 10.39 to 10.69 | 1.23 | 0.24 | 0.793 | F 76% |
| 120 | 10.44 to 10.74 | 1.36 | 0.19 | 0.791 | F 74% |
| 121 | 10.52 to 10.86 | 1.30 | 0.19 | 0.788 | F 73% |
| 122 | 10.65 to 10.97 | 1.29 | 0.18 | 0.785 | F 70% |
| 123 | 10.82 to 11.12 | 1.35 | 0.21 | 0.779 | F 57% |
| 124 | 10.90 to 11.17 | 1.29 | 0.25 | 0.776 | F 62% |
| 125 | 11.01 to 11.23 | 1.31 | 0.14 | 0.773 | F 64% |
| 126 | 11.07 to 11.32 | 1.23 | 0.19 | 0.770 | F 71% |
| 127 | 11.23 to 11.42 | 1.28 | 0.14 | 0.767 | F 76% |
| 128 | 11.27 to 11.46 | 1.16 | 0.13 | 0.765 | F 80% |
| 129 | 11.33 to 11.57 | 1.19 | 0.14 | 0.763 | F 77% |
| 130 | 11.39 to 11.65 | 1.23 | 0.13 | 0.761 | F 77% |
| 131 | 11.46 to 11.67 | 1.24 | 0.14 | 0.758 | F 77% |
| 132 | 11.50 to 11.76 | 1.26 | 0.13 | 0.756 | F 74% |
| 133 | 11.63 to 11.85 | 1.36 | 0.14 | 0.752 | F 70% |
| 134 | 11.70 to 11.94 | 1.34 | 0.17 | 0.749 | F 69% |
| 135 | 11.78 to 11.98 | 1.38 | 0.15 | 0.747 | F 71% |
| 136 | 11.83 to 12.09 | 1.29 | 0.08 | 0.743 | F 75% |
| 137 | 12.03 to 12.29 | 1.36 | 0.08 | 0.737 | F 84% |
| 138 | 12.14 to 12.45 | 1.34 | 0.11 | 0.732 | F 85% |
| 139 | 12.18 to 12.55 | 1.31 | 0.14 | 0.728 | F 85% |
| 140 | 12.27 to 12.66 | 1.37 | 0.17 | 0.725 | F 80% |
| 141 | 12.47 to 12.83 | 1.47 | 0.17 | 0.720 | F 80% |
| 142 | 12.53 to 12.88 | 1.32 | 0.14 | 0.716 | F 81% |
| 143 | 12.57 to 12.97 | 1.35 | 0.15 | 0.713 | F 82% |
| 144 | 12.66 to 13.03 | 1.50 | 0.18 | 0.711 | F 79% |
| 145 | 12.75 to 13.10 | 1.44 | 0.15 | 0.707 | F 81% |
| 146 | 12.81 to 13.22 | 1.36 | 0.14 | 0.704 | F 86% |
| 147 | 12.98 to 13.29 | 1.28 | 0.16 | 0.701 | F 85% |
| 148 | 13.06 to 13.43 | 1.34 | 0.18 | 0.697 | F 84% |
| 149 | 13.25 to 13.65 | 1.49 | 0.20 | 0.688 | F 78% |
| 150 | 13.32 to 13.71 | 1.58 | 0.20 | 0.686 | F 81% |
| 151 | 13.55 to 13.79 | 1.45 | 0.13 | 0.680 | F 84% |
| 152 | 13.69 to 13.82 | 1.42 | 0.10 | 0.678 | F 83% |
| 153 | 13.79 to 14.04 | 1.37 | 0.09 | 0.673 | F 73% |
| 154 | 13.90 to 14.14 | 1.22 | 0.12 | 0.669 | F 64% |
| 155 | 13.97 to 14.24 | 1.52 | 0.16 | 0.664 | F 81% |
| 156 | 14.15 to 14.30 | 1.59 | 0.09 | 0.661 | F 80% |
| 157 | 14.19 to 14.52 | 1.56 | 0.15 | 0.656 | F 81% |
| 158 | 14.32 to 14.70 | 1.59 | 0.11 | 0.651 | F 78% |
| 159 | 14.53 to 14.83 | 1.61 | 0.19 | 0.644 | F 80% |
| 160 | 14.62 to 14.97 | 1.57 | 0.13 | 0.640 | F 76% |
| 161 | 14.70 to 15.20 | 1.57 | 0.09 | 0.632 | F 80% |
| 162 | 15.08 to 15.38 | 1.53 | 0.07 | 0.623 | F 85% |
| 163 | 15.30 to 15.58 | 1.39 | 0.14 | 0.616 | F 80% |
| 164 | 15.35 to 16.01 | 1.34 | 0.13 | 0.607 | F 79% |
| 165 | 15.82 to 16.17 | 1.13 | 0.06 | 0.596 | F 81% |
| 166 | 15.85 to 16.40 | 1.13 | 0.06 | 0.591 | F 83% |
| 167 | 16.12 to 16.50 | 1.15 | 0.09 | 0.585 | F 84% |
| 168 | 16.29 to 16.59 | 1.10 | 0.09 | 0.580 | F 84% |
| 169 | 16.44 to 16.83 | 1.08 | 0.08 | 0.571 | F 84% |
| 170 | 16.76 to 17.00 | 1.07 | 0.07 | 0.563 | F 85% |
| 171 | 16.82 to 17.18 | 1.04 | 0.09 | 0.559 | F 83% |
| 172 | 16.86 to 17.22 | 1.10 | 0.04 | 0.557 | F 87% |
| 173 | 17.34 to 17.69 | 1.22 | 0.03 | 0.541 | F 93% |
| 174 | 17.49 to 17.81 | 1.28 | 0.05 | 0.535 | F 91% |
| 175 | 17.81 to 18.17 | 1.30 | 0.08 | 0.523 | F 85% |
| 176 | 17.85 to 18.29 | 1.30 | 0.10 | 0.520 | F 85% |
| 177 | 17.91 to 18.70 | 1.05 | 0.09 | 0.513 | F 81% |
| 178 | 18.28 to 18.79 | 1.06 | 0.08 | 0.506 | F 78% |
| 179 | 18.58 to 19.38 | 0.96 | 0.06 | 0.491 | F 71% |
| 180 | 18.61 to 19.68 | 1.01 | 0.05 | 0.486 | F 70% |

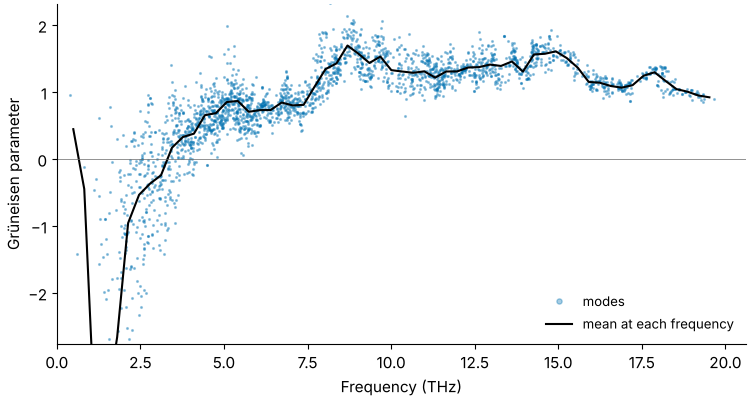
The volume Grüneisen parameters of 2,500 modes of F1 picked at random from the mesh, of which 23 lie outside the plot. A positive one softens as the crystal swells. Modes with a negative one hold 12.0% of the heat capacity at 300 K.

#### Expansion to first order

Warming at a fixed cell builds up a thermal pressure, positive in compression, whose slope with temperature is Σ c·γᵢ/V over the modes, where c is a mode's heat capacity. Letting the cell yield turns that into α = S·Σ c·γ/V. At 300 K, Cv = 2.5110 k per atom and V = 12.910 Å³ per atom, so Cv/V = 2.6853 MPa/K.

| Direction | γ, weighted by heat capacity | Thermal pressure's slope (MPa/K) | α (10⁻⁶/K) |
| --- | --- | --- | --- |
| xx | 1.007 | 2.703 | 14.10 |
| yy | 0.876 | 2.353 | 6.38 |
| zz | 0.355 | 0.952 | 1.89 |
| yz | 0.000 | 0.000 | 0.00 |
| xz | −0.172 | −0.462 | 0.23 |
| xy | 0.000 | 0.000 | 0.00 |

The first three add up to a volume coefficient of 22.4×10⁻⁶/K, and the shears are engineering strains. The tensor's principal values are 1.9, 6.4, 14.1×10⁻⁶/K. Zero-point motion alone swells the static cell by 0.80% in volume. The heat capacity at constant pressure adds T·V·α·C·α, which is 0.0154 k per atom at 300 K.

| T (K) | γ = αBV/Cv | α along a (10⁻⁶/K) | along b | along c | α volume | Volume over the static one (%) | Cp (J/(K mol of atoms)) |
| --- | --- | --- | --- | --- | --- | --- | --- |
| 30 | −0.920 | 0.77 | −1.19 | −1.33 | −1.69 | 0.801 | 1.268 |
| 40 | −0.492 | 1.57 | −1.45 | −1.93 | −1.72 | 0.799 | 2.418 |
| 50 | −0.221 | 2.46 | −1.43 | −2.32 | −1.19 | 0.798 | 3.710 |
| 75 | 0.155 | 4.71 | −0.65 | −2.56 | 1.56 | 0.798 | 6.963 |
| 100 | 0.356 | 6.76 | 0.53 | −2.14 | 5.09 | 0.806 | 9.884 |
| 125 | 0.482 | 8.52 | 1.73 | −1.45 | 8.62 | 0.823 | 12.381 |
| 150 | 0.564 | 9.95 | 2.82 | −0.69 | 11.79 | 0.849 | 14.463 |
| 200 | 0.661 | 11.99 | 4.51 | 0.68 | 16.74 | 0.921 | 17.563 |
| 250 | 0.711 | 13.28 | 5.63 | 1.72 | 20.10 | 1.014 | 19.619 |
| 300 | 0.741 | 14.10 | 6.38 | 2.46 | 22.38 | 1.120 | 21.005 |
| 350 | 0.759 | 14.65 | 6.90 | 2.99 | 23.94 | 1.236 | 21.968 |
| 400 | 0.771 | 15.04 | 7.26 | 3.37 | 25.06 | 1.359 | 22.660 |
| 450 | 0.780 | 15.31 | 7.52 | 3.66 | 25.87 | 1.486 | 23.173 |
| 500 | 0.786 | 15.51 | 7.72 | 3.87 | 26.47 | 1.617 | 23.565 |
| 600 | 0.794 | 15.78 | 7.98 | 4.17 | 27.30 | 1.886 | 24.121 |
| 700 | 0.799 | 15.95 | 8.14 | 4.36 | 27.81 | 2.162 | 24.495 |
| 800 | 0.802 | 16.07 | 8.25 | 4.48 | 28.16 | 2.442 | 24.768 |
| 900 | 0.804 | 16.14 | 8.33 | 4.57 | 28.40 | 2.725 | 24.979 |
| 1000 | 0.806 | 16.20 | 8.38 | 4.64 | 28.57 | 3.010 | 25.151 |

Under 30 K the mesh is too coarse for the few modes that count.

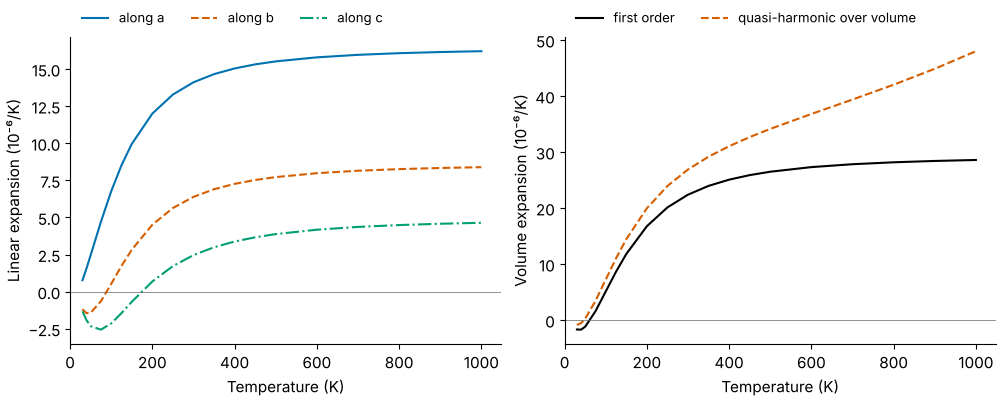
The coefficients of thermal expansion of F1, along the conventional cell's axes to first order (left) and of its volume (right). The quasi-harmonic curve ends where its least free energy leaves the volumes in the fit, or at 1,000 K.

#### The quasi-harmonic approximation over volume

At each of these volumes the cell's shape and the atoms were relaxed in the static potential, and the phonons were calculated again. Energies are in meV per atom, the static one being measured from the static minimum.

| Change (%) | Volume (Å³/atom) | Static energy | Static pressure (GPa) | Lowest mode (THz) | Mean (THz) | Phonons' free energy at 0 K | 300 K | 600 K | 900 K | In the fit |
| --- | --- | --- | --- | --- | --- | --- | --- | --- | --- | --- |
| −3.5 | 12.458 | 4.61 | 3.341 | 0.36 | 8.875 | 55.06 | 21.58 | −76.43 | −212.45 | yes |
| −2.0 | 12.652 | 1.48 | 1.857 | 0.40 | 8.736 | 54.19 | 20.43 | −78.32 | −215.16 | yes |
| −1.0 | 12.781 | 0.36 | 0.909 | 0.39 | 8.643 | 53.62 | 19.69 | −79.55 | −216.94 | yes |
| 0.0 | 12.910 | 0.00 | 0.000 | 0.39 | 8.549 | 53.03 | 18.88 | −80.91 | −218.90 | yes |
| 1.0 | 13.039 | 0.35 | −0.868 | 0.38 | 8.456 | 52.46 | 18.05 | −82.31 | −220.93 | yes |
| 2.0 | 13.168 | 1.39 | −1.690 | 0.38 | 8.365 | 51.89 | 17.21 | −83.76 | −223.02 | yes |
| 3.5 | 13.362 | 4.13 | −2.836 | 0.37 | 8.230 | 51.06 | 15.90 | −86.02 | −226.31 | yes |
| 5.0 | 13.556 | 8.20 | −3.872 | 0.36 | 8.099 | 50.24 | 14.55 | −88.40 | −229.79 | yes |
| 7.0 | 13.814 | 15.44 | −5.079 | 0.34 | 7.932 | 49.21 | 12.67 | −91.75 | −234.69 | yes |
| 9.5 | 14.137 | 26.97 | −6.328 | 0.29 | 7.737 | 47.99 | 10.32 | −95.99 | −240.93 | yes |

The static energy is fitted by a third-order Birch–Murnaghan curve, which gives the calculated pressures within 0.10 GPa, and the phonons' free energy by a parabola, which misses it at 300 K by at most 0.041 meV per atom. Their sum F is least at the equilibrium volume. There B = V·∂²F/∂V², α = (∂s/∂V)/B with s the entropy, and Cp = Cv + T·V·B·α².

| T (K) | Volume (Å³/atom) | B (GPa) | α volume (10⁻⁶/K) | The same to first order | Cp (J/(K mol of atoms)) |
| --- | --- | --- | --- | --- | --- |
| 0 | 13.0110 | 86.4 | 0.0 | 0.0 | 0.000 |
| 50 | 13.0110 | 86.1 | 0.2 | −1.2 | 3.733 |
| 75 | 13.0114 | 85.8 | 3.4 | 1.6 | 7.019 |
| 100 | 13.0131 | 85.4 | 7.2 | 5.1 | 9.965 |
| 125 | 13.0161 | 85.0 | 11.0 | 8.6 | 12.478 |
| 150 | 13.0202 | 84.5 | 14.4 | 11.8 | 14.568 |
| 200 | 13.0316 | 83.4 | 19.9 | 16.7 | 17.670 |
| 250 | 13.0458 | 82.3 | 23.9 | 20.1 | 19.723 |
| 300 | 13.0626 | 81.1 | 26.9 | 22.4 | 21.108 |
| 350 | 13.0807 | 79.9 | 29.2 | 23.9 | 22.071 |
| 400 | 13.1004 | 78.7 | 31.0 | 25.1 | 22.768 |
| 450 | 13.1214 | 77.5 | 32.7 | 25.9 | 23.291 |
| 500 | 13.1436 | 76.2 | 34.1 | 26.5 | 23.696 |
| 600 | 13.1902 | 73.6 | 36.8 | 27.3 | 24.291 |
| 700 | 13.2405 | 70.9 | 39.4 | 27.8 | 24.724 |
| 800 | 13.2942 | 68.1 | 42.0 | 28.2 | 25.076 |
| 900 | 13.3521 | 65.2 | 44.8 | 28.4 | 25.392 |
| 1000 | 13.4142 | 62.3 | 48.0 | 28.6 | 25.698 |

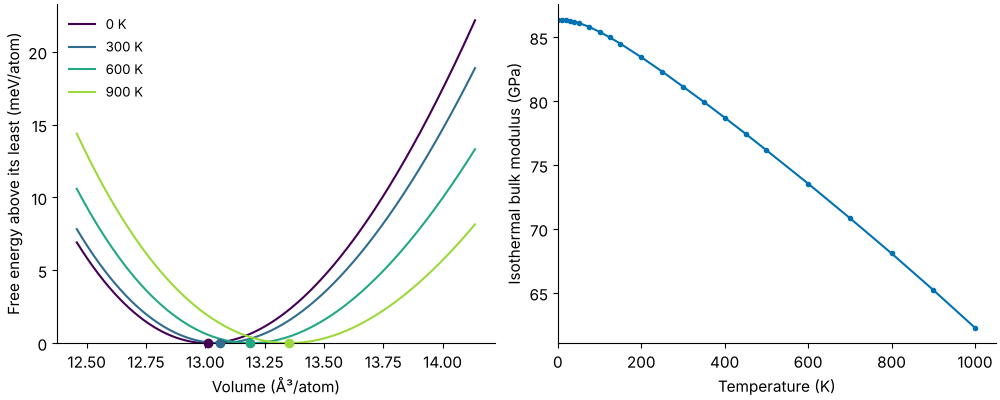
The fitted quasi-harmonic free energy of F1 against volume, each curve measured from its own lowest value, with a dot on each minimum that lies inside the range (left). The bulk modulus is the curvature at the minimum (right).

#### Error bars

The first-order calculation was repeated with a supercell of 1260 atoms, a mesh of 6×4×4 and strains of ±1.0%. Its lowest mode is 0.55 THz. At 300 K the two runs give the following.

| Run | α along a (10⁻⁶/K) | along b | along c | α volume | γ = αBV/Cv | Static B (GPa) | Cp (J/(K mol of atoms)) | Entropy (J/(K mol of atoms)) |
| --- | --- | --- | --- | --- | --- | --- | --- | --- |
| Main | 14.10 | 6.38 | 2.46 | 22.38 | 0.74 | 88.87 | 21.01 | 23.53 |
| Repeated | 12.36 | 7.00 | 2.95 | 21.63 | 0.71 | 88.75 | 20.99 | 23.54 |

The fit over volume was repeated without an outer volume.

| Fit | B (GPa) | α volume (10⁻⁶/K) |
| --- | --- | --- |
| All volumes | 81.14 | 26.87 |
| Without the smallest | 82.26 | 26.52 |
| Without the largest | 80.78 | 27.05 |

The potential was tested against r²SCAN+rVV10 in a cell of 60 atoms of F1, at rest and with every atom moved at random by about 0.06 Å along each axis, one way and then the opposite way. The part of the forces that changes sign is harmonic, and the part that keeps its sign is anharmonic.

| Part | DFT's rms force (eV/Å) | The potential's over DFT's, by least squares | Rms miss |
| --- | --- | --- | --- |
| Harmonic | 0.8878 | 1.00 | 4% |
| Anharmonic | 0.2116 | 1.00 | 3% |

Scaling each set of constants to match DFT gives a further row. The expansion goes as the cubic constants over the square of the harmonic ones, γ as their plain ratio, B as the harmonic ones, and the entropy as −1.5R times their logarithm.

| Value | Source | Arithmetic | Change |
| --- | --- | --- | --- |
| Volume expansion, first order (10⁻⁶/K) | supercell, mesh and strain | 21.63 − 22.38 | −0.75 |
| Volume expansion, first order (10⁻⁶/K) | the two theories | 26.87 − 22.38 | 4.49 |
| Volume expansion, first order (10⁻⁶/K) | the overall force ratio to DFT | 22.38 × (1.00²/1.00 − 1) | 0.00 |
| Volume expansion, quasi-harmonic over volume (10⁻⁶/K) | the two theories | 22.38 − 26.87 | −4.49 |
| Volume expansion, quasi-harmonic over volume (10⁻⁶/K) | the fit's range | 26.52 − 26.87 | −0.35 |
| Volume expansion, quasi-harmonic over volume (10⁻⁶/K) | the overall force ratio to DFT | 26.87 × (1.00²/1.00 − 1) | 0.00 |
| Grüneisen parameter, αBV/Cv | supercell, mesh and strain | 0.71 − 0.74 | −0.03 |
| Grüneisen parameter, αBV/Cv | the two theories | 4.49 × 0.0331, which is BV/Cv in 10⁶ K | 0.15 |
| Grüneisen parameter, αBV/Cv | the overall force ratio to DFT | 0.74 × (1.00/1.00 − 1) | 0.00 |
| Cp (J/(K mol of atoms)) | supercell, mesh and strain | 20.99 − 21.01 | −0.02 |
| Cp (J/(K mol of atoms)) | the expansion's bar | 2 × 4.55/22.38 × 0.13, which is Cp − Cv | 0.05 |
| Vibrational entropy (J/(K mol of atoms)) | supercell, mesh and strain | 23.54 − 23.53 | 0.01 |
| Vibrational entropy (J/(K mol of atoms)) | the overall force ratio to DFT | 1.5R × ln 1.00 | 0.00 |
| Static bulk modulus (GPa) | supercell, mesh and strain | 88.75 − 88.87 | −0.12 |
| Static bulk modulus (GPa) | the overall force ratio to DFT | 88.87 × (1/1.00 − 1) | 0.00 |
| Bulk modulus, quasi-harmonic over volume (GPa) | the fit's range | 82.26 − 81.14 | 1.12 |
| Bulk modulus, quasi-harmonic over volume (GPa) | the overall force ratio to DFT | 81.14 × (1/1.00 − 1) | 0.00 |

A value's bar is the root of the sum of the squares of its changes, and at least one in the last place that is printed.

### The polymorph's values

| At 300 K | Value | Error bar | The bar covers |
| --- | --- | --- | --- |
| Volume expansion, first order (10⁻⁶/K) | 22.4 | ±4.6 | supercell, mesh and strain; the two theories; the overall force ratio to DFT |
| Volume expansion, quasi-harmonic over volume (10⁻⁶/K) | 26.9 | ±4.5 | the two theories; the fit's range; the overall force ratio to DFT |
| Grüneisen parameter, αBV/Cv | 0.74 | ±0.15 | supercell, mesh and strain; the two theories; the overall force ratio to DFT |
| Cp (J/(K mol of atoms)) | 21.01 | ±0.05 | supercell, mesh and strain; the expansion's bar |
| Vibrational entropy (J/(K mol of atoms)) | 23.53 | ±0.01 | supercell, mesh and strain; the overall force ratio to DFT |
| Static bulk modulus (GPa) | 88.9 | ±0.1 | supercell, mesh and strain; the overall force ratio to DFT |
| Bulk modulus, quasi-harmonic over volume (GPa) | 81.1 | ±1.1 | the fit's range; the overall force ratio to DFT |
| Cp (J/(g K)) | 0.580 | ±0.001 | supercell, mesh and strain; the expansion's bar |
| Debye temperature of the hot limit, from the mean square frequency (K) | 601 | not calculated | nothing |

The linear expansion of F1 at 300 K, to first order and in 10⁻⁶/K, is:

| Run | Along a | Along b | Along c | Least principal value | Middle | Greatest |
| --- | --- | --- | --- | --- | --- | --- |
| Main | 14.1 | 6.4 | 2.5 | 1.9 | 6.4 | 14.1 |
| Repeated with other settings | 12.4 | 7.0 | 3.0 | 2.3 | 7.0 | 12.4 |

As a test, six supercells were drawn from the harmonic phonons' own distribution of displacements, with zero-point motion. This is the rms force that the harmonic constants miss in them, as a share of the whole, at the first of 100, 300 and 600 K where it passes 40%. The test's supercell is smaller than the phonons', and has harmonic constants of its own. A large share need not shift an element's mean frequency much.

| T (K) | All atoms of F1 | F | Mg | Sc | In | Sm |
| --- | --- | --- | --- | --- | --- | --- |
| 600 | 37% | 36% | 46% | 32% | 38% | 35% |

No bar covers anharmonicity beyond the quasi-harmonic level or the functional's error. The test against DFT enters only as overall ratios of the forces in a fixed cell, and strains nothing, so the potential's error can be far over these bars, most of all in the bulk modulus. For Mg in F1 46% of the rms force isn't harmonic at 600 K, so that element's motion is rough from there. No separate long-range electric term is added to the phonons, so the splitting of longitudinal from transverse optical modes is missing at Γ and rough near it. Values above room temperature assume that the phase survives.

## Optical properties of SmMgScInF11 in polymorph F1

Values are for ordering F1-1 (C2/c) alone. It stands for 100% of this polymorph's weight at 300 K, which includes any orderings that have no DFT of their own.

#### Set-up

The cell has 60 atoms, and these vectors in Å, which fix the axes x, y and z and all fractional coordinates: a₁ = (0.0000, 6.6886, 0.0000); a₂ = (-2.0485, 0.0000, 8.7417); a₃ = (13.2297, -3.3443, -0.0409). The 4f electrons of Sm are kept in the core, so their levels, moments and transitions are left out. The ground state is that of r²SCAN+rVV10 in VASP, at 600 eV on a 3×2×2 mesh, with 456 valence electrons.

```
       N       E                     dE             d eps       ncg     rms          rms(c)
DAV:   1    -0.631883392768E+03   -0.63188E+03   -0.97732E+00  8708   0.215E+01    0.367E+00
DAV:   2    -0.631724198522E+03    0.15919E+00   -0.11964E+00  8816   0.971E+00    0.188E+00
DAV:   3    -0.631714088941E+03    0.10110E-01   -0.25946E-01  9088   0.393E+00    0.148E+00
DAV:   4    -0.631716705477E+03   -0.26165E-02   -0.45348E-02  9064   0.221E+00    0.138E+00
DAV:   5    -0.631718675513E+03   -0.19700E-02   -0.12326E-02  8888   0.125E+00    0.381E-01
DAV:   6    -0.631715970731E+03    0.27048E-02   -0.10528E-02  9024   0.966E-01    0.105E-01
DAV:   7    -0.631716052410E+03   -0.81679E-04   -0.25160E-03  9024   0.458E-01    0.855E-02
DAV:   8    -0.631716044195E+03    0.82157E-05   -0.36400E-04  7952   0.189E-01    0.209E-02
DAV:   9    -0.631716031223E+03    0.12971E-04   -0.48068E-05  4152   0.993E-02
   1 F= -.63171603E+03 E0= -.63171603E+03  d E =-.189004E-36
```

Its density was then held while many empty bands were found on other meshes. ε₂ is the sum of the squared dipoles of all the vertical transitions at each energy, broadened by Gaussians of 0.1 eV, since tetrahedra need too much memory in so large a cell. This treats electrons and holes as independent, so it has no excitons, no local fields and no transitions that need a phonon. These are the optical run's main settings.

```
ENCUT = 600
NBANDS = 449
ISMEAR = 0
SIGMA = 0.1
METAGGA = R2SCAN
LUSE_VDW = True
BPARAM = 11.95
CPARAM = 0.0093
ICHARG = 11
LOPTICS = True
OMEGAMAX = 120
NEDOS = 12001
CSHIFT = 1e-06
```

#### Convergence

On the 3×2×1 mesh VASP's real part begins with the static tensor:

```
  frequency dependent      REAL DIELECTRIC FUNCTION (independent particle, no local field effects) density-density
     E(ev)        X           Y           Z
    0.000000    2.194504    2.200611    2.240400
```

On the 4×3×2 mesh VASP's real part begins with the static tensor:

```
  frequency dependent      REAL DIELECTRIC FUNCTION (independent particle, no local field effects) density-density
     E(ev)        X           Y           Z
    0.000000    2.193311    2.200514    2.240091
```

| Mesh | Distinct points | Bands | Complete to (eV) | Least direct gap (eV) | ε₁(0) along x | Along y | Along z | Mean |
| --- | --- | --- | --- | --- | --- | --- | --- | --- |
| 3×2×1 | 4 | 464 | 29.07 | 6.335 | 2.194 | 2.201 | 2.240 | 2.212 |
| 4×3×2 | 12 | 464 | 29.06 | 6.335 | 2.193 | 2.200 | 2.240 | 2.211 |

A run is complete up to its top band's lowest level, measured from the valence top. VASP rounds the number of bands up to suit its processors, so two meshes can have unlike numbers. The finer mesh is the one used from here on. As a check, the static limit was also summed directly from the dipoles at the mesh's points, as ε = 1 + (8π e²/V) Σ w r²/ΔE, where r² is the squared dipole as a mean over x, y and z, with e² = 14.400 eV Å, V = 772.98 Å³ and w each point's weight with its spins. That gives 2.211, against 2.211 from VASP. Up to 27 eV, where both runs are complete, this sum is 2.114 on the coarser mesh and 2.114 on the finer. The table shows how this sum and the oscillator strengths build up with the transitions' energy.

| Up to (eV) | ε₁(0) so far | Electrons' worth of strength |
| --- | --- | --- |
| 7 | 1.012 | 0.31 |
| 8 | 1.070 | 2.17 |
| 9 | 1.161 | 5.88 |
| 10 | 1.289 | 12.40 |
| 11 | 1.440 | 21.71 |
| 12 | 1.556 | 30.28 |
| 13 | 1.643 | 37.84 |
| 14 | 1.697 | 43.39 |
| 16 | 1.774 | 52.98 |
| 18 | 1.840 | 63.83 |
| 20 | 1.909 | 77.73 |
| 22 | 1.970 | 92.77 |
| 24 | 2.020 | 107.67 |
| 26 | 2.078 | 127.81 |
| 28 | 2.141 | 153.31 |
| 30 | 2.166 | 165.18 |
| all | 2.211 | 196.02 |

A complete set of bands would give about the cell's 456 electrons, so 260 are missing, all in transitions above 29.06 eV. One electron's strength at the energy ΔE adds (4π e² ħ²/mV)/ΔE² = 1.78 eV²/ΔE² to the static permittivity. So the permittivity here is too low, by at most 260 × 1.78/29.06² = 0.55, and by less as far as those transitions lie higher.

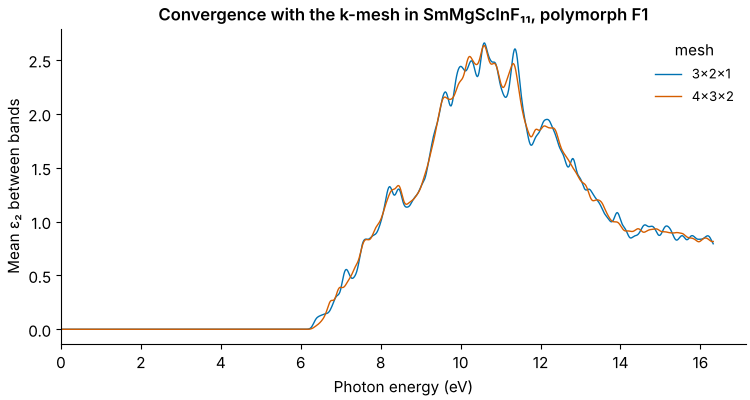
The mean ε₂ of transitions between bands on each k-mesh, as calculated, with no shift and no further smoothing.

#### The gap

The band edges were sought on the finer mesh and in a further run at the held density, at Γ and at the band edges' own points. These are VASP's levels in eV round the gap, where the edges and the least direct gap lie.

```
 k-point     1 :       0.0000    0.0000    0.0000
  band No.  band energies     occupation
    227      -1.1126      2.00000
    228      -1.0737      2.00000
    229       5.2617      0.00000
    230       6.0120      0.00000
```

So r²SCAN+rVV10 has the valence top at Γ and the conduction bottom at Γ, and its gap is 5.2617 − (-1.0737) = 6.335 eV. The least direct gap is 6.335 eV, at Γ.

A semilocal functional tends to make gaps too narrow, so the levels were calculated again in the hybrid HSE06. A gap needs fewer k-points than a spectrum does. It was run at 500 eV on a 2×2×1 mesh, with the band edges' own points added at no weight where the mesh lacks them. r²SCAN was run first with the same settings and no rVV10, to give the starting orbitals and a gap to compare with.

```
 k-point     4 :       0.5000    0.5000    0.0000
  band No.  band energies     occupation
    227      -1.0645      2.00000
    228      -1.0596      2.00000
    229       5.9809      0.00000
    230       5.9989      0.00000
 k-point     1 :       0.0000    0.0000    0.0000
  band No.  band energies     occupation
    227      -1.1033      2.00000
    228      -1.0632      2.00000
    229       5.3197      0.00000
    230       6.0215      0.00000
```

Its gap is 5.3197 − (-1.0596) = 6.379 eV, and its least direct gap among these few points 6.383 eV. The hybrid then took these settings and cycles.

```
ENCUT = 500
NBANDS = 256
GGA = PE
LHFCALC = True
HFSCREEN = 0.20787
PRECFOCK = Fast
```

```
       N       E                     dE             d eps       ncg     rms          rms(c)
DAV:   1    -0.442665637381E+03   -0.44267E+03   -0.50154E+00  3876   0.139E+01    0.176E+00
DAV:   2    -0.442727384991E+03   -0.61748E-01   -0.50957E-01  4092   0.712E+00    0.136E+00
DAV:   3    -0.442722827513E+03    0.45575E-02   -0.94997E-02  3860   0.255E+00    0.106E+00
DAV:   4    -0.442720092426E+03    0.27351E-02   -0.28789E-02  3380   0.170E+00    0.790E-01
DAV:   5    -0.442718552496E+03    0.15399E-02   -0.80862E-03  2232   0.958E-01    0.604E-01
DAV:   6    -0.442717659221E+03    0.89328E-03   -0.20187E-03  1400   0.748E-01    0.450E-01
DAV:   7    -0.442717236742E+03    0.42248E-03   -0.15164E-03  1360   0.595E-01
   1 F= -.44271724E+03 E0= -.44271724E+03  d E =-.509396E-13
```

These are its levels at every point that was run.

```
 k-point     1 :       0.0000    0.0000    0.0000
  band No.  band energies     occupation
    227      -2.2039      2.00000
    228      -2.1795      2.00000
    229       5.6800      0.00000
    230       6.5705      0.00000
 k-point     2 :       0.5000    0.0000    0.0000
  band No.  band energies     occupation
    227      -2.2420      2.00000
    228      -2.2343      2.00000
    229       6.4356      0.00000
    230       6.4393      0.00000
 k-point     3 :       0.0000    0.5000    0.0000
  band No.  band energies     occupation
    227      -2.1936      2.00000
    228      -2.1934      2.00000
    229       6.1502      0.00000
    230       6.1502      0.00000
 k-point     4 :       0.5000    0.5000    0.0000
  band No.  band energies     occupation
    227      -2.1845      2.00000
    228      -2.1786      2.00000
    229       6.5326      0.00000
    230       6.5434      0.00000
```

The valence top lies at (0.5, 0.5, 0) and the conduction bottom at Γ, so the gap is 5.6800 − (-2.1786) = 7.859 eV. Among these points the least direct gap is 7.859 eV, at Γ. At the same settings the hybrid thus changes the gap by +1.479 eV. Those settings, with no rVV10, a lower cutoff and fewer points, take the gap from r²SCAN+rVV10's 6.335 to 6.379 eV, which no error bar here covers. Against the gap of the spectrum's own bands, HSE06's lies 7.8586 − 6.3354 = 1.5232 eV higher. Moving all their empty levels up by that puts their least direct gap at 6.335 + 1.523 = 7.86 eV.

For an error bar both were run again on a 2×1×1 mesh. First r²SCAN, then HSE06:

```
 k-point     1 :       0.0000    0.0000    0.0000
  band No.  band energies     occupation
    227      -1.1022      2.00000
    228      -1.0626      2.00000
    229       5.3193      0.00000
    230       6.0223      0.00000
```

```
 k-point     1 :       0.0000    0.0000    0.0000
  band No.  band energies     occupation
    227      -2.2036      2.00000
    228      -2.1797      2.00000
    229       5.6834      0.00000
    230       6.5727      0.00000
```

Here the gaps are 5.3193 − (-1.0626) = 6.382 eV and 5.6834 − (-2.1797) = 7.863 eV, so the hybrid's change is +1.481 eV. HSE06's gaps on the two meshes differ by |7.8586 − 7.8631| = 0.0045 eV.

Spin–orbit coupling was left out, since no p, d or f shell of arsenic or a heavier element makes up 5% of either band edge.

#### Which transitions are allowed

A transition's oscillator strength along an axis is f = ΔE |r|² / (ħ²/2m), with r the dipole between its two states, read from VASP's file WAVEDER. It is added up over degenerate levels, for one spin. ħ²/2m is 3.810 eV Å². Here and below, physical constants are CODATA's. V1 is the highest filled band and C1 the lowest empty one. Here a transition counts as allowed if f reaches 0.05 along some axis, as forbidden if it stays under 0.001, and as weak in between. These are the lowest at the points of the further run, among those from at most the 11 highest filled bands to at most the 7 lowest empty ones, with r²SCAN+rVV10's own energies.

At Γ:

| ΔE (eV) | From | To | r² along x, y, z (Å²) | f along x | f along y | f along z | Kind |
| --- | --- | --- | --- | --- | --- | --- | --- |
| 6.335 | V1 (F p 99%) | C1 (In s 62%, F p 17% and F s 13%) | 0.0000, 0.0000, 0.0000 | 0.0000 | 0.0000 | 0.0000 | forbidden |
| 6.374 | V2 (F p 99%) | C1 (In s 62%, F p 17% and F s 13%) | 0.1229, 0.0000, 0.0004 | 0.2056 | 0.0000 | 0.0006 | allowed |
| 6.395 | V3 (F p 98%) | C1 (In s 62%, F p 17% and F s 13%) | 0.0000, 0.0433, 0.0000 | 0.0000 | 0.0727 | 0.0000 | allowed |
| 6.408 | V4 (F p 99%) | C1 (In s 62%, F p 17% and F s 13%) | 0.0000, 0.0000, 0.0000 | 0.0000 | 0.0000 | 0.0000 | forbidden |
| 6.440 | V5 (F p 99%) | C1 (In s 62%, F p 17% and F s 13%) | 0.0000, 0.0000, 0.0000 | 0.0000 | 0.0000 | 0.0000 | forbidden |
| 6.447 | V6 (F p 98%) | C1 (In s 62%, F p 17% and F s 13%) | 0.0000, 0.0000, 0.0000 | 0.0000 | 0.0000 | 0.0000 | forbidden |
| 6.506 | V7 (F p 98%) | C1 (In s 62%, F p 17% and F s 13%) | 0.0000, 0.1635, 0.0000 | 0.0000 | 0.2791 | 0.0000 | allowed |
| 6.521 | V8 (F p 98%) | C1 (In s 62%, F p 17% and F s 13%) | 0.0000, 0.0000, 0.0000 | 0.0000 | 0.0000 | 0.0000 | forbidden |
| 6.537 | V9 (F p 99%) | C1 (In s 62%, F p 17% and F s 13%) | 0.0187, 0.0000, 0.0061 | 0.0320 | 0.0000 | 0.0105 | weak |
| 6.576 | V10 (F p 99%) | C1 (In s 62%, F p 17% and F s 13%) | 0.0000, 0.0000, 0.0000 | 0.0000 | 0.0000 | 0.0000 | forbidden |
| 7.086 | V1 (F p 99%) | C2 (Sc d 84%) | 0.0000, 0.0000, 0.0000 | 0.0000 | 0.0000 | 0.0000 | forbidden |
| 7.108 | V1 (F p 99%) | C3 (Sc d 88%) | 0.0000, 0.0000, 0.0000 | 0.0000 | 0.0000 | 0.0000 | forbidden |

The lowest transition, at Γ, goes from F p 99% to In s 62%, F p 17% and F s 13%. It is forbidden. The lowest allowed one at the points listed lies 0.039 eV higher, at Γ.

#### The spectrum

These are rows of VASP's imaginary part, every 0.1 eV and then every 0.5, on the 4×3×2 mesh, from just under the gap, before any shift.

```
  frequency dependent IMAGINARY DIELECTRIC FUNCTION (independent particle, no local field effects) density-density
     E(ev)      X         Y         Z
    6.100000    0.000023    0.000003    0.000000
    6.200000    0.002071    0.000392    0.000009
    6.300000    0.025833    0.008886    0.000243
    6.400000    0.053225    0.050380    0.002217
    6.500000    0.066891    0.125214    0.010677
    6.600000    0.196053    0.151736    0.038519
    6.700000    0.287061    0.303041    0.099833
    6.800000    0.308029    0.338733    0.142247
    6.900000    0.443839    0.343832    0.195454
    7.000000    0.455229    0.365589    0.355052
    7.100000    0.468241    0.315541    0.417298
    7.200000    0.558758    0.359213    0.459000
    7.300000    0.634801    0.324086    0.623164
    7.400000    0.665269    0.322934    0.824089
    7.500000    0.795993    0.363213    0.996922
    7.600000    0.918629    0.441847    1.107221
    7.700000    0.857359    0.500322    1.128232
    7.800000    0.871548    0.570233    1.198223
    7.900000    0.891394    0.706928    1.272717
    8.000000    0.937366    0.804744    1.308317
    8.100000    1.067394    0.895343    1.425036
    8.200000    1.178070    1.149575    1.392450
    8.300000    1.267408    1.375243    1.233816
    8.400000    1.353074    1.279545    1.326126
    8.500000    1.279226    1.270847    1.332532
    8.600000    1.147045    1.256157    1.132907
    8.700000    1.154668    1.236215    1.131572
    8.800000    1.188888    1.217848    1.194195
    8.900000    1.174189    1.333631    1.223464
    9.000000    1.182555    1.477322    1.272206
    9.100000    1.287385    1.541594    1.463606
    9.200000    1.350539    1.557705    1.759239
    9.300000    1.436192    1.593381    2.100714
    9.400000    1.570705    1.507847    2.573401
    9.500000    1.730861    1.505832    2.968731
    9.600000    1.793436    1.544555    3.125879
    9.700000    1.767493    1.569588    3.075926
    9.800000    1.780846    1.779252    2.886873
    9.900000    1.862142    2.011736    2.821332
   10.000000    1.939098    2.123300    2.856205
   10.100000    2.052207    2.239968    2.861983
   10.200000    2.213532    2.245690    3.093437
   10.300000    2.254791    2.053260    3.198052
   10.400000    2.360933    2.047433    2.977531
   10.500000    2.398495    2.460920    2.786035
   10.600000    2.313232    3.041689    2.544694
   10.700000    2.191991    3.111043    2.240015
   10.800000    2.068814    3.134420    2.169546
   10.900000    2.052588    3.150071    2.099195
   11.000000    2.097027    2.791102    1.978944
   11.100000    2.252081    2.543226    1.990862
   11.200000    2.379582    2.671940    2.060943
   11.300000    2.451204    2.776814    2.157105
   11.400000    2.446034    2.532617    2.100135
   11.500000    2.252274    2.184662    1.918985
   11.600000    2.049127    1.961617    1.799968
   11.700000    1.871018    1.881147    1.722649
   11.800000    1.861280    1.905872    1.645475
   11.900000    1.842787    1.995766    1.726968
   12.000000    1.804443    1.942252    1.805179
   12.100000    1.877798    1.963962    1.817284
   12.200000    1.906101    1.959713    1.746323
   12.300000    1.916603    1.947868    1.747152
   12.400000    1.834627    1.973498    1.661479
   12.500000    1.731787    1.887161    1.484748
   12.600000    1.770264    1.723493    1.384441
   12.700000    1.756976    1.661988    1.303071
   12.800000    1.691868    1.593591    1.244692
   12.900000    1.559295    1.543841    1.225297
   13.000000    1.473026    1.465560    1.188800
   13.100000    1.433883    1.442137    1.164799
   13.200000    1.358865    1.352258    1.122248
   13.300000    1.302089    1.256278    1.037941
   13.400000    1.302443    1.252619    1.036915
   13.500000    1.248355    1.234720    1.080530
   13.600000    1.114449    1.218626    1.046295
   13.700000    1.026616    1.149124    0.966295
   13.800000    1.005582    1.063135    0.939916
   13.900000    0.949268    1.070263    0.973084
   14.000000    0.871485    1.063155    0.959133
   14.100000    0.829650    1.015042    0.898953
   14.200000    0.821821    1.002574    0.900711
   14.300000    0.802263    0.993438    0.928147
   14.400000    0.837205    0.996370    0.960560
   14.500000    0.883905    0.973790    0.907462
   14.600000    0.858294    0.975252    0.871335
   14.700000    0.839752    1.000750    0.919534
   14.800000    0.857827    1.006187    0.924909
   14.900000    0.914695    0.976367    0.903894
   15.000000    0.908351    0.982450    0.844852
   15.100000    0.884410    0.989478    0.841470
   15.200000    0.871371    1.001137    0.817110
   15.300000    0.886166    1.005490    0.787620
   15.400000    0.900816    1.027352    0.768109
   15.500000    0.893807    1.030345    0.755082
   15.600000    0.885402    1.008022    0.740264
   15.700000    0.889869    0.962081    0.697987
   15.800000    0.887384    0.962896    0.686155
   15.900000    0.846499    0.932004    0.690406
   16.000000    0.871919    0.889108    0.693920
   16.100000    0.955006    0.883604    0.695825
   16.200000    0.947824    0.862647    0.697492
   16.300000    0.898675    0.854297    0.691546
   16.500000    0.937201    0.819431    0.692401
   17.000000    0.988480    0.884145    0.871395
   17.500000    0.974161    0.874090    0.915039
   18.000000    1.011286    0.943975    0.929726
   18.500000    0.959133    0.944022    0.956322
   19.000000    1.069541    0.989751    1.122379
   19.500000    1.018511    0.960055    1.170044
   20.000000    1.057902    1.069808    1.114258
   20.500000    1.025472    0.983507    1.077738
   21.000000    1.051832    0.970021    1.048577
   21.500000    1.033655    0.943989    0.968929
   22.000000    0.946834    0.862395    0.988690
   22.500000    0.840700    0.920478    0.949013
   23.000000    0.901414    0.936997    0.955069
```

Every transition under 30 eV was moved up by the 1.523 eV that brings the gap to HSE06's, with its dipole kept, and ε₁ was found again. That takes the mean static permittivity from 2.21 to 2.09, with principal values from 2.07 to 2.11.

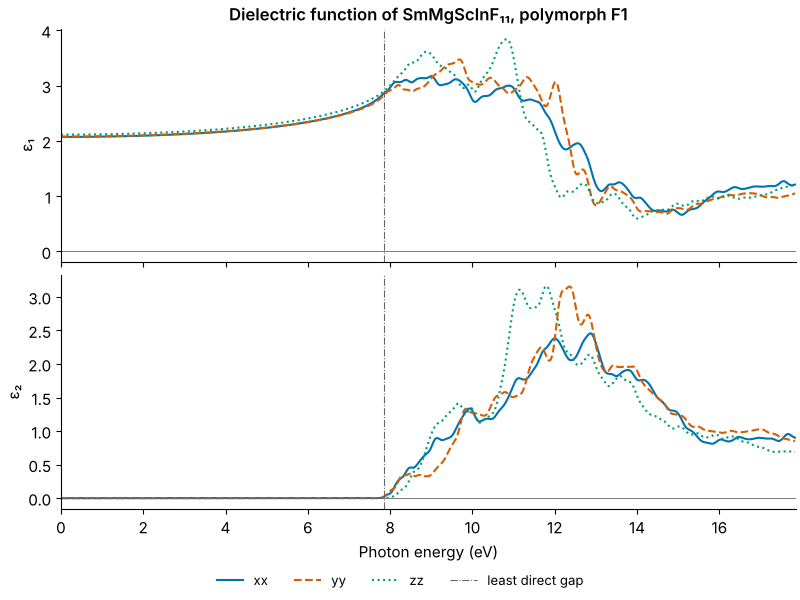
The real (top) and imaginary (bottom) diagonal parts of the dielectric tensor from independent transitions in r²SCAN+rVV10, moved up by 1.52 eV to HSE06's gap, smoothed by 0.05 eV.

The table gives the tensor that results, in the axes above, each value as a mean over 0.02 eV. The complex index is n + ik = √ε, the absorption coefficient is α = 4πk/λ, and the reflectance face on is |(√ε − 1)/(√ε + 1)|². In the table n, k and α are those of the mean of the tensor's diagonal, and R is the mean over its three principal polarisations.

| Energy (eV) | ε₁ xx | ε₁ yy | ε₁ zz | ε₁ xz | ε₂ xx | ε₂ yy | ε₂ zz | ε₂ xz | n | k | α (1/µm) | R (%) |
| --- | --- | --- | --- | --- | --- | --- | --- | --- | --- | --- | --- | --- |
| 0.0 | 2.07 | 2.08 | 2.11 | 0.01 | 0.00 | 0.00 | 0.00 | 0.00 | 1.445 | 0.000 | 0.00 | 3.3 |
| 0.5 | 2.07 | 2.08 | 2.11 | 0.01 | 0.00 | 0.00 | 0.00 | 0.00 | 1.445 | 0.000 | 0.00 | 3.3 |
| 1.0 | 2.08 | 2.08 | 2.12 | 0.01 | 0.00 | 0.00 | 0.00 | 0.00 | 1.447 | 0.000 | 0.00 | 3.3 |
| 1.5 | 2.08 | 2.09 | 2.13 | 0.01 | 0.00 | 0.00 | 0.00 | 0.00 | 1.449 | 0.000 | 0.00 | 3.4 |
| 2.0 | 2.09 | 2.10 | 2.14 | 0.01 | 0.00 | 0.00 | 0.00 | 0.00 | 1.453 | 0.000 | 0.00 | 3.4 |
| 2.5 | 2.11 | 2.11 | 2.15 | 0.01 | 0.00 | 0.00 | 0.00 | 0.00 | 1.457 | 0.000 | 0.00 | 3.5 |
| 3.0 | 2.12 | 2.13 | 2.17 | 0.01 | 0.00 | 0.00 | 0.00 | 0.00 | 1.463 | 0.000 | 0.00 | 3.5 |
| 3.5 | 2.14 | 2.15 | 2.19 | 0.01 | 0.00 | 0.00 | 0.00 | 0.00 | 1.470 | 0.000 | 0.00 | 3.6 |
| 4.0 | 2.17 | 2.17 | 2.22 | 0.01 | 0.00 | 0.00 | 0.00 | 0.00 | 1.479 | 0.000 | 0.00 | 3.7 |
| 4.5 | 2.20 | 2.20 | 2.25 | 0.01 | 0.00 | 0.00 | 0.00 | 0.00 | 1.489 | 0.000 | 0.00 | 3.9 |
| 5.0 | 2.24 | 2.24 | 2.29 | 0.01 | 0.00 | 0.00 | 0.00 | 0.00 | 1.502 | 0.000 | 0.00 | 4.0 |
| 5.5 | 2.28 | 2.28 | 2.34 | 0.02 | 0.00 | 0.00 | 0.00 | 0.00 | 1.518 | 0.000 | 0.00 | 4.2 |
| 6.0 | 2.34 | 2.34 | 2.40 | 0.02 | 0.00 | 0.00 | 0.00 | 0.00 | 1.537 | 0.000 | 0.00 | 4.5 |
| 6.5 | 2.41 | 2.41 | 2.48 | 0.02 | 0.00 | 0.00 | 0.00 | 0.00 | 1.561 | 0.000 | 0.00 | 4.8 |
| 6.9 | 2.49 | 2.48 | 2.56 | 0.02 | 0.00 | 0.00 | 0.00 | 0.00 | 1.585 | 0.000 | 0.00 | 5.1 |
| 7.0 | 2.51 | 2.50 | 2.59 | 0.03 | 0.00 | 0.00 | 0.00 | 0.00 | 1.592 | 0.000 | 0.00 | 5.2 |
| 7.1 | 2.54 | 2.53 | 2.61 | 0.03 | 0.00 | 0.00 | 0.00 | 0.00 | 1.600 | 0.000 | 0.00 | 5.3 |
| 7.2 | 2.56 | 2.55 | 2.64 | 0.03 | 0.00 | 0.00 | 0.00 | 0.00 | 1.608 | 0.000 | 0.00 | 5.4 |
| 7.3 | 2.59 | 2.58 | 2.67 | 0.03 | 0.00 | 0.00 | 0.00 | 0.00 | 1.617 | 0.000 | 0.00 | 5.6 |
| 7.4 | 2.63 | 2.61 | 2.70 | 0.03 | 0.00 | 0.00 | 0.00 | 0.00 | 1.626 | 0.000 | 0.00 | 5.7 |
| 7.5 | 2.66 | 2.64 | 2.74 | 0.03 | 0.00 | 0.00 | 0.00 | 0.00 | 1.637 | 0.000 | 0.00 | 5.8 |
| 7.6 | 2.70 | 2.68 | 2.78 | 0.03 | 0.00 | 0.00 | 0.00 | 0.00 | 1.649 | 0.000 | 0.00 | 6.0 |
| 7.7 | 2.76 | 2.73 | 2.82 | 0.03 | 0.00 | 0.00 | 0.00 | 0.00 | 1.663 | 0.000 | 0.00 | 6.2 |
| 7.8 | 2.83 | 2.79 | 2.87 | 0.03 | 0.00 | 0.00 | 0.00 | 0.00 | 1.682 | 0.000 | 0.00 | 6.5 |
| 7.9 | 2.88 | 2.87 | 2.93 | 0.03 | 0.05 | 0.04 | 0.00 | 0.00 | 1.701 | 0.009 | 0.70 | 6.7 |
| 8.0 | 2.96 | 2.92 | 3.00 | 0.02 | 0.06 | 0.12 | 0.01 | -0.01 | 1.720 | 0.018 | 1.42 | 7.0 |
| 8.1 | 3.07 | 2.94 | 3.08 | 0.01 | 0.16 | 0.14 | 0.03 | -0.03 | 1.742 | 0.031 | 2.57 | 7.3 |
| 8.2 | 3.06 | 3.04 | 3.17 | 0.03 | 0.28 | 0.25 | 0.08 | -0.06 | 1.759 | 0.057 | 4.77 | 7.6 |
| 8.3 | 3.07 | 2.93 | 3.23 | 0.07 | 0.30 | 0.37 | 0.14 | -0.07 | 1.756 | 0.076 | 6.42 | 7.6 |
| 8.4 | 3.12 | 2.94 | 3.34 | 0.09 | 0.41 | 0.33 | 0.17 | -0.09 | 1.772 | 0.086 | 7.33 | 7.9 |
| 8.5 | 3.04 | 2.89 | 3.43 | 0.18 | 0.47 | 0.38 | 0.32 | -0.09 | 1.769 | 0.110 | 9.44 | 7.9 |
| 8.6 | 3.10 | 2.92 | 3.40 | 0.24 | 0.45 | 0.31 | 0.42 | -0.02 | 1.775 | 0.110 | 9.62 | 7.9 |
| 8.7 | 3.13 | 2.95 | 3.49 | 0.27 | 0.54 | 0.36 | 0.44 | 0.09 | 1.791 | 0.124 | 10.94 | 8.2 |
| 8.8 | 3.14 | 2.97 | 3.59 | 0.17 | 0.61 | 0.33 | 0.58 | 0.21 | 1.803 | 0.141 | 12.57 | 8.4 |
| 8.9 | 3.12 | 3.03 | 3.62 | 0.04 | 0.66 | 0.32 | 0.78 | 0.16 | 1.813 | 0.162 | 14.64 | 8.7 |
| 9.0 | 3.19 | 3.13 | 3.57 | 0.09 | 0.74 | 0.34 | 0.96 | 0.03 | 1.826 | 0.187 | 17.04 | 9.0 |
| 9.1 | 3.10 | 3.21 | 3.46 | 0.23 | 0.91 | 0.43 | 1.09 | 0.12 | 1.818 | 0.223 | 20.57 | 9.1 |
| 9.2 | 2.99 | 3.25 | 3.36 | 0.17 | 0.87 | 0.49 | 1.13 | 0.26 | 1.803 | 0.231 | 21.51 | 8.9 |
| 9.3 | 3.02 | 3.32 | 3.35 | 0.07 | 0.86 | 0.55 | 1.17 | 0.33 | 1.813 | 0.237 | 22.35 | 9.1 |
| 9.4 | 3.03 | 3.39 | 3.28 | -0.05 | 0.89 | 0.68 | 1.26 | 0.33 | 1.816 | 0.259 | 24.72 | 9.3 |
| 9.5 | 3.08 | 3.39 | 3.23 | -0.17 | 0.91 | 0.79 | 1.30 | 0.28 | 1.819 | 0.275 | 26.47 | 9.4 |
| 9.6 | 3.13 | 3.43 | 3.17 | -0.25 | 1.03 | 0.87 | 1.39 | 0.14 | 1.826 | 0.301 | 29.30 | 9.7 |
| 9.7 | 3.09 | 3.50 | 2.99 | -0.23 | 1.16 | 1.07 | 1.42 | 0.01 | 1.818 | 0.334 | 32.82 | 9.7 |
| 9.8 | 3.02 | 3.34 | 2.94 | -0.16 | 1.25 | 1.35 | 1.27 | -0.09 | 1.796 | 0.359 | 35.67 | 9.6 |
| 9.9 | 2.91 | 3.09 | 3.05 | -0.05 | 1.34 | 1.31 | 1.29 | -0.14 | 1.776 | 0.369 | 37.05 | 9.4 |
| 10.0 | 2.72 | 3.07 | 2.91 | 0.07 | 1.32 | 1.27 | 1.37 | -0.12 | 1.745 | 0.379 | 38.37 | 9.1 |
| 10.1 | 2.70 | 3.02 | 2.88 | 0.15 | 1.16 | 1.26 | 1.16 | -0.02 | 1.729 | 0.345 | 35.31 | 8.6 |
| 10.2 | 2.79 | 3.01 | 3.07 | 0.12 | 1.14 | 1.25 | 1.11 | 0.06 | 1.752 | 0.333 | 34.38 | 8.8 |
| 10.3 | 2.81 | 3.05 | 3.18 | 0.12 | 1.18 | 1.21 | 1.18 | 0.06 | 1.769 | 0.337 | 35.22 | 9.1 |
| 10.4 | 2.81 | 3.15 | 3.27 | 0.14 | 1.18 | 1.30 | 1.22 | 0.10 | 1.787 | 0.345 | 36.35 | 9.4 |
| 10.5 | 2.88 | 3.13 | 3.42 | 0.14 | 1.17 | 1.45 | 1.25 | 0.15 | 1.808 | 0.358 | 38.05 | 9.7 |
| 10.6 | 2.95 | 3.02 | 3.63 | 0.13 | 1.27 | 1.54 | 1.41 | 0.22 | 1.830 | 0.383 | 41.19 | 10.2 |
| 10.7 | 2.95 | 2.98 | 3.78 | 0.04 | 1.34 | 1.54 | 1.69 | 0.28 | 1.845 | 0.413 | 44.77 | 10.7 |
| 10.8 | 2.99 | 2.90 | 3.84 | -0.02 | 1.41 | 1.60 | 2.01 | 0.26 | 1.857 | 0.451 | 49.36 | 11.2 |
| 10.9 | 3.00 | 2.84 | 3.83 | -0.07 | 1.54 | 1.53 | 2.46 | 0.26 | 1.862 | 0.494 | 54.62 | 11.6 |
| 11.0 | 2.97 | 2.91 | 3.52 | -0.11 | 1.69 | 1.50 | 2.90 | 0.22 | 1.853 | 0.548 | 61.08 | 12.1 |
| 11.1 | 2.82 | 2.95 | 3.08 | -0.15 | 1.80 | 1.54 | 3.11 | 0.19 | 1.816 | 0.592 | 66.59 | 12.3 |
| 11.2 | 2.72 | 3.04 | 2.66 | -0.12 | 1.77 | 1.55 | 3.10 | 0.14 | 1.780 | 0.601 | 68.27 | 12.2 |
| 11.3 | 2.73 | 3.17 | 2.38 | -0.12 | 1.76 | 1.73 | 2.93 | 0.15 | 1.768 | 0.605 | 69.29 | 12.3 |
| 11.4 | 2.76 | 3.12 | 2.34 | -0.12 | 1.83 | 1.97 | 2.81 | 0.13 | 1.769 | 0.623 | 72.03 | 12.4 |
| 11.5 | 2.72 | 3.00 | 2.26 | -0.14 | 1.93 | 2.10 | 2.85 | 0.15 | 1.756 | 0.653 | 76.14 | 12.7 |
| 11.6 | 2.72 | 2.89 | 2.20 | -0.13 | 2.02 | 2.21 | 2.84 | 0.06 | 1.748 | 0.674 | 79.28 | 12.9 |
| 11.7 | 2.61 | 2.69 | 2.14 | -0.03 | 2.20 | 2.27 | 3.04 | 0.14 | 1.733 | 0.723 | 85.68 | 13.4 |
| 11.8 | 2.47 | 2.59 | 1.74 | -0.15 | 2.23 | 2.10 | 3.21 | 0.25 | 1.682 | 0.747 | 89.36 | 13.6 |
| 11.9 | 2.38 | 2.81 | 1.35 | -0.24 | 2.33 | 2.01 | 3.03 | 0.12 | 1.654 | 0.744 | 89.69 | 13.7 |
| 12.0 | 2.18 | 3.12 | 1.18 | -0.12 | 2.40 | 2.32 | 2.81 | 0.10 | 1.654 | 0.759 | 92.30 | 14.1 |
| 12.1 | 1.98 | 2.96 | 1.00 | -0.19 | 2.34 | 2.94 | 2.62 | 0.24 | 1.623 | 0.811 | 99.45 | 14.6 |
| 12.2 | 1.86 | 2.44 | 0.96 | -0.36 | 2.22 | 3.12 | 2.29 | 0.18 | 1.556 | 0.817 | 101.03 | 14.2 |
| 12.3 | 1.84 | 2.16 | 1.11 | -0.35 | 2.09 | 3.12 | 2.17 | 0.02 | 1.532 | 0.803 | 100.16 | 13.5 |
| 12.4 | 1.90 | 1.77 | 1.07 | -0.28 | 2.05 | 3.19 | 2.14 | 0.00 | 1.501 | 0.819 | 102.89 | 13.5 |
| 12.5 | 1.95 | 1.37 | 1.10 | -0.31 | 2.09 | 2.89 | 2.00 | 0.01 | 1.454 | 0.800 | 101.34 | 13.0 |
| 12.6 | 1.97 | 1.42 | 1.20 | -0.32 | 2.21 | 2.56 | 1.98 | -0.06 | 1.457 | 0.771 | 98.46 | 12.4 |
| 12.7 | 1.84 | 1.52 | 1.23 | -0.29 | 2.35 | 2.63 | 2.03 | -0.12 | 1.470 | 0.794 | 102.26 | 12.8 |
| 12.8 | 1.69 | 1.30 | 1.18 | -0.25 | 2.43 | 2.77 | 2.14 | -0.18 | 1.450 | 0.844 | 109.44 | 13.7 |
| 12.9 | 1.42 | 0.93 | 0.97 | -0.15 | 2.48 | 2.62 | 2.13 | -0.16 | 1.371 | 0.879 | 114.89 | 14.3 |
| 13.0 | 1.19 | 0.81 | 0.86 | -0.16 | 2.31 | 2.26 | 1.96 | -0.07 | 1.290 | 0.844 | 111.17 | 13.5 |
| 13.1 | 1.08 | 0.90 | 0.89 | -0.25 | 2.11 | 2.00 | 1.82 | -0.12 | 1.255 | 0.787 | 104.52 | 12.1 |
| 13.2 | 1.11 | 1.03 | 0.89 | -0.21 | 1.90 | 1.89 | 1.75 | -0.24 | 1.249 | 0.741 | 99.07 | 11.0 |
| 13.3 | 1.22 | 1.18 | 0.96 | -0.09 | 1.84 | 1.87 | 1.65 | -0.24 | 1.270 | 0.704 | 94.88 | 10.1 |
| 13.4 | 1.21 | 1.17 | 1.06 | -0.03 | 1.86 | 2.00 | 1.70 | -0.17 | 1.289 | 0.719 | 97.62 | 10.4 |
| 13.5 | 1.23 | 1.10 | 1.03 | -0.05 | 1.80 | 1.95 | 1.79 | -0.09 | 1.282 | 0.721 | 98.64 | 10.5 |
| 13.6 | 1.26 | 1.09 | 0.92 | -0.14 | 1.86 | 1.96 | 1.83 | -0.10 | 1.278 | 0.737 | 101.63 | 10.9 |
| 13.7 | 1.19 | 1.05 | 0.82 | -0.16 | 1.90 | 1.96 | 1.76 | -0.18 | 1.256 | 0.746 | 103.64 | 11.1 |
| 13.8 | 1.10 | 0.99 | 0.79 | -0.11 | 1.92 | 1.95 | 1.74 | -0.24 | 1.238 | 0.755 | 105.63 | 11.3 |
| 13.9 | 0.98 | 0.93 | 0.65 | -0.04 | 1.86 | 1.97 | 1.70 | -0.25 | 1.200 | 0.768 | 108.25 | 11.6 |
| 14.0 | 0.97 | 0.77 | 0.58 | -0.01 | 1.75 | 1.92 | 1.52 | -0.22 | 1.154 | 0.748 | 106.16 | 11.3 |
| 14.1 | 0.98 | 0.71 | 0.62 | 0.04 | 1.76 | 1.75 | 1.40 | -0.23 | 1.136 | 0.721 | 103.05 | 10.6 |
| 14.2 | 0.89 | 0.74 | 0.64 | 0.07 | 1.76 | 1.67 | 1.32 | -0.16 | 1.121 | 0.707 | 101.73 | 10.3 |
| 14.3 | 0.80 | 0.72 | 0.70 | 0.04 | 1.70 | 1.61 | 1.25 | -0.15 | 1.102 | 0.689 | 99.89 | 9.9 |
| 14.4 | 0.73 | 0.72 | 0.74 | 0.06 | 1.59 | 1.56 | 1.23 | -0.18 | 1.088 | 0.672 | 98.05 | 9.5 |
| 14.5 | 0.74 | 0.71 | 0.74 | 0.13 | 1.49 | 1.49 | 1.20 | -0.15 | 1.073 | 0.650 | 95.51 | 9.1 |
| 14.6 | 0.74 | 0.72 | 0.76 | 0.13 | 1.45 | 1.45 | 1.17 | -0.07 | 1.068 | 0.634 | 93.89 | 8.7 |
| 14.7 | 0.71 | 0.67 | 0.75 | 0.09 | 1.38 | 1.38 | 1.14 | -0.05 | 1.046 | 0.621 | 92.45 | 8.5 |
| 14.8 | 0.75 | 0.72 | 0.77 | 0.07 | 1.30 | 1.26 | 1.05 | -0.04 | 1.040 | 0.579 | 86.80 | 7.5 |
| 14.9 | 0.76 | 0.78 | 0.86 | 0.06 | 1.31 | 1.25 | 1.03 | -0.05 | 1.057 | 0.567 | 85.61 | 7.2 |
| 15.0 | 0.69 | 0.79 | 0.87 | 0.08 | 1.27 | 1.24 | 1.07 | -0.05 | 1.052 | 0.568 | 86.41 | 7.3 |
| 15.1 | 0.65 | 0.77 | 0.83 | 0.07 | 1.15 | 1.23 | 1.06 | -0.03 | 1.029 | 0.556 | 85.12 | 7.1 |
| 15.2 | 0.72 | 0.75 | 0.82 | 0.07 | 1.04 | 1.17 | 0.99 | -0.04 | 1.018 | 0.523 | 80.57 | 6.3 |
| 15.3 | 0.76 | 0.78 | 0.89 | 0.08 | 1.01 | 1.07 | 0.94 | -0.01 | 1.026 | 0.491 | 76.20 | 5.6 |
| 15.4 | 0.77 | 0.86 | 0.93 | 0.07 | 0.97 | 1.06 | 0.96 | 0.00 | 1.041 | 0.479 | 74.79 | 5.3 |
| 15.5 | 0.80 | 0.86 | 0.90 | 0.06 | 0.88 | 1.07 | 0.97 | 0.03 | 1.037 | 0.470 | 73.87 | 5.1 |
| 15.6 | 0.88 | 0.87 | 0.92 | 0.03 | 0.83 | 1.03 | 0.91 | 0.02 | 1.042 | 0.443 | 70.00 | 4.5 |
| 15.7 | 0.94 | 0.91 | 0.97 | 0.05 | 0.83 | 1.01 | 0.90 | 0.01 | 1.061 | 0.430 | 68.43 | 4.3 |
| 15.8 | 0.99 | 0.93 | 0.99 | 0.04 | 0.81 | 1.00 | 0.92 | 0.03 | 1.074 | 0.423 | 67.70 | 4.1 |
| 15.9 | 1.07 | 0.96 | 0.99 | 0.02 | 0.82 | 0.99 | 0.95 | 0.04 | 1.089 | 0.424 | 68.26 | 4.1 |
| 16.0 | 1.09 | 0.97 | 0.94 | -0.01 | 0.88 | 0.98 | 0.92 | 0.04 | 1.087 | 0.427 | 69.25 | 4.2 |
| 16.1 | 1.07 | 1.01 | 0.99 | -0.01 | 0.87 | 0.97 | 0.87 | 0.01 | 1.092 | 0.413 | 67.35 | 3.9 |
| 16.2 | 1.10 | 1.03 | 1.02 | 0.01 | 0.84 | 0.99 | 0.91 | 0.01 | 1.105 | 0.414 | 68.05 | 4.0 |
| 16.3 | 1.15 | 1.02 | 0.99 | 0.00 | 0.85 | 1.01 | 0.92 | 0.03 | 1.107 | 0.418 | 69.13 | 4.1 |
| 16.4 | 1.17 | 1.01 | 0.96 | 0.00 | 0.90 | 0.98 | 0.91 | 0.03 | 1.107 | 0.421 | 69.97 | 4.1 |
| 16.5 | 1.13 | 1.04 | 0.95 | -0.03 | 0.92 | 0.98 | 0.85 | 0.04 | 1.101 | 0.416 | 69.62 | 4.0 |
| 16.6 | 1.13 | 1.05 | 0.98 | -0.05 | 0.89 | 0.99 | 0.84 | 0.02 | 1.105 | 0.410 | 68.97 | 3.9 |
| 16.7 | 1.15 | 1.06 | 0.97 | -0.05 | 0.87 | 1.00 | 0.83 | 0.00 | 1.106 | 0.407 | 68.87 | 3.9 |
| 16.8 | 1.17 | 1.05 | 0.98 | -0.05 | 0.88 | 1.01 | 0.80 | -0.01 | 1.109 | 0.403 | 68.66 | 3.8 |
| 16.9 | 1.18 | 1.05 | 1.00 | -0.04 | 0.90 | 1.02 | 0.77 | -0.02 | 1.112 | 0.403 | 69.04 | 3.8 |
| 17.0 | 1.17 | 1.02 | 1.02 | -0.03 | 0.90 | 1.03 | 0.76 | -0.01 | 1.110 | 0.403 | 69.45 | 3.8 |
| 17.1 | 1.17 | 0.98 | 1.03 | -0.04 | 0.89 | 1.02 | 0.74 | -0.01 | 1.104 | 0.400 | 69.29 | 3.8 |
| 17.2 | 1.19 | 0.98 | 1.04 | -0.04 | 0.89 | 0.97 | 0.71 | -0.02 | 1.104 | 0.387 | 67.46 | 3.6 |
| 17.3 | 1.18 | 0.99 | 1.09 | -0.02 | 0.89 | 0.97 | 0.69 | -0.02 | 1.109 | 0.382 | 66.95 | 3.5 |
| 17.4 | 1.19 | 0.97 | 1.12 | -0.03 | 0.85 | 0.94 | 0.69 | 0.01 | 1.110 | 0.374 | 65.92 | 3.4 |
| 17.5 | 1.26 | 0.98 | 1.15 | -0.06 | 0.85 | 0.90 | 0.69 | 0.00 | 1.123 | 0.362 | 64.29 | 3.3 |
| 17.6 | 1.27 | 1.01 | 1.16 | -0.07 | 0.94 | 0.89 | 0.70 | -0.03 | 1.134 | 0.372 | 66.27 | 3.4 |
| 17.7 | 1.20 | 1.01 | 1.19 | -0.06 | 0.96 | 0.87 | 0.69 | -0.05 | 1.127 | 0.373 | 66.95 | 3.4 |
| 17.8 | 1.20 | 1.05 | 1.20 | -0.05 | 0.90 | 0.85 | 0.70 | -0.06 | 1.130 | 0.361 | 65.14 | 3.2 |
| 18.0 | 1.19 | 1.06 | 1.27 | -0.04 | 0.95 | 0.83 | 0.68 | -0.04 | 1.141 | 0.360 | 65.59 | 3.2 |
| 18.5 | 1.29 | 1.09 | 1.38 | -0.05 | 0.97 | 0.90 | 0.87 | -0.09 | 1.184 | 0.385 | 72.22 | 3.8 |
| 19.0 | 1.14 | 1.11 | 1.31 | 0.04 | 0.99 | 0.88 | 0.91 | -0.13 | 1.161 | 0.399 | 76.85 | 3.9 |
| 19.5 | 1.15 | 1.07 | 1.31 | 0.06 | 1.02 | 0.96 | 0.92 | -0.06 | 1.162 | 0.416 | 82.26 | 4.2 |
| 20.0 | 1.17 | 1.13 | 1.29 | 0.13 | 0.96 | 0.95 | 0.95 | -0.05 | 1.168 | 0.408 | 82.65 | 4.1 |
| 20.5 | 1.13 | 1.09 | 1.32 | 0.06 | 1.07 | 1.00 | 1.11 | 0.08 | 1.176 | 0.450 | 93.55 | 4.8 |
| 21.0 | 1.11 | 1.14 | 1.15 | -0.03 | 1.02 | 0.95 | 1.17 | -0.01 | 1.157 | 0.452 | 96.25 | 4.7 |
| 21.5 | 1.05 | 1.06 | 1.00 | 0.00 | 1.06 | 1.06 | 1.12 | -0.03 | 1.124 | 0.480 | 104.55 | 5.2 |
| 22.0 | 1.03 | 0.91 | 1.00 | 0.03 | 1.02 | 1.00 | 1.07 | -0.02 | 1.096 | 0.469 | 104.57 | 5.0 |
| 22.5 | 1.05 | 0.97 | 0.92 | 0.03 | 1.03 | 0.97 | 1.06 | 0.01 | 1.093 | 0.466 | 106.26 | 4.9 |
| 23.0 | 0.92 | 0.90 | 0.91 | 0.01 | 1.04 | 0.95 | 0.97 | -0.01 | 1.061 | 0.464 | 108.19 | 4.9 |
| 23.5 | 0.87 | 0.95 | 0.97 | 0.04 | 0.95 | 0.86 | 0.98 | -0.05 | 1.060 | 0.439 | 104.52 | 4.4 |
| 24.0 | 0.91 | 0.93 | 0.85 | 0.07 | 0.84 | 0.91 | 0.96 | 0.00 | 1.041 | 0.434 | 105.53 | 4.4 |
| 24.5 | 0.95 | 0.93 | 0.91 | 0.06 | 0.90 | 0.94 | 0.95 | 0.02 | 1.058 | 0.439 | 109.00 | 4.4 |
| 25.0 | 0.90 | 0.92 | 0.90 | 0.05 | 0.90 | 0.92 | 0.97 | 0.01 | 1.049 | 0.443 | 112.24 | 4.5 |

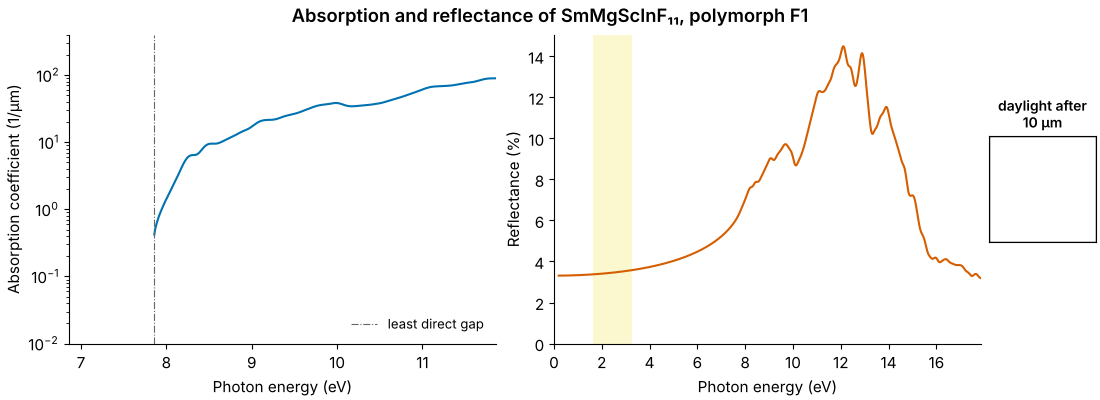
The absorption coefficient of the mean permittivity (left), and the reflectance face on as a mean over polarisations, smoothed by 0.05 eV (middle), moved up by 1.52 eV to HSE06's gap. Yellow marks the visible range. The square is the colour of daylight after 10 µm of the crystal, with no loss to reflection.

Daylight that has passed 10 µm of the crystal has the CIELAB coordinates L* 100, a* 0, b* 0, which is colourless. With no shift it has L* 100, a* 0, b* 0, which is colourless. Daylight and the eye are the CIE's standards, D65 and the observer of 1931.

These are the most prominent peaks of the mean ε₂ between bands below 18 eV, after smoothing by 0.1 eV. The shares are those of the transitions within 0.25 eV of each, by the shells on which they start and end.

| Energy (eV) | ε₂ | Largest shares |
| --- | --- | --- |
| 12.12 | 2.56 | F p → Sm d 36%, F p → Sc d 32% and F p → F p 12% |

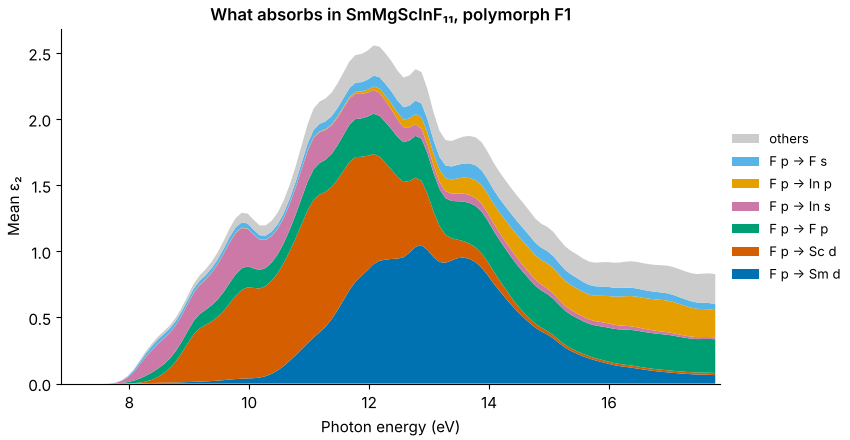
The mean ε₂, moved up by 1.52 eV to HSE06's gap, smoothed by 0.1 eV and split by the shells on which its transitions start and end. The shares are those at the coarser mesh's points, by the states' weights in the atoms' spheres.

#### Energy loss and films

A fast electron loses energy in proportion to −Im(1/ε), which peaks at a plasmon, where ε₁ passes through zero. A peak at which ε₁ stays far from zero comes from transitions between bands, and the main plasmon can lie above the range shown. Local fields, which are left out, move such peaks, and transitions above 30 eV count here only by their static part.

A free-standing film of thickness d passes the share |(1 − r²) e^(iδ) / (1 − r² e^(2iδ))|² of the light, with r = (√ε − 1)/(√ε + 1) and δ = 2π √ε d/λ. The table gives it in %, for the mean permittivity.

| Wavelength (nm) | 50 nm | 200 nm | 1000 nm |
| --- | --- | --- | --- |
| 193 | 93.6 | 91.8 | 96.7 |
| 248 | 86.5 | 85.8 | 97.9 |
| 355 | 87.3 | 89.2 | 91.5 |
| 405 | 88.9 | 87.1 | 93.8 |
| 486 | 91.1 | 95.1 | 100.0 |
| 589 | 93.3 | 100.0 | 99.4 |
| 656 | 94.4 | 98.2 | 87.9 |
| 1064 | 97.6 | 87.7 | 92.2 |
| 1550 | 98.8 | 89.2 | 97.7 |
| 2500 | 99.5 | 94.1 | 96.9 |

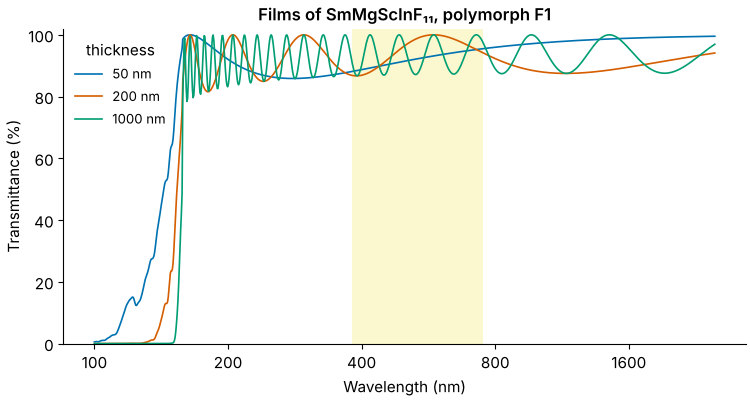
The transmittance of free-standing films of fine grains, with their interference fringes, moved up by 1.52 eV to HSE06's gap. Yellow marks the visible range.

#### Refractive index

Under the gap the principal indices are the roots of the tensor's eigenvalues, and the birefringence is the greatest less the least. The lattice's part, which lowers the index in the infrared, is left out.

| Wavelength (nm) | Least | Middle | Greatest | Mean | Birefringence |
| --- | --- | --- | --- | --- | --- |
| 193 | 1.548 | 1.549 | 1.574 | 1.557 | 0.026 |
| 248 | 1.494 | 1.497 | 1.515 | 1.502 | 0.021 |
| 355 | 1.463 | 1.466 | 1.481 | 1.470 | 0.018 |
| 405 | 1.457 | 1.460 | 1.474 | 1.464 | 0.017 |
| 486 | 1.451 | 1.454 | 1.468 | 1.458 | 0.017 |
| 589 | 1.447 | 1.450 | 1.463 | 1.453 | 0.016 |
| 656 | 1.445 | 1.448 | 1.462 | 1.452 | 0.016 |
| 1064 | 1.441 | 1.444 | 1.457 | 1.447 | 0.016 |
| 1550 | 1.440 | 1.443 | 1.456 | 1.446 | 0.016 |
| 2500 | 1.439 | 1.442 | 1.455 | 1.445 | 0.016 |
| 5000 | 1.439 | 1.441 | 1.454 | 1.445 | 0.016 |

The Abbe number is (n₅₈₉ − 1)/(n₄₈₆ − n₆₅₆) = 0.4534/0.00597 = 76. Infrared phonons and excitons, which are missing, would both lower it.

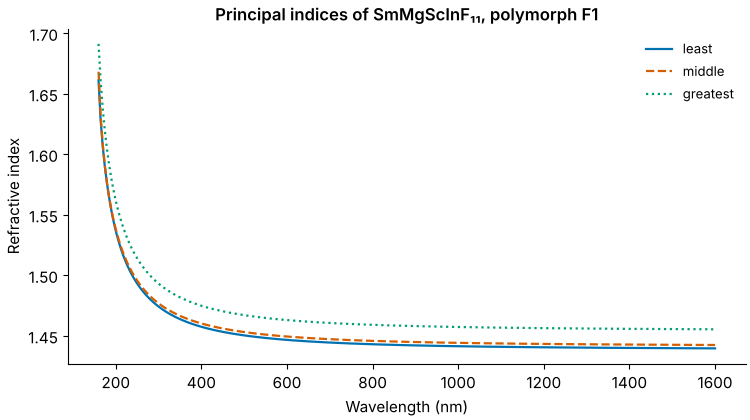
The three principal refractive indices where the crystal doesn't absorb by direct transitions, moved up by 1.52 eV to HSE06's gap. The lattice's part is left out.

Up to 5.89 eV the mean permittivity fits Sellmeier's form n² = 1.4016 + 0.6859 λ²/(λ² − 0.01217), with λ in µm, and misses by 1.3e-04 as a root mean square. From it come the group index, n − λ dn/dλ, and the dispersion of the group velocity, λ³/(2πc²) d²n/dλ². The lattice's part, which turns the dispersion negative in the infrared, is left out.

| Wavelength (nm) | Index | Group index | Dispersion (fs²/mm) |
| --- | --- | --- | --- |
| 248 | 1.502 | 1.643 | 240 |
| 355 | 1.470 | 1.525 | 118 |
| 405 | 1.464 | 1.504 | 96 |
| 486 | 1.458 | 1.485 | 74 |
| 589 | 1.453 | 1.471 | 58 |
| 656 | 1.452 | 1.466 | 51 |
| 1064 | 1.447 | 1.453 | 30 |
| 1550 | 1.446 | 1.448 | 20 |
| 2500 | 1.445 | 1.446 | 12 |

#### Excitons

The band structure's run gave the edges' curvatures along x, y and z, as inverse masses in units of the free electron's: 0.042, 0.084, 0.094 for holes and 0.514, 1.344, 1.218 for electrons. Their means are 0.073 and 1.025, so the reduced mass is μ = 1/(0.073 + 1.025) = 0.910. With the electronic permittivity ε = 2.09, the hydrogen model binds an exciton by 13.606 eV × μ/ε² = 2842 meV, at a radius of 0.529 Å × ε/μ = 1.2 Å. That radius is under 8 Å, the least at which the model is trusted here, so the number only says that the exciton is tightly bound.

#### Error bars

Each value was found again from the coarser mesh's spectrum, and with the gap raised by its own error bar. Its error bar is the root of the sum of the two changes' squares. That covers the sampling of the Brillouin zone alone. The last column has each value with r²SCAN+rVV10's own gap, and so shows how much it hangs on the functional. Neither covers excitons, local fields or the lattice's motion.

|  | Finer mesh | Coarser mesh | Gap raised by its error bar | ± | With no shift |
| --- | --- | --- | --- | --- | --- |
| Mean electronic permittivity after the shift | 2.087 | 2.088 | 2.087 | 0.001 | 2.211 |
| Least principal permittivity | 2.070 | 2.071 | 2.069 | 0.001 | 2.191 |
| Greatest principal permittivity | 2.115 | 2.115 | 2.114 | 0.000 | 2.242 |
| Mean index at 589 nm | 1.4534 | 1.4535 | 1.4533 | 0.0002 | 1.4999 |
| Birefringence at 589 nm without local fields | 0.0164 | 0.0160 | 0.0164 | 0.0004 | 0.0196 |
| Abbe number | 75.9 | 75.8 | 76.0 | 0.1 | 55.4 |
| Energy at which absorption first reaches 1 per µm (eV) | 7.945 | 7.859 | 7.949 | 0.086 | 6.455 |
| Absorption 0.5 eV above the least direct gap (1/µm) | 6.59 | 6.33 | 6.61 | 0.26 | 5.35 |
| Absorption 1 eV above the least direct gap (1/µm) | 13.82 | 12.14 | 13.83 | 1.69 | 11.37 |
| Reflectance at 589 nm (%) | 3.42 | 3.42 | 3.41 | 0.00 | 4.00 |

The error bar of HSE06's gaps is the 0.0045 eV between its two meshes, and covers the mesh alone.

#### Limits

The shift rests on HSE06. Another hybrid can give another gap, which the error bars don't cover.

The exciton's radius is too small for the hydrogen model, so its binding is only a rough size.

Local fields differ between the axes, so they can change the birefringence by far more than its error bar here. A self-consistent response to a field includes them, and this spectrum doesn't.

Gaussians at a few k-points give the absorption just above the edge as separate bumps, and what they spill under the least direct gap is cut from ε₂ but kept in ε₁. So the onset and any thin film's efficiency are rough.





Further known sources of error: the limited number of empty bands.

## Carrier masses, polarons and mobility of SmMgScInF11 (F1)

The bands are VASP's, in r²SCAN, with a Hubbard U where the polymorph has one.

The values are those of state F1-1, which stands for the polymorph.

### The bands

The cell, in Å, is the one relaxed in r²SCAN+rVV10, with 60 atoms. Tensors below are in its Cartesian frame, directions in square brackets are the nearest short multiples of its vectors, within 8°, and k-points are fractions of its reciprocal vectors.

```
    0.0000     6.6886     0.0000
   -2.0485     0.0000     8.7417
   13.2297    -3.3443    -0.0409
```

The density was found in r²SCAN without spin–orbit coupling, in VASP, with plane waves to 500 eV on a 4×3×4 mesh. rVV10, which serves the forces, is left out.

VASP printed these iterations, with the energy, its change and the residuals:

```
       N       E                     dE             d eps       ncg     rms          rms(c)
DAV:   1    -0.647100166015E+03   -0.64710E+03   -0.98400E+00 17816   0.190E+01    0.315E+00
DAV:   2    -0.646979334478E+03    0.12083E+00   -0.11619E+00 18608   0.949E+00    0.170E+00
DAV:   3    -0.646966476021E+03    0.12858E-01   -0.23114E-01 19174   0.340E+00    0.121E+00
DAV:   4    -0.646967839479E+03   -0.13635E-02   -0.37167E-02 18984   0.204E+00    0.108E+00
DAV:   5    -0.646968732629E+03   -0.89315E-03   -0.75443E-03 19054   0.777E-01    0.413E-01
DAV:   6    -0.646967879754E+03    0.85287E-03   -0.45127E-03 16928   0.728E-01    0.912E-02
DAV:   7    -0.646967826378E+03    0.53376E-04   -0.14578E-03 13336   0.302E-01    0.306E-02
DAV:   8    -0.646967786531E+03    0.39847E-04   -0.14664E-04  7752   0.198E-01    0.243E-02
DAV:   9    -0.646967779004E+03    0.75267E-05   -0.10385E-04  7752   0.152E-01
   1 F= -.64696778E+03 E0= -.64696778E+03  d E =-.180662E-35
```

Transport needs the bands' slopes within a few kT of each edge, which a uniform mesh smooths over where a valley is narrow. So the levels were found on a 6×6×6 mesh. No band bends sharply enough near an edge to need a finer spacing there. The mesh has 68 distinct k-points. 57 valence and 10 conduction bands come within 1.2 eV of the edges, and BoltzTraP2 fitted each by a Fourier series that reaches 143 Å in real space.

These are the levels in eV that VASP returned at those k-points, beginning with the nearest to either edge. V1 is the highest valence level and C1 the lowest conduction level.

| k | V3 | V2 | V1 | C1 | C2 | C3 |
| --- | --- | --- | --- | --- | --- | --- |
| (0.5, 0.5, 0) | −1.1605 | −1.0651 | −1.0601 | 5.9822 | 6.0007 | 6.0012 |
| (0, 0, 0) | −1.1227 | −1.1036 | −1.0638 | 5.3188 | 6.0231 | 6.0447 |
| (0.5, 0.5, 0.167) | −1.1643 | −1.0639 | −1.0613 | 5.9842 | 5.9905 | 6.0153 |
| (0.333, 0.5, 0.167) | −1.1618 | −1.0652 | −1.0616 | 5.9582 | 5.9650 | 6.0201 |
| (0.333, 0.5, 0.333) | −1.1663 | −1.0624 | −1.0623 | 5.9611 | 5.9612 | 6.0373 |
| (0.333, 0.5, 0) | −1.1590 | −1.0671 | −1.0633 | 5.9586 | 5.9664 | 6.0109 |
| (0, 0, 0.167) | −1.1206 | −1.1121 | −1.0653 | 5.3296 | 6.0233 | 6.0494 |
| (0.167, 0.5, 0.333) | −1.1428 | −1.0666 | −1.0658 | 5.8436 | 5.8445 | 6.0415 |
| (0, 0.167, −0.167) | −1.1189 | −1.1017 | −1.0659 | 5.3854 | 6.0266 | 6.0486 |
| (0.333, 0.5, −0.167) | −1.1611 | −1.0661 | −1.0660 | 5.9628 | 5.9628 | 6.0153 |
| (0, 0.167, −0.333) | −1.1183 | −1.1131 | −1.0669 | 5.4033 | 6.0267 | 6.0611 |
| (0, 0.333, −0.333) | −1.1184 | −1.0840 | −1.0670 | 5.5586 | 5.9592 | 6.0375 |
| (0, 0.333, 0.5) | −1.1193 | −1.0882 | −1.0674 | 5.5693 | 5.9594 | 6.0530 |
| (0.167, 0.333, −0.333) | −1.1311 | −1.0792 | −1.0676 | 5.6501 | 5.9913 | 6.0234 |
| (0.167, 0.5, 0.167) | −1.1425 | −1.0698 | −1.0679 | 5.8371 | 5.8386 | 6.0322 |
| (0, 0.167, 0) | −1.1190 | −1.0980 | −1.0681 | 5.3822 | 6.0207 | 6.0439 |
| (0.167, 0.333, 0.5) | −1.1303 | −1.0797 | −1.0687 | 5.6587 | 5.9931 | 6.0405 |
| (0, 0, 0.333) | −1.1280 | −1.1160 | −1.0689 | 5.3518 | 6.0241 | 6.0618 |
| (0, 0.5, 0.5) | −1.1317 | −1.0689 | −1.0689 | 5.7732 | 5.7732 | 6.0536 |
| (0, 0.5, 0.333) | −1.1321 | −1.0718 | −1.0692 | 5.7673 | 5.7706 | 6.0449 |
| (0.167, 0.333, −0.167) | −1.1313 | −1.0820 | −1.0694 | 5.6454 | 5.9794 | 6.0254 |
| (0.333, 0.333, −0.333) | −1.1568 | −1.0767 | −1.0697 | 5.8712 | 5.9950 | 6.0192 |
| (0, 0.333, −0.167) | −1.1186 | −1.0822 | −1.0698 | 5.5481 | 5.9490 | 6.0331 |
| (0, 0.167, 0.5) | −1.1203 | −1.1167 | −1.0703 | 5.4184 | 6.0220 | 6.0692 |
| (0.333, 0.333, 0.5) | −1.1565 | −1.0753 | −1.0705 | 5.8679 | 6.0084 | 6.0185 |
| (0, 0.333, 0.333) | −1.1203 | −1.0912 | −1.0708 | 5.5692 | 5.9498 | 6.0533 |
| (0, 0, 0.5) | −1.1356 | −1.1135 | −1.0709 | 5.3634 | 6.0246 | 6.0717 |
| (0.167, 0.5, 0) | −1.1437 | −1.0723 | −1.0713 | 5.8315 | 5.8322 | 6.0294 |
| (0, 0.167, 0.167) | −1.1184 | −1.1066 | −1.0715 | 5.3965 | 6.0160 | 6.0481 |
| (0.333, 0.333, −0.167) | −1.1537 | −1.0788 | −1.0715 | 5.8701 | 5.9863 | 6.0209 |
| (0.167, 0.333, 0.333) | −1.1300 | −1.0828 | −1.0716 | 5.6626 | 5.9857 | 6.0502 |
| (0.333, 0.333, 0.333) | −1.1545 | −1.0763 | −1.0723 | 5.8642 | 6.0020 | 6.0396 |
| (0.5, 0.333, 0.167) | −1.1598 | −1.0770 | −1.0724 | 5.9636 | 5.9969 | 6.0206 |
| (0, 0.5, 0.167) | −1.1334 | −1.0749 | −1.0725 | 5.7590 | 5.7623 | 6.0398 |
| (0.167, 0.167, −0.167) | −1.1302 | −1.0976 | −1.0725 | 5.4941 | 6.0107 | 6.0393 |
| (0, 0.167, 0.333) | −1.1172 | −1.1164 | −1.0727 | 5.4148 | 6.0170 | 6.0592 |
| (0.167, 0.333, 0) | −1.1309 | −1.0854 | −1.0727 | 5.6493 | 5.9735 | 6.0326 |
| (0.167, 0, 0) | −1.1290 | −1.1072 | −1.0728 | 5.4387 | 6.0091 | 6.0403 |
| (0.5, 0.333, 0.333) | −1.1617 | −1.0762 | −1.0730 | 5.9637 | 6.0020 | 6.0117 |
| (0, 0.333, 0) | −1.1198 | −1.0855 | −1.0732 | 5.5481 | 5.9401 | 6.0367 |
| (0.167, 0.167, −0.333) | −1.1302 | −1.1001 | −1.0735 | 5.5034 | 6.0167 | 6.0457 |
| (0, 0.333, 0.167) | −1.1211 | −1.0900 | −1.0738 | 5.5585 | 5.9406 | 6.0445 |
| (0.5, 0.333, 0) | −1.1601 | −1.0755 | −1.0739 | 5.9646 | 5.9969 | 6.0142 |
| (0.167, 0.167, 0) | −1.1288 | −1.1017 | −1.0740 | 5.4993 | 6.0073 | 6.0387 |
| (0.167, 0.333, 0.167) | −1.1306 | −1.0857 | −1.0740 | 5.6579 | 5.9770 | 6.0396 |
| (0.333, 0.333, 0) | −1.1520 | −1.0790 | −1.0743 | 5.8659 | 5.9890 | 6.0198 |
| (0.333, 0.333, 0.167) | −1.1528 | −1.0780 | −1.0748 | 5.8632 | 5.9953 | 6.0283 |
| (0.167, 0, 0.167) | −1.1259 | −1.1160 | −1.0750 | 5.4539 | 6.0128 | 6.0477 |
| (0, 0.5, 0) | −1.1357 | −1.0756 | −1.0756 | 5.7565 | 5.7566 | 6.0396 |
| (0.167, 0.167, 0.5) | −1.1280 | −1.1065 | −1.0762 | 5.5183 | 6.0173 | 6.0600 |
| (0.167, 0.167, 0.167) | −1.1273 | −1.1088 | −1.0771 | 5.5140 | 6.0086 | 6.0455 |
| (0.167, 0, 0.333) | −1.1251 | −1.1223 | −1.0772 | 5.4696 | 6.0160 | 6.0614 |
| (0.167, 0.167, 0.333) | −1.1261 | −1.1108 | −1.0781 | 5.5237 | 6.0131 | 6.0579 |
| (0.333, 0.167, −0.167) | −1.1405 | −1.1014 | −1.0882 | 5.7669 | 5.9808 | 6.0273 |
| (0.333, 0.167, −0.333) | −1.1422 | −1.1007 | −1.0893 | 5.7663 | 5.9884 | 6.0301 |
| (0.333, 0.167, 0) | −1.1376 | −1.1039 | −1.0895 | 5.7692 | 5.9864 | 6.0283 |
| (0.333, 0.167, 0.5) | −1.1410 | −1.1024 | −1.0919 | 5.7681 | 6.0036 | 6.0351 |
| (0.333, 0.167, 0.167) | −1.1367 | −1.1055 | −1.0920 | 5.7709 | 5.9984 | 6.0361 |
| (0.333, 0.167, 0.333) | −1.1383 | −1.1044 | −1.0934 | 5.7703 | 6.0069 | 6.0453 |
| (0.333, 0, −0.167) | −1.1350 | −1.1165 | −1.0970 | 5.7236 | 5.9782 | 6.0297 |
| (0.333, 0, 0) | −1.1347 | −1.1178 | −1.0973 | 5.7262 | 5.9850 | 6.0319 |
| (0.333, 0, 0.167) | −1.1340 | −1.1210 | −1.0976 | 5.7313 | 5.9994 | 6.0393 |
| (0.333, 0, 0.333) | −1.1332 | −1.1233 | −1.0976 | 5.7338 | 6.0068 | 6.0483 |
| (0.5, 0.167, 0) | −1.1444 | −1.1053 | −1.1008 | 5.9430 | 5.9888 | 6.0246 |
| (0.5, 0.167, 0.333) | −1.1459 | −1.1044 | −1.1015 | 5.9419 | 5.9951 | 6.0180 |
| (0.5, 0.167, 0.167) | −1.1464 | −1.1038 | −1.1021 | 5.9423 | 5.9920 | 6.0234 |
| (0.5, 0, 0) | −1.1332 | −1.1282 | −1.1237 | 5.9337 | 5.9827 | 6.0286 |
| (0.5, 0, 0.167) | −1.1306 | −1.1279 | −1.1239 | 5.9332 | 5.9869 | 6.0227 |

BoltzTraP2 returned −1.0601 eV for the valence band's top and 5.3188 eV for the conduction band's bottom. Their difference is a gap of 6.379 eV, against 6.336 eV in the run that relaxed the cell, which had rVV10 and other settings. The gap is left as it is, with no hybrid's correction.

A series can swing between its points, so 40 further k-points beside the edges were calculated and kept out of the fit:

| k | V1 calculated | V1 fitted | C1 calculated | C1 fitted |
| --- | --- | --- | --- | --- |
| (0.005, −0.012, −0.012) | −1.0638 | −1.0639 | 5.3193 | 5.3194 |
| (−0.026, −0.009, 0.045) | −1.0640 | −1.0641 | 5.3224 | 5.3227 |
| (−0.016, 0.032, −0.031) | −1.0639 | −1.0640 | 5.3227 | 5.3235 |
| (−0.068, 0.059, 0.106) | −1.0666 | −1.0668 | 5.3505 | 5.3530 |
| (0.005, −0.012, 0.155) | −1.0650 | −1.0649 | 5.3284 | 5.3286 |
| (−0.026, −0.009, 0.212) | −1.0660 | −1.0660 | 5.3363 | 5.3367 |
| (−0.016, 0.032, 0.136) | −1.0655 | −1.0655 | 5.3299 | 5.3308 |
| (−0.068, 0.059, 0.273) | −1.0697 | −1.0699 | 5.3690 | 5.3716 |
| (0.005, −0.012, 0.321) | −1.0684 | −1.0684 | 5.3505 | 5.3506 |
| (−0.026, −0.009, 0.378) | −1.0696 | −1.0696 | 5.3583 | 5.3586 |
| (−0.016, 0.032, 0.302) | −1.0690 | −1.0690 | 5.3515 | 5.3523 |
| (−0.068, 0.059, 0.439) | −1.0722 | −1.0723 | 5.3871 | 5.3896 |
| (0.005, −0.012, 0.488) | −1.0709 | −1.0709 | 5.3637 | 5.3638 |
| (−0.026, −0.009, −0.455) | −1.0710 | −1.0710 | 5.3661 | 5.3663 |
| (−0.016, 0.032, 0.469) | −1.0710 | −1.0711 | 5.3663 | 5.3670 |
| (−0.068, 0.059, −0.394) | −1.0709 | −1.0712 | 5.3858 | 5.3884 |
| (0.005, 0.155, −0.012) | −1.0674 | −1.0675 | 5.3735 | 5.3750 |
| (−0.026, 0.158, 0.045) | −1.0683 | −1.0685 | 5.3805 | 5.3812 |
| (−0.016, 0.199, −0.031) | −1.0686 | −1.0685 | 5.4074 | 5.4021 |
| (−0.068, 0.226, 0.106) | −1.0721 | −1.0718 | 5.4550 | 5.4449 |
| (0.338, 0.488, −0.012) | −1.0637 | −1.0637 | 5.9565 | 5.9604 |
| (0.307, 0.491, 0.045) | −1.0639 | −1.0638 | 5.9394 | 5.9422 |
| (0.317, −0.468, −0.031) | −1.0638 | −1.0642 | 5.9409 | 5.9461 |
| (0.265, −0.441, 0.106) | −1.0635 | −1.0639 | 5.8751 | 5.8923 |
| (0.338, 0.488, 0.155) | −1.0617 | −1.0618 | 5.9552 | 5.9593 |
| (0.307, 0.491, 0.212) | −1.0620 | −1.0624 | 5.9412 | 5.9438 |
| (0.317, −0.468, 0.136) | −1.0620 | −1.0619 | 5.9412 | 5.9451 |
| (0.265, −0.441, 0.273) | −1.0630 | −1.0638 | 5.8760 | 5.8951 |
| (0.338, 0.488, 0.321) | −1.0621 | −1.0623 | 5.9576 | 5.9626 |
| (0.307, 0.491, 0.378) | −1.0623 | −1.0627 | 5.9450 | 5.9462 |
| (0.317, −0.468, 0.302) | −1.0624 | −1.0627 | 5.9377 | 5.9472 |
| (0.265, −0.441, 0.439) | −1.0648 | −1.0649 | 5.8731 | 5.8941 |
| (−0.495, 0.488, −0.012) | −1.0602 | −1.0602 | 5.9820 | 5.9822 |
| (0.474, 0.491, 0.045) | −1.0601 | −1.0602 | 5.9816 | 5.9825 |
| (0.484, −0.468, −0.031) | −1.0606 | −1.0607 | 5.9814 | 5.9820 |
| (0.432, −0.441, 0.106) | −1.0621 | −1.0621 | 5.9739 | 5.9781 |
| (−0.495, 0.488, 0.155) | −1.0611 | −1.0612 | 5.9839 | 5.9840 |
| (0.474, 0.491, 0.212) | −1.0614 | −1.0613 | 5.9835 | 5.9844 |
| (0.484, −0.468, 0.136) | −1.0616 | −1.0615 | 5.9811 | 5.9830 |
| (0.432, −0.441, 0.273) | −1.0628 | −1.0627 | 5.9702 | 5.9776 |

Over all the bands, weighted by how near each level is to its edge, the root mean square miss is 1.3 meV. The series doesn't overshoot the calculated edges.

### Valleys and band edges

A valley is a minimum of a band's distance from the gap. Minima with a barrier of under 15 meV between them count as one valley, which is placed at a point of symmetry if it holds one, and its depth is that of its lowest point. These lie within 0.3 eV of their edge. Copies are those that symmetry makes, less any that are joined in that way, and more copies or bands hold more carriers at the same energy.

| Carriers | k | Depth (eV) | Copies | Bands |
| --- | --- | --- | --- | --- |
| holes | (0.5, 0.5, 0) | 0.000 | 1 | 2 |
| holes | (0, 0, 0) | 0.055 | 1 | 1 |
| holes | (0, 0.5, 0.5) | 0.072 | 1 | 1 |
| holes | (0.5, 0, 0) | 0.073 | 1 | 1 |
| holes | (0, 0.5, 0) | 0.090 | 1 | 2 |
| holes | (0, 0.5, 0) | 0.139 | 1 | 2 |
| holes | (0, 0, 0) | 0.195 | 1 | 1 |
| holes | (0, 0.5, 0.5) | 0.239 | 1 | 1 |
| holes | (0.5, 0, 0) | 0.277 | 1 | 1 |
| holes | (0, 0.208, 0.3) | 0.279 | 2 | 1 |
| electrons | (0, 0, 0) | 0.000 | 1 | 1 |

The highest valence band is 0.06 eV wide among the calculated points, and the lowest conduction band 0.67 eV.

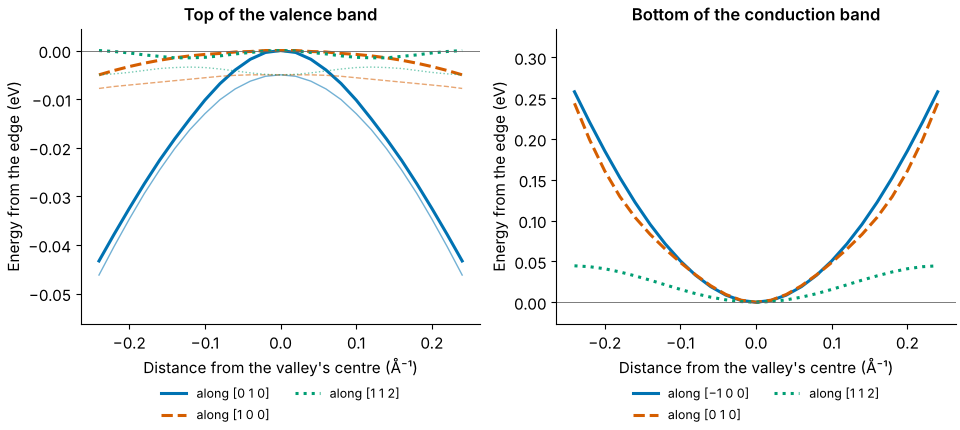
The interpolated bands of SmMgScInF11 (F1) near each edge, in r²SCAN, along the three principal axes of that side's conductivity. Thick lines are the band at the edge, and thin ones any of the next three that come into view. The two panels have their own scales.

The band at the holes' edge, in eV from that edge, through k = (0.5, 0.5, 0):

| Distance (Å⁻¹) | Along [0 1 0] | Along [1 0 0] | Along [1 1 2] |
| --- | --- | --- | --- |
| −0.24 | −0.0433 | −0.0050 | 0.0000 |
| −0.22 | −0.0378 | −0.0041 | −0.0002 |
| −0.20 | −0.0325 | −0.0033 | −0.0005 |
| −0.18 | −0.0274 | −0.0026 | −0.0009 |
| −0.16 | −0.0226 | −0.0020 | −0.0012 |
| −0.14 | −0.0182 | −0.0015 | −0.0015 |
| −0.12 | −0.0141 | −0.0011 | −0.0015 |
| −0.10 | −0.0102 | −0.0008 | −0.0014 |
| −0.08 | −0.0068 | −0.0006 | −0.0011 |
| −0.06 | −0.0040 | −0.0003 | −0.0007 |
| −0.04 | −0.0018 | −0.0002 | −0.0004 |
| −0.02 | −0.0004 | 0.0000 | −0.0001 |
| 0.00 | 0.0000 | 0.0000 | 0.0000 |
| 0.02 | −0.0004 | 0.0000 | −0.0001 |
| 0.04 | −0.0018 | −0.0002 | −0.0004 |
| 0.06 | −0.0040 | −0.0003 | −0.0007 |
| 0.08 | −0.0068 | −0.0006 | −0.0011 |
| 0.10 | −0.0102 | −0.0008 | −0.0014 |
| 0.12 | −0.0141 | −0.0011 | −0.0015 |
| 0.14 | −0.0182 | −0.0015 | −0.0015 |
| 0.16 | −0.0226 | −0.0020 | −0.0012 |
| 0.18 | −0.0274 | −0.0026 | −0.0009 |
| 0.20 | −0.0325 | −0.0033 | −0.0005 |
| 0.22 | −0.0378 | −0.0041 | −0.0002 |
| 0.24 | −0.0433 | −0.0050 | 0.0000 |

Its rise is its mean move away from the gap at ±0.04 Å⁻¹, and a parabola has m/mₑ = 3.81 eV Å² × k² over that rise. These masses are the fitted series' at this one point, and the next section's average over all the warm carriers. A rise that is smaller than the fit's miss of 1.3 meV gives only a rough one.

| Along | Rise (meV) | Mass (mₑ) |
| --- | --- | --- |
| [0 1 0] | 1.80 | 3.4 |
| [1 0 0] | 0.20 | flat |
| [1 1 2] | 0.40 | 15 |

The band at the electrons' edge, in eV from that edge, through k = (0, 0, 0):

| Distance (Å⁻¹) | Along [−1 0 0] | Along [0 1 0] | Along [1 1 2] |
| --- | --- | --- | --- |
| −0.24 | 0.2578 | 0.2437 | 0.0446 |
| −0.22 | 0.2206 | 0.1990 | 0.0435 |
| −0.20 | 0.1854 | 0.1608 | 0.0410 |
| −0.18 | 0.1526 | 0.1294 | 0.0371 |
| −0.16 | 0.1225 | 0.1040 | 0.0323 |
| −0.14 | 0.0954 | 0.0831 | 0.0270 |
| −0.12 | 0.0714 | 0.0650 | 0.0213 |
| −0.10 | 0.0506 | 0.0487 | 0.0157 |
| −0.08 | 0.0331 | 0.0336 | 0.0105 |
| −0.06 | 0.0191 | 0.0202 | 0.0062 |
| −0.04 | 0.0087 | 0.0095 | 0.0029 |
| −0.02 | 0.0022 | 0.0025 | 0.0008 |
| 0.00 | 0.0000 | 0.0000 | 0.0000 |
| 0.02 | 0.0022 | 0.0025 | 0.0008 |
| 0.04 | 0.0087 | 0.0095 | 0.0029 |
| 0.06 | 0.0191 | 0.0202 | 0.0062 |
| 0.08 | 0.0331 | 0.0336 | 0.0105 |
| 0.10 | 0.0506 | 0.0487 | 0.0157 |
| 0.12 | 0.0714 | 0.0650 | 0.0213 |
| 0.14 | 0.0954 | 0.0831 | 0.0270 |
| 0.16 | 0.1225 | 0.1040 | 0.0323 |
| 0.18 | 0.1526 | 0.1294 | 0.0371 |
| 0.20 | 0.1854 | 0.1608 | 0.0410 |
| 0.22 | 0.2206 | 0.1990 | 0.0435 |
| 0.24 | 0.2578 | 0.2437 | 0.0446 |

Its rises and masses are found in the same way.

| Along | Rise (meV) | Mass (mₑ) |
| --- | --- | --- |
| [−1 0 0] | 8.70 | 0.70 |
| [0 1 0] | 9.50 | 0.64 |
| [1 1 2] | 2.90 | 2.1 |

### Effective masses

The mass that counts for conduction averages over every valley and band that the carriers occupy. With one time τ between collisions, σ = ne²τ/m, so the calculated σ/τ and n give the tensor 1/m without any knowledge of τ.

For holes at 300 K, BoltzTraP2 returned these densities and conductivities, with σ/τ in 10¹⁶ S/(m s):

| Fermi level into the band (eV) | Holes per cm³ | xx | xy | xz | yy | yz | zz |
| --- | --- | --- | --- | --- | --- | --- | --- |
| −0.320 | 1.13×10¹⁶ | 0.0002 | 0.0000 | −0.0004 | 0.0004 | 0.0000 | 0.0020 |
| −0.300 | 2.44×10¹⁶ | 0.0005 | 0.0000 | −0.0008 | 0.0009 | 0.0000 | 0.0043 |
| −0.280 | 5.29×10¹⁶ | 0.0010 | 0.0000 | −0.0018 | 0.0019 | 0.0000 | 0.0094 |
| −0.260 | 1.15×10¹⁷ | 0.0022 | 0.0000 | −0.0039 | 0.0041 | 0.0000 | 0.0203 |
| −0.240 | 2.49×10¹⁷ | 0.0048 | 0.0000 | −0.0084 | 0.0090 | 0.0000 | 0.0440 |
| −0.220 | 5.39×10¹⁷ | 0.0105 | 0.0000 | −0.0181 | 0.0195 | 0.0000 | 0.0954 |
| −0.200 | 1.17×10¹⁸ | 0.0227 | 0.0000 | −0.0393 | 0.0423 | 0.0000 | 0.2068 |
| −0.180 | 2.53×10¹⁸ | 0.0492 | 0.0000 | −0.0851 | 0.0916 | 0.0000 | 0.4481 |
| −0.160 | 5.48×10¹⁸ | 0.1065 | 0.0000 | −0.1843 | 0.1983 | 0.0000 | 0.9704 |
| −0.140 | 1.19×10¹⁹ | 0.2304 | 0.0000 | −0.3988 | 0.4292 | 0.0000 | 2.0993 |
| −0.120 | 2.57×10¹⁹ | 0.4974 | 0.0000 | −0.8609 | 0.9273 | 0.0000 | 4.5309 |
| −0.100 | 5.53×10¹⁹ | 1.0687 | 0.0000 | −1.8496 | 1.9958 | 0.0000 | 9.7309 |

Between those rows, the 1.0×10¹⁷ holes per cm³ of a net doping of 10¹⁷ have this σ/τ, in the same unit:

```
    0.001944     0.000000    -0.003364
    0.000000     0.003619     0.000000
   -0.003364     0.000000     0.017714
```

Dividing by ne²/mₑ = 0.2818, also in that unit, gives 1/m in 1/mₑ:

```
    0.00690     0.00000    -0.01194
    0.00000     0.01284     0.00000
   -0.01194     0.00000     0.06286
```

Its principal masses are 15 along [0 1 0], over 30 along [1 0 0] and over 30 along [1 1 2]. The conductivity mass of grains side by side is their harmonic mean, 36.3 mₑ, which says only that the band is flat and its carriers are localised. The Fermi level lies 0.264 eV from the edge, inside the gap, where one parabolic band of free electrons would hold 9.38×10¹⁴ per cm³. The density-of-states mass is therefore (1.00×10¹⁷/9.38×10¹⁴)^(2/3) = 22.5 mₑ.

With four different tenths of the k-points left out of the fit, though never the two at the edges, the conductivity mass is 36.42, 36.49, 36.63 and 36.48. Its largest change, 0.31 mₑ, is taken as the error from the sampling.

For electrons at 300 K, BoltzTraP2 returned these densities and conductivities, with σ/τ in 10¹⁶ S/(m s):

| Fermi level into the band (eV) | Electrons per cm³ | xx | xy | xz | yy | yz | zz |
| --- | --- | --- | --- | --- | --- | --- | --- |
| −0.200 | 1.44×10¹⁶ | 0.0089 | 0.0000 | −0.0086 | 0.0504 | 0.0000 | 0.0435 |
| −0.180 | 3.11×10¹⁶ | 0.0194 | 0.0000 | −0.0186 | 0.1092 | 0.0000 | 0.0943 |
| −0.160 | 6.74×10¹⁶ | 0.0420 | 0.0000 | −0.0403 | 0.2366 | 0.0000 | 0.2044 |
| −0.140 | 1.46×10¹⁷ | 0.0910 | 0.0000 | −0.0874 | 0.5125 | 0.0000 | 0.4427 |
| −0.120 | 3.16×10¹⁷ | 0.1967 | 0.0000 | −0.1891 | 1.1089 | 0.0001 | 0.9579 |
| −0.100 | 6.83×10¹⁷ | 0.4240 | −0.0001 | −0.4084 | 2.3950 | 0.0002 | 2.0680 |
| −0.080 | 1.47×10¹⁸ | 0.9085 | −0.0002 | −0.8784 | 5.1512 | 0.0004 | 4.4442 |
| −0.060 | 3.14×10¹⁸ | 1.9214 | −0.0004 | −1.8731 | 10.9832 | 0.0009 | 9.4595 |
| −0.040 | 6.58×10¹⁸ | 3.9595 | −0.0007 | −3.9250 | 23.0145 | 0.0016 | 19.7528 |
| −0.020 | 1.34×10¹⁹ | 7.7754 | −0.0011 | −7.9640 | 46.6922 | 0.0025 | 39.8104 |
| 0.000 | 2.59×10¹⁹ | 14.1133 | −0.0012 | −15.3268 | 89.8375 | 0.0029 | 75.7349 |
| +0.020 | 4.66×10¹⁹ | 23.0110 | −0.0004 | −27.4095 | 160.5770 | 0.0017 | 133.1460 |
| +0.040 | 7.73×10¹⁹ | 33.3315 | 0.0009 | −45.0289 | 263.4810 | 0.0000 | 214.1560 |

Between those rows, the 1.0×10¹⁷ electrons per cm³ of a net doping of 10¹⁷ have this σ/τ, in the same unit:

```
    0.0623     0.0000    -0.0598
    0.0000     0.3508     0.0000
   -0.0598     0.0000     0.3031
```

Dividing by ne²/mₑ = 0.2818, also in that unit, gives 1/m in 1/mₑ:

```
    0.221     0.000    -0.212
    0.000     1.245     0.000
   -0.212     0.000     1.076
```

Its principal masses are 0.80 along [1 0 0], 0.89 along [0 1 0] and 5.8 along [1 1 2]. The conductivity mass of grains side by side is their harmonic mean, 1.18 mₑ. The Fermi level lies 0.150 eV from the edge, inside the gap, where one parabolic band of free electrons would hold 7.63×10¹⁶ per cm³. The density-of-states mass is therefore (1.00×10¹⁷/7.63×10¹⁶)^(2/3) = 1.20 mₑ.

With four different tenths of the k-points left out of the fit, though never the two at the edges, the conductivity mass is 1.177, 1.180, 1.179 and 1.195. Its largest change, 0.014 mₑ, is taken as the error from the sampling. BoltzTraP2's four fits and sums, for both carriers, took 30 s on 4 CPUs (AMD EPYC).

Hotter carriers reach further from the edge, where a band is no longer a parabola and other valleys begin:

| Carriers | T (K) | Lightest | Middle | Heaviest | Conductivity mass | Density-of-states mass |
| --- | --- | --- | --- | --- | --- | --- |
| holes | 300 | 15.3 | over 30 | over 30 | over 30 | 22.5 |
| holes | 600 | over 30 | over 30 | over 30 | over 30 | 17.5 |
| holes | 900 | over 30 | over 30 | over 30 | over 30 | 15.3 |
| electrons | 300 | 0.803 | 0.889 | 5.84 | 1.18 | 1.20 |
| electrons | 600 | 0.855 | 0.969 | 12.3 | 1.31 | 1.22 |
| electrons | 900 | 0.916 | 1.00 | 20.4 | 1.40 | 1.19 |

### Polarons

A carrier in a polar crystal polarises the ions round it, and drags that cloud along. The coupling comes from the gap between the electronic permittivity ε∞ and the static one ε₀, which were calculated with the infrared response:

```
    2.303     0.000     0.003
    0.000     2.321     0.000
    0.003     0.000     2.349
```

```
    8.493     0.000    -0.243
    0.000     8.531     0.000
   -0.243     0.000     6.609
```

For long waves along x, y and z the longitudinal modes are the zeros of ε(ω), and each contributes a part of 1/ε∞ − 1/ε₀, here divided by three for the mean over the directions. The strongest are:

| Wave along | Energy (meV) | Frequency (THz) | Part of 1/ε∞ − 1/ε₀ |
| --- | --- | --- | --- |
| z | 83.8 | 20.25 | 0.0434 |
| x | 69.7 | 16.84 | 0.0293 |
| y | 69.4 | 16.79 | 0.0252 |
| y | 73.8 | 17.84 | 0.0166 |
| x | 71.2 | 17.21 | 0.0144 |
| y | 75.2 | 18.18 | 0.0140 |
| x | 27.6 | 6.67 | 0.0085 |
| z | 39.9 | 9.66 | 0.0082 |
| x | 77.4 | 18.72 | 0.0071 |
| x | 61.8 | 14.94 | 0.0067 |
| y | 59.4 | 14.37 | 0.0061 |
| y | 31.2 | 7.53 | 0.0059 |
| z | 33.7 | 8.15 | 0.0049 |
| x | 57.0 | 13.79 | 0.0049 |
| z | 46.6 | 11.27 | 0.0045 |
| y | 63.5 | 15.36 | 0.0044 |
| z | 75.1 | 18.16 | 0.0042 |
| x | 22.8 | 5.51 | 0.0042 |
| y | 26.0 | 6.29 | 0.0041 |
| y | 53.3 | 12.89 | 0.0041 |
| x | 28.6 | 6.90 | 0.0037 |
| x | 58.7 | 14.20 | 0.0033 |
| z | 70.0 | 16.94 | 0.0032 |
| x | 66.0 | 15.96 | 0.0031 |
| z | 41.1 | 9.95 | 0.0029 |
| z | 52.4 | 12.66 | 0.0029 |
| x | 47.4 | 11.45 | 0.0028 |
| y | 38.9 | 9.39 | 0.0028 |
| x | 42.5 | 10.27 | 0.0026 |
| x | 55.0 | 13.31 | 0.0025 |

All of them add up to 0.3015. They are replaced by the one phonon that a slow carrier would absorb as often, which is 48.3 meV at 300 K.

The holes have a mass over 30, so they are localised already, and the models of a polaron and a hydrogen-like dopant don't apply to them.

For electrons, with their conductivity mass at 300 K, Fröhlich's coupling is α = (1/ε∞ − 1/ε₀) √(m Ry/ħω) = 0.3015 × √(1.18 × 13.606/0.0483) = 5.50. Feynman's model ties the carrier by a spring to a second particle that stands for the cloud, and chooses its two frequencies v and w, in units of ω, to make the energy least. At 0 K they are 4.30 and 2.01, which binds the polaron by 293 meV. At 300 K the free energy is least for 7.10 and 2.60. The length √(ħ/mω) is 11.6 Å, so the radius is 11.6 × √(3v/(2(v² − w²))) = 5.7 Å. That is only a few atoms, so the continuum is marginal. The mass rises by a factor of about (v/w)² = 7.43, and Hellwarth and Biaggio's formula gives a mobility of 1.5 cm²/(V s).

| Carriers | T (K) | Phonon (meV) | α | v | w | Radius (Å) | Mobility (cm²/(V s)) |
| --- | --- | --- | --- | --- | --- | --- | --- |
| electrons | 300 | 48.3 | 5.50 | 7.10 | 2.60 | 5.7 | 1.5 |
| electrons | 600 | 50.4 | 5.38 | 10.34 | 5.12 | 5.0 | none |
| electrons | 900 | 50.7 | 5.37 | 13.88 | 7.96 | 4.5 | none |

The model takes one round, parabolic band, with its mass at 300 K in every row, and one phonon, and leaves out the short-range pull of the lattice, which can trap a carrier even where the radius is large. Unlike the Boltzmann solver below, it allows for a collision that only deflects a carrier slightly, and doesn't follow hot carriers into other parts of the bands.

### Deformation potentials

A sound wave scatters a carrier by moving its level. So the cell was stretched and sheared by 1% in each of the six ways, which takes 6 distinct runs, and every level was followed on a 4×3×4 mesh, without spin–orbit coupling. The atoms shift with each strain, as they would in a sound wave, by the linear response of the potential PET-MAD, at most 0.035 Å here. Without rVV10 the cell isn't quite at rest, so a strain can lower the energy. A periodic cell has no vacuum to measure from, so levels are measured from the mean electrostatic potential at the atoms' cores. The table has the highest valence and lowest conduction levels on that mesh.

For the unstrained cell VASP printed:

```
       N       E                     dE             d eps       ncg     rms          rms(c)
DAV:   1    -0.647081121961E+03   -0.64708E+03   -0.96635E+00 27372   0.187E+01    0.309E+00
DAV:   2    -0.646972763837E+03    0.10836E+00   -0.11304E+00 28592   0.914E+00    0.169E+00
DAV:   3    -0.646960916455E+03    0.11847E-01   -0.21519E-01 29516   0.331E+00    0.120E+00
DAV:   4    -0.646962308764E+03   -0.13923E-02   -0.35600E-02 29312   0.196E+00    0.104E+00
DAV:   5    -0.646963108056E+03   -0.79929E-03   -0.72176E-03 29344   0.767E-01    0.344E-01
DAV:   6    -0.646962365058E+03    0.74300E-03   -0.39590E-03 25432   0.697E-01    0.110E-01
DAV:   7    -0.646962250216E+03    0.11484E-03   -0.96124E-04 17768   0.284E-01    0.226E-02
DAV:   8    -0.646962217083E+03    0.33133E-04   -0.14888E-04 12064   0.187E-01    0.119E-02
DAV:   9    -0.646962216575E+03    0.50865E-06   -0.99604E-05 12064   0.159E-01
   1 F= -.64696222E+03 E0= -.64696222E+03  d E =-.165679E-47
```

Its potentials at the cores, in eV, are F −119.5609, F −120.2138, F −119.8024, F −119.5611, F −120.2127, F −119.8028, F −119.2172, F −119.9141, F −119.2176, F −119.8026, F −120.2125, F −119.6137, F −120.4231, F −120.3546, F −119.6137, F −119.5692, F −120.4232, F −119.6528, F −119.6527, F −120.3546, F −120.2138, F −120.2129, F −119.5607, F −120.2139, F −119.2176, F −119.5607, F −119.5692, F −119.9140, F −119.9140, F −119.2173, F −119.8022, F −119.9141, F −119.5692, F −119.6136, F −120.3545, F −120.4233, F −119.6136, F −120.2127, F −120.3546, F −119.6527, F −119.6527, F −120.4234, F −120.2138, F −119.5692, Mg −40.5915, Mg −40.5592, Mg −40.5918, Mg −40.5592, Sc −105.7164, Sc −105.7164, Sc −105.7164, Sc −105.7165, In −81.0352, In −81.0346, In −81.0351, In −81.0349, Sm −39.2654, Sm −39.2654, Sm −39.2654 and Sm −39.2654. A shift in the table is the change in a level less the change in their mean.

| Strain | Energy change (meV) | Core potential (eV) | Valence top (eV) | Conduction bottom (eV) | Top's shift (meV) | Bottom's shift (meV) |
| --- | --- | --- | --- | --- | --- | --- |
| none | 0.0 | −105.6751 | −1.0647 | 5.3186 | 0.0 | 0.0 |
| +xx | −18.9 | −105.7518 | −1.1463 | 5.1852 | −4.9 | −56.7 |
| +yy | −8.6 | −105.7486 | −1.1488 | 5.1994 | −10.6 | −45.7 |
| +zz | −13.5 | −105.7570 | −1.1237 | 5.1762 | +22.9 | −60.5 |
| +yz | 7.5 | −105.6744 | −1.0638 | 5.3184 | +0.2 | −0.9 |
| +xz | 15.9 | −105.6777 | −1.0674 | 5.3143 | −0.1 | −1.7 |
| +xy | 13.5 | −105.6753 | −1.0644 | 5.3186 | +0.4 | +0.1 |

A deformation potential is the size of a level's shift over the strain. AMSET takes each level's own. To sum them up, each level counts by exp(−ΔE/30 meV), where ΔE is its distance from the edge. These levels have 22% of the weight at the holes' edge, with their potentials in eV:

| Level | k | ΔE (meV) | Weight | xx | yy | zz | yz | xz | xy |
| --- | --- | --- | --- | --- | --- | --- | --- | --- | --- |
| V1 | (0, 0, 0) | 0 | 0.016 | 0.49 | 1.06 | 2.29 | 0.02 | 0.01 | 0.04 |
| V1 | (0, 0, 0.25) | 3 | 0.014 | 0.53 | 1.14 | 2.30 | 0.00 | 0.03 | 0.03 |
| V1 | (0, 0, −0.25) | 3 | 0.014 | 0.53 | 1.14 | 2.30 | 0.00 | 0.03 | 0.03 |
| V1 | (0, 0.333, 0.5) | 4 | 0.014 | 1.01 | 1.05 | 1.94 | 0.04 | 0.16 | 0.12 |
| V1 | (0, −0.333, 0.5) | 4 | 0.014 | 1.01 | 1.05 | 1.94 | 0.04 | 0.16 | 0.12 |
| V1 | (0, 0.333, −0.25) | 4 | 0.014 | 1.02 | 1.10 | 1.92 | 0.05 | 0.14 | 0.14 |
| V1 | (0, −0.333, 0.25) | 4 | 0.014 | 1.02 | 1.10 | 1.92 | 0.05 | 0.14 | 0.14 |
| V1 | (0.25, 0.333, −0.25) | 5 | 0.013 | 1.09 | 1.32 | 2.06 | 0.14 | 0.03 | 0.42 |
| V1 | (−0.25, −0.333, 0.25) | 5 | 0.013 | 1.09 | 1.32 | 2.06 | 0.14 | 0.03 | 0.42 |
| V1 | (0.25, −0.333, 0) | 5 | 0.013 | 1.11 | 1.34 | 2.10 | 0.14 | 0.06 | 0.42 |
| V1 | (−0.25, 0.333, 0) | 5 | 0.013 | 1.11 | 1.34 | 2.10 | 0.14 | 0.06 | 0.42 |
| V1 | (0.25, 0.333, 0.5) | 6 | 0.013 | 1.09 | 1.35 | 2.07 | 0.15 | 0.05 | 0.36 |
| V1 | (−0.25, −0.333, 0.5) | 6 | 0.013 | 1.09 | 1.35 | 2.07 | 0.15 | 0.05 | 0.36 |
| V1 | (0.25, −0.333, 0.25) | 6 | 0.013 | 1.10 | 1.36 | 2.13 | 0.15 | 0.09 | 0.36 |
| V1 | (−0.25, 0.333, −0.25) | 6 | 0.013 | 1.10 | 1.36 | 2.13 | 0.15 | 0.09 | 0.36 |
| V1 | (0, 0, 0.5) | 7 | 0.012 | 0.49 | 1.19 | 2.39 | 0.03 | 0.12 | 0.04 |

The mean over all the levels is:

```
    1.31     0.22     0.19
    0.22     1.57     0.15
    0.19     0.15     2.52
```

These levels have 100% of the weight at the electrons' edge, with their potentials in eV:

| Level | k | ΔE (meV) | Weight | xx | yy | zz | yz | xz | xy |
| --- | --- | --- | --- | --- | --- | --- | --- | --- | --- |
| C1 | (0, 0, 0) | 0 | 0.455 | 5.67 | 4.57 | 6.05 | 0.09 | 0.17 | 0.01 |
| C1 | (0, 0, 0.25) | 22 | 0.220 | 5.73 | 4.59 | 6.06 | 0.09 | 0.19 | 0.00 |
| C1 | (0, 0, −0.25) | 22 | 0.220 | 5.73 | 4.59 | 6.06 | 0.09 | 0.19 | 0.00 |
| C1 | (0, 0, 0.5) | 45 | 0.103 | 5.77 | 4.59 | 6.06 | 0.09 | 0.21 | 0.00 |

The mean over all the levels is:

```
    5.71     0.01     0.19
    0.01     4.59     0.09
    0.19     0.09     6.06
```

### Mobility from the Boltzmann equation

AMSET 0.6.0 sums each state's rate of scattering into all the others, weighted by the overlaps of their orbitals (from the strained runs' mesh, without spin–orbit coupling), and then solves the Boltzmann equation with each state's own time. It counts polar optical phonons, from the permittivities and the one effective phonon above; sound waves, from the deformation potentials and the elastic constants; and ionised dopants, screened by the carriers. The carriers aren't allowed to screen the phonons' fields. To shorten its table of energies, AMSET is given a gap of 25 kT at most, which shows in the Fermi levels that it prints and lets heat excite too many carriers. That can spoil the conductivity and the Seebeck coefficient of the lightest doping, of which only the mobility is used. The elastic constants from the calculation of the elasticity, in GPa, were:

```
  152.4    75.0    29.2     0.0   -27.5     0.0
   75.0   185.9    20.3     0.0   -20.7     0.0
   29.2    20.3   219.9     0.0    25.5     0.0
    0.0     0.0     0.0    23.1     0.0    -7.9
  -27.5   -20.7    25.5     0.0    37.9     0.0
    0.0     0.0     0.0    -7.9     0.0    45.2
```

For electrons at 300 K the rates were summed on a 29×23×29 mesh. Its first doping is so light that it stands for the pure crystal, and a negative one means electrons. AMSET printed:

```
DOS parameters:
  ├── emin: -0.06 eV
  ├── emax: 1.28 eV
  ├── dos weight: 2
  └── n points: 312
Generating tetrahedral DOS:
  └── time: 0.5015 s
Intrinsic DOS Fermi level: 0.3231 eV
Calculated Fermi levels:
  conc [cm⁻³]    temp [K]    E_fermi [eV]
-------------  ----------  --------------
    -1.00e+15         300          0.3888
    -3.00e+17         300          0.5265
    -1.00e+18         300          0.5578
    -3.00e+18         300          0.5867
    -1.00e+19         300          0.6195
    -3.00e+19         300          0.6525
    -1.00e+20         300          0.6994
    -3.00e+20         300          0.7743
Calculated Fermi–Dirac cut-offs:
  ├── min: -0.055 eV
  └── max: 1.059 eV
Scattering mechanisms to be calculated: ADP, IMP, POP
Initializing deformation potential interpolator
Inverse screening length (β) and impurity concentration (Nᵢᵢ):
  conc [cm⁻³]    temp [K]    β² [a₀⁻²]    Nᵢᵢ [cm⁻³]
-------------  ----------  -----------  ------------
    -1.00e+15         300     4.78e-07      1.00e+15
    -3.00e+17         300     7.44e-05      3.00e+17
    -1.00e+18         300     2.47e-04      1.00e+18
    -3.00e+18         300     7.26e-04      3.00e+18
    -1.00e+19         300     2.28e-03      1.00e+19
    -3.00e+19         300     5.89e-03      3.00e+19
    -1.00e+20         300     1.34e-02      1.00e+20
    -3.00e+20         300     1.94e-02      3.00e+20
Initializing POP scattering
  ├── average N_po: 0.1826
  ├── ω_po: 73.38 2π THz
  └── ħω: 0.0483 eV
Forking 16 processes to calculate scattering
  └── time: 1.3381 s
Scattering information:
  └── # ir k-points: 5010
Calculating rates for spin-up band 1
  ├── # k-points within Fermi–Dirac cut-offs: 0
  └── time: 0.0030 s
Calculating rates for spin-up band 2
  ├── # k-points within Fermi–Dirac cut-offs: 10815
  └── time: 1529.2742 s
Calculating rates for spin-up band 3
  ├── # k-points within Fermi–Dirac cut-offs: 162
  └── time: 45.8063 s
Interpolating missing scattering rates
  └── time: 0.0559 s
Filling scattering rates [s⁻¹] outside FD cutoffs with:
  conc [cm⁻³]    temp [K]       ADP       IMP       POP
-------------  ----------  --------  --------  --------
    -1.00e+15         300  2.36e+13  2.47e+10  6.72e+14
    -3.00e+17         300  2.36e+13  7.83e+11  6.72e+14
    -1.00e+18         300  2.36e+13  1.74e+12  6.72e+14
    -3.00e+18         300  2.36e+13  3.70e+12  6.71e+14
    -1.00e+19         300  2.36e+13  8.17e+12  6.69e+14
    -3.00e+19         300  2.36e+13  1.57e+13  6.63e+14
    -1.00e+20         300  2.36e+13  3.12e+13  6.48e+14
    -3.00e+20         300  2.36e+13  7.01e+13  6.30e+14
Calculating conductivity, Seebeck, and electronic thermal conductivity
  └── time: 0.2836 s
Calculating overall mobility
  └── time: 0.2506 s
Average conductivity (σ), Seebeck (S) and mobility (μ) results:
  conc [cm⁻³]    temp [K]    σ [S/m]    S [µV/K]    μ [cm²/Vs]
-------------  ----------  ---------  ----------  ------------
    -1.00e+15         300   1.19e-01   -9.95e+02           5.1
    -3.00e+17         300   2.28e+01   -5.46e+02           4.7
    -1.00e+18         300   7.18e+01   -4.44e+02           4.5
    -3.00e+18         300   2.00e+02   -3.52e+02           4.2
    -1.00e+19         300   5.95e+02   -2.52e+02           3.7
    -3.00e+19         300   1.51e+03   -1.66e+02           3.1
    -1.00e+20         300   3.72e+03   -8.80e+01           2.3
    -3.00e+20         300   9.46e+03   -4.29e+01           2.0
```

Without the dopants' scattering, the mobility that it returned for the pure crystal is, in cm²/(V s):

```
    1.57     0.00    -1.23
    0.00     7.03     0.00
   -1.23     0.00     6.63
```

Its mean is 5.08, and a coarser mesh of 23×17×23 gives 5.36. Single entries are less sure, and any that symmetry forbids come from the mesh. By how much the mobility falls as each cause's rates rise, the scattering is 93% by polar optical phonons and 7% by sound waves' deformation of the bands. With a mass of 1.18 mₑ the time between collisions is τ = μm/e = 3.4 fs. The thermal speed √(3kT/m) is 1.1 Å/fs, so the free path is 3.7 Å. That is only a few atomic spacings, so band transport is doubtful here. AMSET's two meshes together took 2087 s on 16 CPUs (AMD EPYC).

| Electrons per cm³ | Fermi level into the band (eV) | μ xx | μ yy | μ zz | Mean μ | Mean without the dopants' scattering |
| --- | --- | --- | --- | --- | --- | --- |
| 3×10¹⁷ | −0.120 | 1.43 | 6.59 | 6.19 | 4.74 | 5.06 |
| 10¹⁸ | −0.088 | 1.33 | 6.26 | 5.86 | 4.48 | 5.02 |
| 3×10¹⁸ | −0.060 | 1.22 | 5.83 | 5.41 | 4.16 | 4.91 |
| 10¹⁹ | −0.027 | 1.07 | 5.26 | 4.80 | 3.71 | 4.57 |
| 3×10¹⁹ | +0.006 | 0.832 | 4.57 | 4.04 | 3.15 | 3.86 |
| 10²⁰ | +0.053 | 0.450 | 3.57 | 2.95 | 2.32 | 2.77 |
| 3×10²⁰ | +0.128 | 0.225 | 3.12 | 2.56 | 1.97 | 2.38 |

For electrons at 600 K the rates were summed on a 21×15×21 mesh. Its first doping is so light that it stands for the pure crystal, and a negative one means electrons. AMSET printed:

```
Average conductivity (σ), Seebeck (S) and mobility (μ) results:
  conc [cm⁻³]    temp [K]    σ [S/m]    S [µV/K]    μ [cm²/Vs]
-------------  ----------  ---------  ----------  ------------
    -1.00e+15         600   4.53e-02   -1.05e+03           1.3
    -3.00e+17         600   6.17e+00   -6.44e+02           1.3
    -1.00e+18         600   2.03e+01   -5.41e+02           1.3
    -3.00e+18         600   5.97e+01   -4.48e+02           1.2
    -1.00e+19         600   1.92e+02   -3.47e+02           1.2
    -3.00e+19         600   5.46e+02   -2.56e+02           1.1
    -1.00e+20         600   1.66e+03   -1.62e+02           1.0
    -3.00e+20         600   4.72e+03   -8.30e+01           1.0
```

Without the dopants' scattering, the mobility that it returned for the pure crystal is, in cm²/(V s):

```
    0.26     0.00    -0.36
    0.00     1.94     0.00
   -0.36     0.00     1.71
```

Its mean is 1.30, and a coarser mesh of 17×13×17 gives 1.30. By how much the mobility falls as each cause's rates rise, the scattering is 95% by polar optical phonons and 5% by sound waves' deformation of the bands. With a mass of 1.31 mₑ the time between collisions is τ = μm/e = 0.97 fs. The thermal speed √(3kT/m) is 1.4 Å/fs, so the free path is 1.4 Å. That is no more than an atomic spacing, so the Boltzmann equation has failed here, and the value shows only that the mobility is low. AMSET's two meshes together took 1210 s on 16 CPUs (Intel Xeon).

| Electrons per cm³ | Fermi level into the band (eV) | μ xx | μ yy | μ zz | Mean μ | Mean without the dopants' scattering |
| --- | --- | --- | --- | --- | --- | --- |
| 3×10¹⁷ | −0.295 | 0.251 | 1.91 | 1.69 | 1.28 | 1.30 |
| 10¹⁸ | −0.233 | 0.245 | 1.89 | 1.67 | 1.27 | 1.30 |
| 3×10¹⁸ | −0.176 | 0.237 | 1.86 | 1.63 | 1.24 | 1.30 |
| 10¹⁹ | −0.112 | 0.222 | 1.80 | 1.57 | 1.20 | 1.28 |
| 3×10¹⁹ | −0.052 | 0.200 | 1.71 | 1.49 | 1.14 | 1.23 |
| 10²⁰ | +0.024 | 0.155 | 1.58 | 1.38 | 1.04 | 1.12 |
| 3×10²⁰ | +0.120 | 0.108 | 1.48 | 1.35 | 0.981 | 1.06 |

For electrons at 900 K the rates were summed on a 15×11×15 mesh. Its first doping is so light that it stands for the pure crystal, and a negative one means electrons. AMSET printed:

```
Average conductivity (σ), Seebeck (S) and mobility (μ) results:
  conc [cm⁻³]    temp [K]    σ [S/m]    S [µV/K]    μ [cm²/Vs]
-------------  ----------  ---------  ----------  ------------
    -1.00e+15         900   3.38e-02   -1.08e+03           0.8
    -3.00e+17         900   3.59e+00   -6.92e+02           0.7
    -1.00e+18         900   1.19e+01   -5.89e+02           0.7
    -3.00e+18         900   3.54e+01   -4.95e+02           0.7
    -1.00e+19         900   1.16e+02   -3.92e+02           0.7
    -3.00e+19         900   3.39e+02   -2.99e+02           0.7
    -1.00e+20         900   1.08e+03   -1.98e+02           0.7
    -3.00e+20         900   3.08e+03   -1.08e+02           0.6
    -1.00e+21         900   8.08e+03   -1.71e+01           0.5
```

Without the dopants' scattering, the mobility that it returned for the pure crystal is, in cm²/(V s):

```
    0.11     0.00    -0.22
    0.00     1.12     0.00
   -0.22     0.00     1.02
```

Its mean is 0.752, and a coarser mesh of 13×9×13 gives 0.784. By how much the mobility falls as each cause's rates rise, the scattering is 96% by polar optical phonons and 4% by sound waves' deformation of the bands. With a mass of 1.40 mₑ the time between collisions is τ = μm/e = 0.60 fs. The thermal speed √(3kT/m) is 1.7 Å/fs, so the free path is 1.0 Å. That is no more than an atomic spacing, so the Boltzmann equation has failed here, and the value shows only that the mobility is low. AMSET's two meshes together took 3093 s on 16 CPUs (AMD EPYC).

| Electrons per cm³ | Fermi level into the band (eV) | μ xx | μ yy | μ zz | Mean μ | Mean without the dopants' scattering |
| --- | --- | --- | --- | --- | --- | --- |
| 3×10¹⁷ | −0.486 | 0.110 | 1.12 | 1.01 | 0.747 | 0.752 |
| 10¹⁸ | −0.393 | 0.109 | 1.11 | 1.01 | 0.743 | 0.751 |
| 3×10¹⁸ | −0.307 | 0.107 | 1.10 | 1.00 | 0.736 | 0.750 |
| 10¹⁹ | −0.213 | 0.103 | 1.08 | 0.983 | 0.723 | 0.746 |
| 3×10¹⁹ | −0.124 | 0.0972 | 1.06 | 0.961 | 0.706 | 0.736 |
| 10²⁰ | −0.019 | 0.0849 | 1.02 | 0.929 | 0.676 | 0.710 |
| 3×10²⁰ | +0.102 | 0.0674 | 0.957 | 0.899 | 0.641 | 0.678 |
| 10²¹ | +0.314 | 0.0435 | 0.747 | 0.721 | 0.504 | 0.546 |

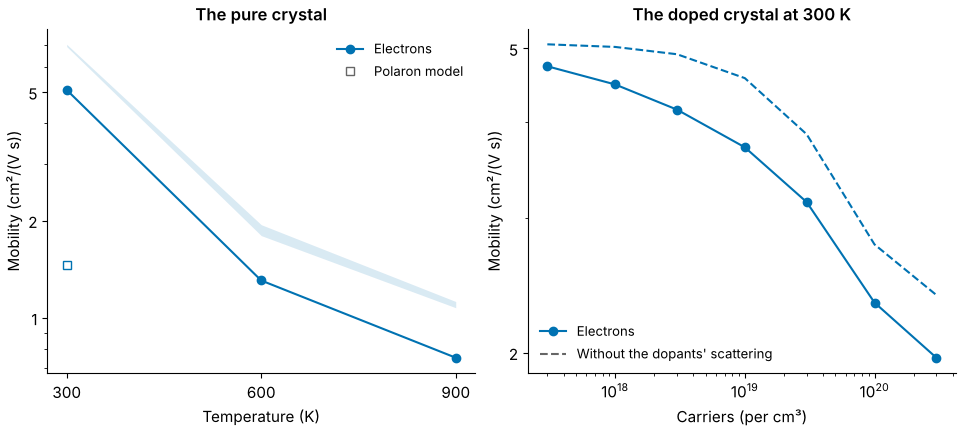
The mobility of electrons in SmMgScInF11 (F1), from the Boltzmann equation with calculated scattering rates. Lines are means over the three directions, and the shading on the left runs from the worst direction to the best, leaving out any along which the mass is over 3 at 300 K. Open squares are the polaron model's values, which count polar phonons alone and keep the mass at 300 K. On the right each carrier comes from one singly charged dopant. The free path is too short for the Boltzmann equation for electrons at 600 and 900 K.

### Rates of scattering

A carrier can emit a polar phonon only once it has that much energy, so that rate steps up there. Dopants scatter slow carriers most.

At 300 K AMSET returned these rates for electrons, per ps, averaged over the states in each range of energy. The dopants' are for 10¹⁹ per cm³.

| Energy from the edge (eV) | States | Deformation | Dopants | Polar phonons |
| --- | --- | --- | --- | --- |
| 0.006 | 33 | 4.13 | 81.8 | 180 |
| 0.015 | 62 | 7.62 | 77.1 | 176 |
| 0.025 | 106 | 11.8 | 65.5 | 168 |
| 0.034 | 106 | 15.3 | 61.0 | 166 |
| 0.044 | 166 | 21.2 | 68.5 | 158 |
| 0.053 | 202 | 24.4 | 68.0 | 294 |
| 0.064 | 208 | 25.1 | 49.9 | 482 |
| 0.072 | 192 | 25.3 | 38.5 | 599 |
| 0.083 | 218 | 26.0 | 32.9 | 689 |
| 0.092 | 228 | 26.1 | 26.5 | 866 |
| 0.102 | 238 | 26.2 | 22.9 | 949 |
| 0.112 | 208 | 26.1 | 19.0 | 936 |
| 0.121 | 252 | 26.1 | 17.3 | 950 |
| 0.131 | 192 | 25.7 | 14.7 | 927 |
| 0.141 | 274 | 25.0 | 12.9 | 918 |
| 0.151 | 232 | 24.5 | 11.8 | 907 |
| 0.161 | 222 | 23.8 | 10.6 | 902 |
| 0.170 | 184 | 23.6 | 8.97 | 884 |
| 0.179 | 222 | 23.5 | 8.48 | 853 |
| 0.189 | 216 | 24.0 | 8.20 | 830 |
| 0.198 | 244 | 23.6 | 7.66 | 824 |
| 0.208 | 262 | 23.9 | 7.52 | 805 |
| 0.217 | 232 | 23.5 | 6.39 | 785 |
| 0.228 | 184 | 23.9 | 5.88 | 766 |

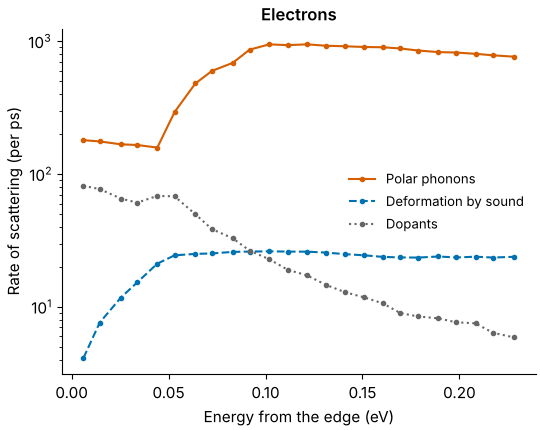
The rates at which electrons in SmMgScInF11 (F1) are scattered at 300 K, by cause, averaged over the states at each energy. The dopants' rate is for the doping that the table gives.

### The undoped crystal, and its dopants

A band holds carriers as N = 2(m kT/2πħ²)^(3/2) levels at its edge would, with m the density-of-states mass above. Heat then excites nᵢ = √(N_c N_v) exp(−E_g/2kT) of each kind. The gap is 6.379 eV, as these bands have it, with no hybrid's correction, which may make nᵢ too high, and is kept at its value for atoms at rest.

| T (K) | N_c (per cm³) | N_v (per cm³) | E_g/2kT | nᵢ (per cm³) | Fermi level above the valence top (eV) |
| --- | --- | --- | --- | --- | --- |
| 300 | 3.29×10¹⁹ | 2.67×10²¹ | 123.37 | 7.79×10⁻³⁴ | 3.246 |
| 600 | 9.58×10¹⁹ | 5.22×10²¹ | 61.69 | 1.15×10⁻⁶ | 3.293 |
| 900 | 1.70×10²⁰ | 7.80×10²¹ | 41.12 | 1590 | 3.338 |

A singly charged donor that kept the band's shape would hold one of its electrons as a hydrogen atom does. With the mean static permittivity of 7.878, it is bound by 13.606 eV × 1.18/7.878² = 259 meV, at a radius of 0.529 Å × 7.878/1.18 = 3.5 Å. That is under 5 Å, too small for this picture, so the real level depends on the dopant and is likely to be deep.

Doping fills the band, which moves the absorption edge up once the Fermi level is inside it, and the free carriers reflect light below their plasma energy ħ√((σ/τ)/(ε_vac ε∞)), where ε_vac is the vacuum's permittivity. Carriers with a mass over 3 are left out. With a mean ε∞ of 2.32, at 300 K:

| Carriers | Per cm³ | Fermi level into the band (eV) | Mean σ/τ (10¹⁶ S/(m s)) | Plasma energy (eV) |
| --- | --- | --- | --- | --- |
| electrons | 10¹⁸ | −0.090 | 2.38 | 0.0224 |
| electrons | 10¹⁹ | −0.028 | 23.6 | 0.0704 |
| electrons | 10²⁰ | +0.052 | 217 | 0.214 |
| electrons | 10²¹ | +0.349 | 1800 | 0.616 |

### The Hall effect

With one kind of carrier alone, a Hall measurement gives n/r in place of the carriers' density n. With one time between collisions, the factor r is 1 for a single parabolic band, and departs from it where bands are warped or where light and heavy carriers conduct together. The sums were taken on a mesh of 75×55×45. For each carrier, S is the sum of v²(−∂f/∂E) along an axis, in 1/mₑ, and A is that of the slopes times the band's curvature in the plane of two axes, in 1/mₑ². For a field along axis 3, r₃ = A₁₂/(S₁S₂), and likewise for the others. None is given where the carriers would have to move along an axis with a mass over 3, since they would hop. A time that changes with energy would raise r.

For electrons, axes 1, 2 and 3 lie along [1 0 0], [0 −1 0] and [1 1 2].

| T (K) | Per cm³ | S₁ | S₂ | S₃ | A₂₃ | A₁₃ | A₁₂ | r₃ |
| --- | --- | --- | --- | --- | --- | --- | --- | --- |
| 300 | 10¹⁷ | 1.245 | 1.125 | 0.1712 | 0.2053 | 0.2218 | 1.411 | 1.01 |
| 300 | 10¹⁹ | 1.239 | 1.110 | 0.1601 | 0.1888 | 0.2067 | 1.385 | 1.01 |
| 300 | 10²⁰ | 1.201 | 1.013 | 0.09139 | 0.09762 | 0.1166 | 1.220 | 1.00 |
| 600 | 10¹⁷ | 1.169 | 1.032 | 0.08155 | 0.09397 | 0.1057 | 1.213 | 1.00 |
| 600 | 10¹⁹ | 1.167 | 1.029 | 0.07844 | 0.09013 | 0.1017 | 1.206 | 1.00 |
| 600 | 10²⁰ | 1.144 | 1.009 | 0.05576 | 0.06376 | 0.07270 | 1.158 | 1.00 |
| 900 | 10¹⁷ | 1.092 | 0.9988 | 0.04900 | 0.05719 | 0.06422 | 1.113 | 1.02 |
| 900 | 10¹⁹ | 1.090 | 0.9976 | 0.04765 | 0.05564 | 0.06250 | 1.110 | 1.02 |
| 900 | 10²⁰ | 1.067 | 0.9889 | 0.03710 | 0.04382 | 0.04910 | 1.081 | 1.02 |

### Limits

A mass's error bar is its largest change when a tenth of the k-points is left out of the fit. An error bar on a value with calculated scattering is its change on a coarser mesh. That covers the sampling alone, and not the functional or the model. The electrons' coupling to polar phonons is α = 5.5, and AMSET's rates are only of the first order in it, so their mobility from the Boltzmann equation is rough. Along [1 1 2] the electrons' mass is over 3, so their motion that way would be by hopping, and band transport's values along it aren't to be believed. At 600 and 900 K the electrons' free path is no more than an atomic spacing, so the Boltzmann equation fails there, with all that rests on it. The 4f electrons are held in the core, so their levels and moments, which may trap or scatter carriers, are left out. No Boltzmann mobility is given for holes. The holes' conductivity mass is over 3 electron masses, so they would go only about an atomic spacing between collisions, and band transport doesn't describe them. Scattering by optical phonons' short-range forces, by other defects and by grain boundaries is left out, which makes a mobility too high. AMSET counts each collision with a polar phonon in full, though most only deflect a carrier slightly, which makes it too low. These mobilities are of carriers that stay in their bands. One that traps itself on a site hops in every direction, and its band's mobility then doesn't apply. AMSET can't tell whether that happens. Whether the crystal can be doped is a question for its defects.

## The gap against temperature of SmMgScInF11 in polymorph F1

Structure: F1-1 (C2/c), 60 atoms; these results are for that ordering alone

Atoms move even at 0 K, and that moves the band edges. The shift is found here by freezing the motion. In a supercell every phonon is given its root mean square amplitude at a temperature, with a random sign, and DFT gives the levels of that one arrangement. Each pattern of signs is calculated forward and reversed, which cancels every term that is odd in the displacements, and several patterns show how much is left of the cross terms between modes. The same signs serve at every temperature. Freezing the atoms is sound between levels that lie far more than a phonon's energy apart, and is rough for closer ones.

The levels are from VASP with r²SCAN+rVV10 at a cutoff of 500 eV. The density is summed at the one wave vector (¼, ¼, ¼) of the supercell, which can split degenerate levels a little, and the wave vectors of the band edges are added with no weight. The weighted point alone sets the Fermi level, so the occupations that VASP prints at the others mean nothing, and the edges are found by counting bands. Only differences from the same supercell at rest are used. A single edge's shift is measured from the cell's mean electrostatic potential, and only the gap's is free of that reference.

### The supercells and their phonons

A displaced supercell samples only the phonons whose waves fit it, so it should be wide in every direction. Among the multiples of the cell of its size, the roundest was taken, and a smaller one to show how much the size matters.

| Supercell | Atoms | Rows, in the cell's vectors | Lengths (Å) | Volume (Å³) |
| --- | --- | --- | --- | --- |
| Main | 120 | −1 −1 0; −1 1 0; 0 0 −1 | 11.20, 11.20, 13.65 | 1546 |
| Small | 60 | 1 0 0; 0 1 0; 0 0 1 | 6.69, 8.98, 13.65 | 773 |

The phonons come from PET-MAD, a potential learned from r²SCAN, which is the one meant here unless another is named, by displacements of 0.02 Å at DFT's lattice. Its atoms were first relaxed, and moved by at most 0.058 Å. The modes are then laid on DFT's own positions. The main supercell has 357 modes besides the translations, all real. Their frequencies in THz are:

```
0.58 1.47 1.55 1.71 1.75 1.84 1.95 1.95 1.99 2.10 2.11 2.13 2.15 2.15 2.19 2.23
2.33 2.36 2.42 2.46 2.47 2.48 2.50 2.55 2.57 2.58 2.58 2.59 2.68 2.75 2.78 2.81
2.89 2.96 2.96 2.99 3.08 3.09 3.15 3.20 3.23 3.24 3.27 3.29 3.32 3.32 3.36 3.47
3.51 3.56 3.56 3.57 3.60 3.65 3.66 3.70 3.72 3.75 3.75 3.77 3.83 3.84 3.89 3.91
3.92 4.04 4.06 4.07 4.10 4.10 4.11 4.13 4.16 4.18 4.25 4.29 4.32 4.33 4.34 4.35
4.37 4.38 4.40 4.42 4.43 4.44 4.45 4.50 4.50 4.54 4.55 4.56 4.59 4.60 4.67 4.71
4.75 4.76 4.78 4.85 4.88 4.88 4.92 4.92 4.94 5.00 5.01 5.05 5.07 5.11 5.13 5.15
5.17 5.19 5.21 5.26 5.29 5.31 5.32 5.36 5.37 5.38 5.43 5.45 5.47 5.50 5.51 5.59
5.61 5.61 5.64 5.66 5.67 5.70 5.77 5.78 5.90 5.91 5.93 5.93 5.98 6.00 6.02 6.04
6.08 6.09 6.22 6.27 6.29 6.38 6.39 6.41 6.52 6.58 6.62 6.69 6.69 6.70 6.73 6.75
6.79 6.84 6.87 6.88 6.97 6.99 7.03 7.12 7.14 7.17 7.18 7.20 7.24 7.29 7.30 7.46
7.54 7.54 7.58 7.61 7.73 7.74 7.82 7.86 7.87 7.93 7.96 7.99 8.10 8.11 8.17 8.18
8.21 8.23 8.24 8.37 8.38 8.41 8.41 8.43 8.43 8.60 8.63 8.67 8.70 8.72 8.74 8.77
8.80 8.87 8.88 8.94 9.08 9.11 9.13 9.16 9.20 9.23 9.30 9.35 9.37 9.37 9.40 9.54
9.56 9.61 9.62 9.73 9.74 9.80 9.84 9.91 10.00 10.03 10.04 10.04 10.31 10.34 10.41 10.42
10.44 10.45 10.57 10.75 10.78 10.79 10.82 10.86 10.88 10.95 10.96 10.99 11.06 11.06 11.09 11.09
11.11 11.15 11.16 11.22 11.26 11.26 11.31 11.37 11.39 11.39 11.41 11.52 11.68 11.78 11.79 11.79
11.86 11.90 11.98 12.11 12.13 12.18 12.28 12.31 12.39 12.50 12.54 12.62 12.71 12.74 12.78 12.81
12.82 12.88 12.90 12.91 12.94 13.05 13.12 13.24 13.26 13.28 13.32 13.33 13.36 13.38 13.45 13.61
13.65 13.76 13.77 13.80 13.85 13.93 14.01 14.13 14.25 14.25 14.26 14.30 14.39 14.49 14.73 14.77
14.81 14.88 15.04 15.05 15.06 15.55 15.57 15.57 15.79 15.85 15.86 15.92 15.93 15.98 15.98 16.11
16.13 16.21 16.27 16.36 16.83 17.18 17.50 17.53 17.58 17.74 17.79 17.86 17.91 17.98 18.15 18.16
18.17 18.22 18.34 18.47 18.50
```

A mode of angular frequency ω has the mean square amplitude σ² = (ħ/2ω) coth(ħω/2kT), in coordinates weighted by the square root of the mass. Summed over the modes, that gives each element's root mean square displacement along one axis, in pm:

| T (K) | F | Mg | Sc | In | Sm |
| --- | --- | --- | --- | --- | --- |
| 0 | 6.6 | 5.0 | 4.0 | 3.2 | 3.1 |
| 75 | 7.8 | 5.2 | 4.3 | 3.7 | 3.7 |
| 150 | 9.6 | 5.9 | 5.1 | 4.6 | 4.8 |
| 300 | 12.9 | 7.5 | 6.8 | 6.3 | 6.6 |
| 600 | 17.9 | 10.3 | 9.3 | 8.8 | 9.2 |

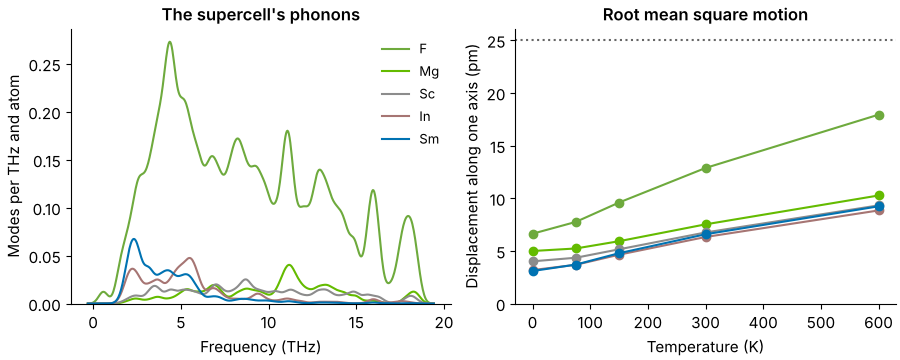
The phonons from which the supercell of 120 atoms is displaced, divided among the elements by their shares of each mode's kinetic energy (left), and each element's harmonic motion (right). Temperatures at which any element passes the dotted line aren't used.

Harmonic motion is taken as a guide only up to 25 pm, and the supercells are displaced as at 0, 300 and 600 K.

### The main supercell, of 120 atoms

At rest its 912 electrons fill 456 bands. VASP's settings, its cycles and its levels round the gap were:

```
ENCUT = 500
EDIFF = 3.6e-05
NBANDS = 564
ISMEAR = 0
SIGMA = 0.02
METAGGA = R2SCAN
LUSE_VDW = True
BPARAM = 11.95
CPARAM = 0.0093
ISYM = -1
```

```
       N       E                     dE             d eps       ncg     rms          rms(c)
DAV:   1    -0.126403877429E+04   -0.12640E+04   -0.19093E+01  4260   0.195E+01    0.479E+00
DAV:   2    -0.126374012839E+04    0.29865E+00   -0.25042E+00  4350   0.102E+01    0.242E+00
DAV:   3    -0.126371651365E+04    0.23615E-01   -0.51831E-01  4560   0.347E+00    0.180E+00
DAV:   4    -0.126372074718E+04   -0.42335E-02   -0.83177E-02  4530   0.222E+00    0.165E+00
DAV:   5    -0.126372296855E+04   -0.22214E-02   -0.18730E-02  4560   0.892E-01    0.726E-01
DAV:   6    -0.126372021323E+04    0.27553E-02   -0.13338E-02  4560   0.901E-01    0.913E-02
DAV:   7    -0.126372012833E+04    0.84903E-04   -0.44657E-03  4470   0.321E-01    0.708E-02
DAV:   8    -0.126372005976E+04    0.68575E-04   -0.49031E-04  3300   0.171E-01    0.458E-02
DAV:   9    -0.126372000159E+04    0.58168E-04   -0.58088E-05  1860   0.103E-01    0.227E-02
DAV:  10    -0.126372000849E+04   -0.69008E-05   -0.62314E-05  1860   0.778E-02    0.126E-02
DAV:  11    -0.126372001729E+04   -0.88013E-05   -0.46224E-05  1860   0.823E-02    0.717E-03
DAV:  12    -0.126372002019E+04   -0.29013E-05   -0.34376E-05  1860   0.667E-02
   1 F= -.12637200E+04 E0= -.12637200E+04  d E =-.151988E-16
```

```
 k-point     2 :       0.0000    0.0000    0.0000
  band No.  band energies     occupation
    451      -1.1439      2.00000
    452      -1.1304      2.00000
    453      -1.1108      2.00000
    454      -1.0726      2.00000
    455      -1.0710      2.00000
    456      -1.0675      2.00000
    457       5.2630      0.00000
    458       5.9701      0.00000
    459       5.9861      0.00000
    460       5.9921      0.00000
    461       6.0145      0.00000
    462       6.0291      0.00000
```
The first 20 valence levels, from the gap outwards: −1.0675 −1.0710 −1.0726 −1.1108 −1.1304 −1.1439 −1.1683 −1.1748 −1.1829 −1.1875 −1.1915 −1.2032 −1.2282 −1.2299 −1.2414 −1.2583 −1.2714 −1.3071 −1.3086 −1.3135

In the supercell's zone the valence edge lies at Γ, and the conduction edge at Γ. The gap at rest is 5.2630 − (−1.0675) = 6.3305 eV, the energy is −1263.7200 eV, and the root mean square force 0.009 eV/Å.

Vibrations mix levels that are closer than a phonon's energy, which here reaches 77 meV. So each edge is followed as the mean of a group of levels, cut off at the widest spacing that starts within 77 meV of the edge and ends beyond 35 meV. That is the mean of 3 levels within 0.005 eV for the valence edge, at −1.0704 eV, and one level for the conduction edge, at 5.2630 eV. Their separation at rest is 6.3334 eV, and its change is taken as the gap's shift.

#### Main supercell at 0 K

Pattern 1, forward: 12 cycles, energy −1260.4861 eV, root mean square force 0.513 eV/Å.

```
 k-point     2 :       0.0000    0.0000    0.0000
  band No.  band energies     occupation
    451      -0.9687      2.00000
    452      -0.9471      2.00000
    453      -0.8723      2.00000
    454      -0.8577      2.00000
    455      -0.7977      2.00000
    456      -0.7817      2.00000
    457       5.0886      0.00000
    458       5.6346      0.00000
    459       5.7616      0.00000
    460       5.7798      0.00000
    461       5.8435      0.00000
    462       5.8924      0.00000
```
The first 20 valence levels, from the gap outwards: −0.7817 −0.7977 −0.8577 −0.8723 −0.9471 −0.9687 −0.9982 −1.0266 −1.0454 −1.0696 −1.1041 −1.1082 −1.1306 −1.1538 −1.1673 −1.1751 −1.1856 −1.1980 −1.2232 −1.2374

Pattern 1, reversed: 12 cycles, energy −1260.3682 eV, root mean square force 0.545 eV/Å.

```
 k-point     2 :       0.0000    0.0000    0.0000
  band No.  band energies     occupation
    451      -0.8772      2.00000
    452      -0.8619      2.00000
    453      -0.8143      2.00000
    454      -0.7770      2.00000
    455      -0.6868      2.00000
    456      -0.5218      2.00000
    457       5.2659      0.00000
    458       5.8009      0.00000
    459       5.8613      0.00000
    460       5.9167      0.00000
    461       5.9667      0.00000
    462       6.0145      0.00000
```
The first 20 valence levels, from the gap outwards: −0.5218 −0.6868 −0.7770 −0.8143 −0.8619 −0.8772 −0.9146 −0.9258 −0.9443 −0.9621 −0.9966 −1.0330 −1.0493 −1.0813 −1.0888 −1.1151 −1.1284 −1.1655 −1.1678 −1.1978

Pattern 2, forward: 12 cycles, energy −1260.4639 eV, root mean square force 0.528 eV/Å.

```
 k-point     2 :       0.0000    0.0000    0.0000
  band No.  band energies     occupation
    451      -0.9555      2.00000
    452      -0.9485      2.00000
    453      -0.8289      2.00000
    454      -0.7712      2.00000
    455      -0.7166      2.00000
    456      -0.6434      2.00000
    457       5.2368      0.00000
    458       5.7972      0.00000
    459       5.8078      0.00000
    460       5.8413      0.00000
    461       5.9076      0.00000
    462       5.9198      0.00000
```
The first 20 valence levels, from the gap outwards: −0.6434 −0.7166 −0.7712 −0.8289 −0.9485 −0.9555 −0.9650 −0.9967 −1.0074 −1.0319 −1.0564 −1.0713 −1.0962 −1.1200 −1.1443 −1.1535 −1.1832 −1.1931 −1.2173 −1.2219

Pattern 2, reversed: 12 cycles, energy −1260.3899 eV, root mean square force 0.534 eV/Å.

```
 k-point     2 :       0.0000    0.0000    0.0000
  band No.  band energies     occupation
    451      -1.0235      2.00000
    452      -0.9917      2.00000
    453      -0.9378      2.00000
    454      -0.8991      2.00000
    455      -0.8715      2.00000
    456      -0.8496      2.00000
    457       5.0467      0.00000
    458       5.6620      0.00000
    459       5.8057      0.00000
    460       5.8750      0.00000
    461       5.9008      0.00000
    462       5.9514      0.00000
```
The first 20 valence levels, from the gap outwards: −0.8496 −0.8715 −0.8991 −0.9378 −0.9917 −1.0235 −1.0437 −1.0590 −1.0867 −1.1033 −1.1301 −1.1370 −1.1570 −1.1584 −1.1903 −1.2174 −1.2464 −1.2581 −1.2675 −1.2786

Pattern 3, forward: 12 cycles, energy −1260.3356 eV, root mean square force 0.545 eV/Å.

```
 k-point     2 :       0.0000    0.0000    0.0000
  band No.  band energies     occupation
    451      -0.9992      2.00000
    452      -0.9594      2.00000
    453      -0.9543      2.00000
    454      -0.8215      2.00000
    455      -0.7802      2.00000
    456      -0.6005      2.00000
    457       5.1297      0.00000
    458       5.7921      0.00000
    459       5.8906      0.00000
    460       5.9002      0.00000
    461       5.9206      0.00000
    462       6.0100      0.00000
```
The first 20 valence levels, from the gap outwards: −0.6005 −0.7802 −0.8215 −0.9543 −0.9594 −0.9992 −1.0286 −1.0429 −1.0843 −1.1370 −1.1409 −1.1553 −1.1656 −1.1813 −1.1916 −1.2047 −1.2350 −1.2481 −1.2610 −1.2731

Pattern 3, reversed: 12 cycles, energy −1260.4775 eV, root mean square force 0.515 eV/Å.

```
 k-point     2 :       0.0000    0.0000    0.0000
  band No.  band energies     occupation
    451      -0.9997      2.00000
    452      -0.9652      2.00000
    453      -0.8615      2.00000
    454      -0.8549      2.00000
    455      -0.6466      2.00000
    456      -0.5896      2.00000
    457       5.2096      0.00000
    458       5.5770      0.00000
    459       5.6273      0.00000
    460       5.7365      0.00000
    461       5.7896      0.00000
    462       5.8267      0.00000
```
The first 20 valence levels, from the gap outwards: −0.5896 −0.6466 −0.8549 −0.8615 −0.9652 −0.9997 −1.0033 −1.0231 −1.0279 −1.0316 −1.0483 −1.0700 −1.1105 −1.1382 −1.1486 −1.1572 −1.1718 −1.2030 −1.2122 −1.2308

| Pattern | Separation, forward (eV) | Reversed (eV) | Their mean (eV) | Less that at rest (meV) | Valence edge's shift (meV) | Conduction edge's shift (meV) |
| --- | --- | --- | --- | --- | --- | --- |
| 1 | 5.9010 | 5.9278 | 5.9144 | −419.0 | +333.2 | −85.8 |
| 2 | 5.9472 | 5.9201 | 5.9337 | −399.7 | +278.5 | −121.2 |
| 3 | 5.8638 | 5.9066 | 5.8852 | −448.2 | +354.8 | −93.4 |

The mean shift of the gap is −422.3 meV, with a standard error of 14.1 meV over the 3 patterns.

#### Main supercell at 300 K

Pattern 1, forward: 12 cycles, energy −1257.8394 eV, root mean square force 0.605 eV/Å.

```
 k-point     2 :       0.0000    0.0000    0.0000
  band No.  band energies     occupation
    451      -0.8310      2.00000
    452      -0.8281      2.00000
    453      -0.7441      2.00000
    454      -0.7196      2.00000
    455      -0.6591      2.00000
    456      -0.6169      2.00000
    457       5.0068      0.00000
    458       5.5048      0.00000
    459       5.6769      0.00000
    460       5.6927      0.00000
    461       5.7377      0.00000
    462       5.7876      0.00000
```
The first 20 valence levels, from the gap outwards: −0.6169 −0.6591 −0.7196 −0.7441 −0.8281 −0.8310 −0.8585 −0.8913 −0.9304 −0.9506 −0.9690 −0.9875 −1.0295 −1.0389 −1.0452 −1.0688 −1.0906 −1.1022 −1.1158 −1.1291

Pattern 1, reversed: 12 cycles, energy −1257.5197 eV, root mean square force 0.654 eV/Å.

```
 k-point     2 :       0.0000    0.0000    0.0000
  band No.  band energies     occupation
    451      -0.7596      2.00000
    452      -0.7183      2.00000
    453      -0.6916      2.00000
    454      -0.6331      2.00000
    455      -0.5534      2.00000
    456      -0.3305      2.00000
    457       5.2042      0.00000
    458       5.5950      0.00000
    459       5.7001      0.00000
    460       5.7910      0.00000
    461       5.8112      0.00000
    462       5.8866      0.00000
```
The first 20 valence levels, from the gap outwards: −0.3305 −0.5534 −0.6331 −0.6916 −0.7183 −0.7596 −0.7804 −0.8078 −0.8235 −0.8728 −0.9139 −0.9353 −0.9611 −0.9877 −1.0066 −1.0228 −1.0308 −1.0646 −1.0834 −1.1069

Pattern 2, forward: 12 cycles, energy −1257.6735 eV, root mean square force 0.617 eV/Å.

```
 k-point     2 :       0.0000    0.0000    0.0000
  band No.  band energies     occupation
    451      -0.6675      2.00000
    452      -0.6515      2.00000
    453      -0.6334      2.00000
    454      -0.5370      2.00000
    455      -0.4987      2.00000
    456      -0.3332      2.00000
    457       5.1256      0.00000
    458       5.6578      0.00000
    459       5.7456      0.00000
    460       5.7578      0.00000
    461       5.7674      0.00000
    462       5.8193      0.00000
```
The first 20 valence levels, from the gap outwards: −0.3332 −0.4987 −0.5370 −0.6334 −0.6515 −0.6675 −0.7258 −0.7829 −0.8458 −0.8756 −0.8956 −0.9161 −0.9555 −0.9674 −1.0002 −1.0048 −1.0450 −1.0528 −1.0827 −1.1195

Pattern 2, reversed: 12 cycles, energy −1257.5519 eV, root mean square force 0.644 eV/Å.

```
 k-point     2 :       0.0000    0.0000    0.0000
  band No.  band energies     occupation
    451      -0.9027      2.00000
    452      -0.8809      2.00000
    453      -0.8489      2.00000
    454      -0.7829      2.00000
    455      -0.7664      2.00000
    456      -0.7339      2.00000
    457       4.8929      0.00000
    458       5.5193      0.00000
    459       5.6729      0.00000
    460       5.7399      0.00000
    461       5.7747      0.00000
    462       5.8337      0.00000
```
The first 20 valence levels, from the gap outwards: −0.7339 −0.7664 −0.7829 −0.8489 −0.8809 −0.9027 −0.9242 −0.9310 −0.9516 −0.9562 −0.9761 −1.0121 −1.0244 −1.0376 −1.0612 −1.0854 −1.1091 −1.1474 −1.1669 −1.1778

Pattern 3, forward: 12 cycles, energy −1257.4836 eV, root mean square force 0.657 eV/Å.

```
 k-point     2 :       0.0000    0.0000    0.0000
  band No.  band energies     occupation
    451      -0.8222      2.00000
    452      -0.7904      2.00000
    453      -0.7604      2.00000
    454      -0.6040      2.00000
    455      -0.5122      2.00000
    456      -0.4073      2.00000
    457       4.9909      0.00000
    458       5.6066      0.00000
    459       5.6903      0.00000
    460       5.8110      0.00000
    461       5.8752      0.00000
    462       5.8812      0.00000
```
The first 20 valence levels, from the gap outwards: −0.4073 −0.5122 −0.6040 −0.7604 −0.7904 −0.8222 −0.8879 −0.9256 −0.9611 −1.0077 −1.0199 −1.0509 −1.0686 −1.0876 −1.1038 −1.1275 −1.1483 −1.1550 −1.1645 −1.1893

Pattern 3, reversed: 12 cycles, energy −1257.8188 eV, root mean square force 0.616 eV/Å.

```
 k-point     2 :       0.0000    0.0000    0.0000
  band No.  band energies     occupation
    451      -0.8334      2.00000
    452      -0.8217      2.00000
    453      -0.7552      2.00000
    454      -0.6922      2.00000
    455      -0.4062      2.00000
    456      -0.3387      2.00000
    457       5.0803      0.00000
    458       5.5468      0.00000
    459       5.5840      0.00000
    460       5.6296      0.00000
    461       5.7301      0.00000
    462       5.7634      0.00000
```
The first 20 valence levels, from the gap outwards: −0.3387 −0.4062 −0.6922 −0.7552 −0.8217 −0.8334 −0.8587 −0.9095 −0.9161 −0.9357 −0.9617 −0.9863 −0.9949 −1.0439 −1.0654 −1.0709 −1.0816 −1.0944 −1.1171 −1.1363

| Pattern | Separation, forward (eV) | Reversed (eV) | Their mean (eV) | Less that at rest (meV) | Valence edge's shift (meV) | Conduction edge's shift (meV) |
| --- | --- | --- | --- | --- | --- | --- |
| 1 | 5.6720 | 5.7099 | 5.6909 | −642.4 | +484.9 | −157.5 |
| 2 | 5.5819 | 5.6540 | 5.6179 | −715.4 | +461.7 | −253.8 |
| 3 | 5.4987 | 5.5593 | 5.5290 | −804.3 | +576.9 | −227.4 |

The mean shift of the gap is −720.7 meV, with a standard error of 46.8 meV over the 3 patterns.

#### Main supercell at 600 K

Pattern 1, forward: 12 cycles, energy −1252.9094 eV, root mean square force 0.801 eV/Å.

```
 k-point     2 :       0.0000    0.0000    0.0000
  band No.  band energies     occupation
    451      -0.5842      2.00000
    452      -0.5280      2.00000
    453      -0.5048      2.00000
    454      -0.4741      2.00000
    455      -0.4406      2.00000
    456      -0.3529      2.00000
    457       4.8706      0.00000
    458       5.3205      0.00000
    459       5.5047      0.00000
    460       5.5570      0.00000
    461       5.5920      0.00000
    462       5.6419      0.00000
```
The first 20 valence levels, from the gap outwards: −0.3529 −0.4406 −0.4741 −0.5048 −0.5280 −0.5842 −0.6075 −0.7329 −0.7773 −0.7872 −0.7995 −0.8204 −0.8487 −0.8636 −0.8917 −0.9082 −0.9347 −0.9497 −0.9574 −0.9672

Pattern 1, reversed: 12 cycles, energy −1252.2125 eV, root mean square force 0.888 eV/Å.

```
 k-point     2 :       0.0000    0.0000    0.0000
  band No.  band energies     occupation
    451      -0.5445      2.00000
    452      -0.4537      2.00000
    453      -0.4169      2.00000
    454      -0.3744      2.00000
    455      -0.2979      2.00000
    456      -0.0352      2.00000
    457       5.1039      0.00000
    458       5.3336      0.00000
    459       5.4908      0.00000
    460       5.6369      0.00000
    461       5.6669      0.00000
    462       5.7150      0.00000
```
The first 20 valence levels, from the gap outwards: −0.0352 −0.2979 −0.3744 −0.4169 −0.4537 −0.5445 −0.5598 −0.6119 −0.6394 −0.6707 −0.7094 −0.7614 −0.7930 −0.8349 −0.8459 −0.8659 −0.8865 −0.8950 −0.9045 −0.9298

Pattern 2, forward: 12 cycles, energy −1252.3652 eV, root mean square force 0.829 eV/Å.

```
 k-point     2 :       0.0000    0.0000    0.0000
  band No.  band energies     occupation
    451      -0.3158      2.00000
    452      -0.3011      2.00000
    453      -0.1989      2.00000
    454      -0.1480      2.00000
    455      -0.0677      2.00000
    456       0.0816      2.00000
    457       4.9880      0.00000
    458       5.5017      0.00000
    459       5.6036      0.00000
    460       5.6231      0.00000
    461       5.6411      0.00000
    462       5.6753      0.00000
```
The first 20 valence levels, from the gap outwards: 0.0816 −0.0677 −0.1480 −0.1989 −0.3011 −0.3158 −0.3643 −0.5659 −0.5711 −0.6245 −0.6743 −0.6962 −0.7049 −0.7267 −0.7457 −0.8101 −0.8270 −0.8453 −0.8793 −0.9518

Pattern 2, reversed: 12 cycles, energy −1252.1807 eV, root mean square force 0.883 eV/Å.

```
 k-point     2 :       0.0000    0.0000    0.0000
  band No.  band energies     occupation
    451      -0.6840      2.00000
    452      -0.6121      2.00000
    453      -0.5836      2.00000
    454      -0.5534      2.00000
    455      -0.3980      2.00000
    456      -0.2797      2.00000
    457       4.6577      0.00000
    458       5.3074      0.00000
    459       5.5124      0.00000
    460       5.5399      0.00000
    461       5.6008      0.00000
    462       5.6569      0.00000
```
The first 20 valence levels, from the gap outwards: −0.2797 −0.3980 −0.5534 −0.5836 −0.6121 −0.6840 −0.7156 −0.7399 −0.7525 −0.7933 −0.8248 −0.8267 −0.8627 −0.9079 −0.9268 −0.9532 −0.9623 −1.0094 −1.0146 −1.0343

Pattern 3, forward: 12 cycles, energy −1252.1878 eV, root mean square force 0.883 eV/Å.

```
 k-point     2 :       0.0000    0.0000    0.0000
  band No.  band energies     occupation
    451      -0.5763      2.00000
    452      -0.5151      2.00000
    453      -0.4667      2.00000
    454      -0.3221      2.00000
    455      -0.0944      2.00000
    456      -0.0176      2.00000
    457       4.7224      0.00000
    458       5.3769      0.00000
    459       5.4626      0.00000
    460       5.5996      0.00000
    461       5.7738      0.00000
    462       5.8024      0.00000
```
The first 20 valence levels, from the gap outwards: −0.0176 −0.0944 −0.3221 −0.4667 −0.5151 −0.5763 −0.5953 −0.6864 −0.7180 −0.7847 −0.8020 −0.8359 −0.8649 −0.8821 −0.9337 −0.9694 −0.9965 −1.0049 −1.0241 −1.0367

Pattern 3, reversed: 12 cycles, energy −1252.8832 eV, root mean square force 0.818 eV/Å.

```
 k-point     2 :       0.0000    0.0000    0.0000
  band No.  band energies     occupation
    451      -0.6348      2.00000
    452      -0.5832      2.00000
    453      -0.5500      2.00000
    454      -0.4762      2.00000
    455      -0.0694      2.00000
    456       0.0086      2.00000
    457       4.9120      0.00000
    458       5.4341      0.00000
    459       5.4682      0.00000
    460       5.4951      0.00000
    461       5.5872      0.00000
    462       5.6357      0.00000
```
The first 20 valence levels, from the gap outwards: 0.0086 −0.0694 −0.4762 −0.5500 −0.5832 −0.6348 −0.6942 −0.6992 −0.7461 −0.7808 −0.8022 −0.8254 −0.8664 −0.8853 −0.9050 −0.9274 −0.9398 −0.9527 −0.9647 −0.9728

| Pattern | Separation, forward (eV) | Reversed (eV) | Their mean (eV) | Less that at rest (meV) | Valence edge's shift (meV) | Conduction edge's shift (meV) |
| --- | --- | --- | --- | --- | --- | --- |
| 1 | 5.2931 | 5.3397 | 5.3164 | −1016.9 | +741.2 | −275.8 |
| 2 | 5.0327 | 5.0681 | 5.0504 | −1283.0 | +842.8 | −440.1 |
| 3 | 4.8671 | 5.0910 | 4.9791 | −1354.3 | +908.5 | −445.8 |

The mean shift of the gap is −1218.1 meV, with a standard error of 102.7 meV over the 3 patterns.

### The small supercell, of 60 atoms

At rest its 456 electrons fill 228 bands. VASP's settings, its cycles and its levels round the gap were:

```
ENCUT = 500
EDIFF = 1.8e-05
NBANDS = 282
ISMEAR = 0
SIGMA = 0.02
METAGGA = R2SCAN
LUSE_VDW = True
BPARAM = 11.95
CPARAM = 0.0093
ISYM = -1
```

```
       N       E                     dE             d eps       ncg     rms          rms(c)
DAV:   1    -0.631953018382E+03   -0.63195E+03   -0.97233E+00  2115   0.197E+01    0.312E+00
DAV:   2    -0.631863374435E+03    0.89644E-01   -0.13675E+00  2130   0.835E+00    0.198E+00
DAV:   3    -0.631844841353E+03    0.18533E-01   -0.23095E-01  2280   0.354E+00    0.138E+00
DAV:   4    -0.631846606045E+03   -0.17647E-02   -0.61480E-02  2220   0.201E+00    0.935E-01
DAV:   5    -0.631846360435E+03    0.24561E-03   -0.94289E-03  2235   0.938E-01    0.177E-01
DAV:   6    -0.631846106229E+03    0.25421E-03   -0.47478E-03  1995   0.662E-01    0.142E-01
DAV:   7    -0.631846060501E+03    0.45728E-04   -0.12700E-03  2280   0.211E-01    0.428E-02
DAV:   8    -0.631845980089E+03    0.80412E-04   -0.16996E-04  1560   0.138E-01    0.145E-02
DAV:   9    -0.631845972090E+03    0.79990E-05   -0.41906E-05  1005   0.102E-01    0.189E-02
DAV:  10    -0.631845972578E+03   -0.48757E-06   -0.10891E-04  1530   0.722E-02    0.247E-02
DAV:  11    -0.631845975184E+03   -0.26064E-05   -0.16225E-05   930   0.648E-02    0.988E-03
DAV:  12    -0.631845976123E+03   -0.93826E-06   -0.10421E-05   930   0.502E-02
   1 F= -.63184598E+03 E0= -.63184598E+03  d E =-.189976E-18
```

```
 k-point     2 :       0.0000    0.0000    0.0000
  band No.  band energies     occupation
    223      -1.1829      2.00000
    224      -1.1748      2.00000
    225      -1.1439      2.00000
    226      -1.1306      2.00000
    227      -1.1110      2.00000
    228      -1.0711      2.00000
    229       5.2631      0.00000
    230       6.0138      0.00000
    231       6.0357      0.00000
    232       6.0784      0.00000
    233       6.1053      0.00000
    234       6.1298      0.00000
```

In the supercell's zone the valence edge lies at Γ, and the conduction edge at Γ. The gap at rest is 5.2631 − (−1.0711) = 6.3342 eV, the energy is −631.8460 eV, and the root mean square force 0.009 eV/Å.

Vibrations mix levels that are closer than a phonon's energy, which here reaches 76 meV. So each edge is followed as the mean of a group of levels, cut off at the widest spacing that starts within 76 meV of the edge and ends beyond 35 meV. That is one level for the valence edge, at −1.0711 eV, and one level for the conduction edge, at 5.2631 eV. Their separation at rest is 6.3342 eV, and its change is taken as the gap's shift.

#### Small supercell at 300 K

Pattern 1, forward: 12 cycles, energy −628.6896 eV, root mean square force 0.732 eV/Å.

```
 k-point     2 :       0.0000    0.0000    0.0000
  band No.  band energies     occupation
    223      -1.0804      2.00000
    224      -1.0019      2.00000
    225      -0.9748      2.00000
    226      -0.9617      2.00000
    227      -0.9213      2.00000
    228      -0.4831      2.00000
    229       5.0367      0.00000
    230       5.9142      0.00000
    231       5.9717      0.00000
    232       6.0526      0.00000
    233       6.1737      0.00000
    234       6.2461      0.00000
```

Pattern 1, reversed: 12 cycles, energy −628.7974 eV, root mean square force 0.583 eV/Å.

```
 k-point     2 :       0.0000    0.0000    0.0000
  band No.  band energies     occupation
    223      -0.8044      2.00000
    224      -0.7799      2.00000
    225      -0.7576      2.00000
    226      -0.7209      2.00000
    227      -0.7061      2.00000
    228      -0.5636      2.00000
    229       5.2067      0.00000
    230       5.5991      0.00000
    231       5.6664      0.00000
    232       5.8000      0.00000
    233       5.8239      0.00000
    234       5.8458      0.00000
```

Pattern 2, forward: 12 cycles, energy −628.6292 eV, root mean square force 0.590 eV/Å.

```
 k-point     2 :       0.0000    0.0000    0.0000
  band No.  band energies     occupation
    223      -0.9831      2.00000
    224      -0.9598      2.00000
    225      -0.9075      2.00000
    226      -0.7630      2.00000
    227      -0.6621      2.00000
    228      -0.4359      2.00000
    229       5.0636      0.00000
    230       5.8223      0.00000
    231       5.9510      0.00000
    232       5.9902      0.00000
    233       6.0401      0.00000
    234       6.1291      0.00000
```

Pattern 2, reversed: 12 cycles, energy −628.7889 eV, root mean square force 0.630 eV/Å.

```
 k-point     2 :       0.0000    0.0000    0.0000
  band No.  band energies     occupation
    223      -1.0071      2.00000
    224      -0.8776      2.00000
    225      -0.8255      2.00000
    226      -0.6420      2.00000
    227      -0.5925      2.00000
    228      -0.4195      2.00000
    229       5.1143      0.00000
    230       5.3371      0.00000
    231       5.4686      0.00000
    232       5.8421      0.00000
    233       6.0141      0.00000
    234       6.0649      0.00000
```

| Pattern | Separation, forward (eV) | Reversed (eV) | Their mean (eV) | Less that at rest (meV) | Valence edge's shift (meV) | Conduction edge's shift (meV) |
| --- | --- | --- | --- | --- | --- | --- |
| 1 | 5.5198 | 5.7703 | 5.6450 | −689.1 | +547.8 | −141.4 |
| 2 | 5.4995 | 5.5338 | 5.5167 | −817.5 | +643.4 | −174.1 |

The mean shift of the gap is −753.3 meV, with a standard error of 64.2 meV over the 2 patterns.

### Wider groups of levels

Displacements also make the edge's levels repel those a little further out. That narrows the gap in the real crystal too, but a supercell holds only a few of those levels, and one that happens to lie close can push far too hard. In a flat band the outermost level is also just that of the site which the displacements favour most. The mean of a wider group, cut off at the widest spacing between 0.15 and 0.35 eV from the edge, has none of these effects among its own levels, real or not, though it keeps those with deeper ones, and may take in other bands that move differently. Its difference from the edge's own shift is counted as an error. In the main supercell the wide groups have 20 and 1 of the valence and conduction levels, whose means lie 6.4561 eV apart at rest. In the small supercell the wide groups have 6 and 1 of the valence and conduction levels, whose means lie 6.3988 eV apart at rest.

| Supercell | T (K) | Pattern | Separation, forward (eV) | Reversed (eV) | Their mean less that at rest (meV) |
| --- | --- | --- | --- | --- | --- |
| Main | 0 | 1 | 6.1410 | 6.2314 | −269.9 |
| Main | 0 | 2 | 6.2529 | 6.1420 | −258.7 |
| Main | 0 | 3 | 6.2029 | 6.2343 | −237.5 |
| Main | 300 | 1 | 5.9371 | 6.0584 | −458.4 |
| Main | 300 | 2 | 5.9552 | 5.8667 | −545.2 |
| Main | 300 | 3 | 5.9306 | 5.9813 | −500.2 |
| Main | 600 | 1 | 5.6071 | 5.7554 | −774.9 |
| Main | 600 | 2 | 5.5349 | 5.4294 | −974.0 |
| Main | 600 | 3 | 5.4287 | 5.6254 | −929.1 |
| Small | 300 | 1 | 5.9406 | 5.9288 | −464.1 |
| Small | 300 | 2 | 5.8488 | 5.8417 | −553.6 |

### The amplitudes against DFT's forces

The displaced supercells also test the amplitudes. DFT's forces F do the work W = −F·u against the displacements u, which for harmonic motion is twice the energy E above rest. So 2E − W/2 is the quadratic part of DFT's energy, which should equal the potential's harmonic energy, and W/2 − E is the quartic part.

| T (K) | Pattern | Potential's harmonic energy (eV) | E, mean of the pair (eV) | W, mean of the pair (eV) | Quadratic part (eV) | Quartic part (eV) |
| --- | --- | --- | --- | --- | --- | --- |
| 0 | 1 | 3.072 | 3.293 | 6.615 | 3.279 | 0.014 |
| 0 | 2 | 3.072 | 3.293 | 6.630 | 3.271 | 0.022 |
| 0 | 3 | 3.072 | 3.313 | 6.687 | 3.284 | 0.030 |
| 300 | 1 | 5.436 | 6.040 | 12.430 | 5.866 | 0.175 |
| 300 | 2 | 5.436 | 6.107 | 12.716 | 5.857 | 0.251 |
| 300 | 3 | 5.436 | 6.069 | 12.512 | 5.882 | 0.187 |
| 600 | 1 | 9.661 | 11.159 | 23.703 | 10.467 | 0.692 |
| 600 | 2 | 9.661 | 11.447 | 25.078 | 10.355 | 1.092 |
| 600 | 3 | 9.661 | 11.185 | 23.734 | 10.502 | 0.682 |

The mean work over twice the potential's mean harmonic energy is r = 1.081 at 0 K, r = 1.155 at 300 K and r = 1.251 at 600 K. A ratio above 1, from either part, means that DFT's own amplitudes would be smaller. Their squares, and with them the shift, go as 1/√r at 0 K and nearer to 1/r when warm.

### Polar waves longer than the supercell

A periodic supercell holds no wave longer than itself, and so misses the long-range field of those longitudinal optical phonons, which binds a free electron and a free hole. That part is added by Fröhlich's model, to lowest order, over a sphere of wave vectors with the volume of the supercell's zone. Its radius is q = (6π²/1546)^(1/3) = 0.3371 Å⁻¹. A phonon of energy ħω and strength s moves an edge of mass m into the gap by s (e²k/π) [(n + 1) arctan(q/k) + (n/2) ln|(q − k)/(q + k)|], where k = √(2mω/ħ), n is its Bose occupation and e² = 14.400 eV Å. The second term, for absorption, works against the first, so this part need not grow on warming. Its singularity at q = k is rounded off over a tenth of k.

The phonons and strengths are the poles of the inverse of the direction-averaged permittivity, from this structure's Born charges, modes at Γ and electronic permittivity, ε∞ = 2.324. Those three are taken from the calculation of the permittivity and Born charges, by perturbation theory and finite displacements. The strengths add up to 0.3027, which is 1/ε∞ less the inverse of the static permittivity. The bands' curvatures are second differences of VASP's r²SCAN levels in the relaxed structure, at each edge and 0.05 Å⁻¹ to either side of it:

| Inverse mass (1/mₑ) | Along x | Along y | Along z |
| --- | --- | --- | --- |
| Holes | 0.042 | 0.084 | 0.094 |
| Electrons | 0.514 | 1.344 | 1.218 |

The masses are the inverses of these, and are capped at 50 electron masses. An inverse mass under 0.1 means that the level moves by under 1 meV over that step, or the wrong way, so it shows little more than that the band is flat there. The formula is averaged over 400 directions d, along each of which the inverse mass is the sum of d²/m over x, y and z.

| Phonon (meV) | Strength s | Hole at 0 K (meV) | Electron at 0 K (meV) | Hole at 300 K (meV) | Electron at 300 K (meV) | Hole at 600 K (meV) | Electron at 600 K (meV) |
| --- | --- | --- | --- | --- | --- | --- | --- |
| 7.27 | 0.0003 | 0.2 | 0.1 | 0.6 | 0.3 | 1.0 | 0.6 |
| 7.46 | 0.0007 | 0.6 | 0.2 | 1.6 | 0.8 | 2.6 | 1.5 |
| 9.54 | 0.0003 | 0.3 | 0.1 | 0.5 | 0.3 | 0.8 | 0.5 |
| 10.87 | 0.0019 | 1.8 | 0.7 | 2.9 | 1.8 | 4.2 | 3.1 |
| 11.08 | 0.0004 | 0.4 | 0.2 | 0.6 | 0.4 | 0.9 | 0.7 |
| 12.65 | 0.0002 | 0.2 | 0.1 | 0.2 | 0.1 | 0.3 | 0.2 |
| 13.13 | 0.0004 | 0.4 | 0.1 | 0.5 | 0.3 | 0.6 | 0.6 |
| 13.75 | 0.0004 | 0.4 | 0.1 | 0.5 | 0.3 | 0.6 | 0.6 |
| 14.64 | 0.0006 | 0.6 | 0.2 | 0.7 | 0.5 | 0.8 | 0.9 |
| 15.17 | 0.0003 | 0.3 | 0.1 | 0.3 | 0.2 | 0.3 | 0.4 |
| 15.98 | 0.0005 | 0.6 | 0.2 | 0.6 | 0.4 | 0.6 | 0.7 |
| 16.57 | 0.0008 | 0.8 | 0.3 | 0.8 | 0.6 | 0.8 | 1.1 |
| 17.32 | 0.0022 | 2.3 | 0.9 | 2.1 | 1.7 | 1.9 | 2.9 |
| 18.41 | 0.0005 | 0.5 | 0.2 | 0.5 | 0.4 | 0.4 | 0.7 |
| 19.26 | 0.0004 | 0.5 | 0.2 | 0.4 | 0.3 | 0.3 | 0.5 |
| 19.59 | 0.0041 | 4.6 | 1.9 | 3.7 | 3.2 | 2.4 | 5.2 |
| 19.95 | 0.0003 | 0.4 | 0.2 | 0.3 | 0.3 | 0.2 | 0.4 |
| 20.87 | 0.0002 | 0.2 | 0.1 | 0.2 | 0.2 | 0.1 | 0.3 |
| 21.49 | 0.0023 | 2.5 | 1.1 | 1.9 | 1.7 | 0.9 | 2.8 |
| 21.80 | 0.0001 | 0.1 | 0.0 | 0.1 | 0.1 | 0.0 | 0.1 |
| 21.88 | 0.0003 | 0.4 | 0.2 | 0.3 | 0.3 | 0.1 | 0.4 |
| 22.09 | 0.0021 | 2.3 | 1.0 | 1.7 | 1.6 | 0.7 | 2.5 |
| 22.92 | 0.0027 | 3.1 | 1.3 | 2.2 | 2.0 | 0.8 | 3.2 |
| 23.35 | 0.0005 | 0.6 | 0.3 | 0.4 | 0.4 | 0.2 | 0.6 |
| 23.89 | 0.0033 | 3.8 | 1.6 | 2.6 | 2.5 | 0.8 | 3.8 |
| 24.12 | 0.0004 | 0.5 | 0.2 | 0.3 | 0.3 | 0.1 | 0.5 |
| 24.99 | 0.0013 | 1.5 | 0.6 | 1.0 | 0.9 | 0.3 | 1.4 |
| 25.43 | 0.0012 | 1.4 | 0.6 | 1.0 | 0.9 | 0.2 | 1.4 |
| 25.69 | 0.0047 | 5.5 | 2.4 | 3.8 | 3.5 | 0.9 | 5.4 |
| 26.68 | 0.0085 | 10.0 | 4.3 | 6.8 | 6.3 | 1.4 | 9.5 |
| 27.54 | 0.0019 | 2.2 | 1.0 | 1.5 | 1.4 | 0.3 | 2.1 |
| 28.18 | 0.0002 | 0.2 | 0.1 | 0.2 | 0.1 | 0.0 | 0.2 |
| 28.60 | 0.0044 | 5.2 | 2.3 | 3.5 | 3.2 | 0.6 | 4.8 |
| 29.94 | 0.0040 | 4.8 | 2.1 | 3.3 | 2.9 | 0.6 | 4.3 |
| 30.47 | 0.0004 | 0.5 | 0.2 | 0.3 | 0.3 | 0.1 | 0.4 |
| 31.36 | 0.0044 | 5.4 | 2.4 | 3.7 | 3.2 | 0.7 | 4.7 |
| 32.72 | 0.0081 | 9.9 | 4.5 | 7.0 | 5.9 | 1.5 | 8.5 |
| 34.78 | 0.0002 | 0.3 | 0.1 | 0.2 | 0.2 | 0.1 | 0.2 |
| 34.90 | 0.0011 | 1.4 | 0.6 | 1.0 | 0.8 | 0.3 | 1.1 |
| 35.24 | 0.0014 | 1.8 | 0.8 | 1.3 | 1.0 | 0.4 | 1.5 |
| 35.65 | 0.0021 | 2.7 | 1.2 | 2.0 | 1.5 | 0.6 | 2.2 |
| 37.72 | 0.0005 | 0.6 | 0.3 | 0.5 | 0.3 | 0.2 | 0.5 |
| 38.54 | 0.0072 | 9.0 | 4.3 | 7.1 | 5.2 | 2.9 | 7.1 |
| 39.59 | 0.0003 | 0.3 | 0.2 | 0.3 | 0.2 | 0.1 | 0.3 |
| 41.67 | 0.0001 | 0.2 | 0.1 | 0.2 | 0.1 | 0.1 | 0.1 |
| 41.84 | 0.0087 | 11.1 | 5.3 | 9.2 | 6.3 | 4.9 | 8.5 |
| 43.83 | 0.0006 | 0.8 | 0.4 | 0.7 | 0.4 | 0.4 | 0.6 |
| 45.11 | 0.0007 | 0.9 | 0.5 | 0.8 | 0.5 | 0.5 | 0.7 |
| 46.21 | 0.0011 | 1.4 | 0.7 | 1.3 | 0.8 | 0.8 | 1.1 |
| 46.72 | 0.0024 | 3.1 | 1.5 | 2.7 | 1.7 | 1.8 | 2.2 |
| 47.27 | 0.0006 | 0.7 | 0.4 | 0.6 | 0.4 | 0.4 | 0.5 |
| 48.91 | 0.0006 | 0.8 | 0.4 | 0.8 | 0.5 | 0.5 | 0.6 |
| 49.17 | 0.0003 | 0.4 | 0.2 | 0.4 | 0.2 | 0.3 | 0.3 |
| 49.64 | 0.0005 | 0.6 | 0.3 | 0.5 | 0.3 | 0.4 | 0.4 |
| 50.26 | 0.0026 | 3.4 | 1.7 | 3.1 | 1.9 | 2.3 | 2.4 |
| 51.63 | 0.0007 | 0.9 | 0.5 | 0.8 | 0.5 | 0.6 | 0.6 |
| 53.64 | 0.0144 | 19.0 | 9.7 | 17.7 | 10.7 | 13.9 | 13.4 |
| 54.07 | 0.0010 | 1.4 | 0.7 | 1.3 | 0.8 | 1.0 | 1.0 |
| 54.31 | 0.0009 | 1.2 | 0.6 | 1.1 | 0.7 | 0.9 | 0.8 |
| 55.51 | 0.0002 | 0.3 | 0.1 | 0.2 | 0.1 | 0.2 | 0.2 |
| 56.88 | 0.0166 | 22.1 | 11.4 | 20.8 | 12.4 | 17.1 | 15.3 |
| 58.31 | 0.0047 | 6.3 | 3.3 | 6.0 | 3.5 | 5.0 | 4.3 |
| 58.50 | 0.0042 | 5.5 | 2.9 | 5.3 | 3.1 | 4.4 | 3.8 |
| 60.27 | 0.0042 | 5.6 | 3.0 | 5.4 | 3.2 | 4.6 | 3.8 |
| 61.61 | 0.0087 | 11.7 | 6.2 | 11.2 | 6.6 | 9.6 | 7.9 |
| 63.97 | 0.0023 | 3.0 | 1.6 | 2.9 | 1.7 | 2.6 | 2.1 |
| 64.55 | 0.0022 | 3.0 | 1.6 | 2.9 | 1.7 | 2.5 | 2.0 |
| 69.94 | 0.0235 | 32.0 | 17.4 | 31.2 | 18.2 | 28.2 | 21.2 |
| 70.80 | 0.0024 | 3.2 | 1.8 | 3.2 | 1.8 | 2.9 | 2.1 |
| 74.44 | 0.0174 | 23.9 | 13.2 | 23.4 | 13.7 | 21.5 | 15.7 |
| 74.89 | 0.0165 | 22.7 | 12.5 | 22.2 | 13.0 | 20.5 | 14.9 |
| 79.52 | 0.0865 | 119.3 | 67.0 | 117.6 | 68.9 | 109.8 | 77.8 |
| Sum | 0.3027 | 395.5 | 204.5 | 364.1 | 232.9 | 291.1 | 294.8 |

Both edges move into the gap, so its shift is minus their sum. A band isn't parabolic over the whole sphere, so the sum is repeated with every mass halved and doubled, and the larger change is its error bar.

| T (K) | Shift of the gap (meV) | With the masses halved | Doubled | Error bar |
| --- | --- | --- | --- | --- |
| 0 | −600.0 | −510.4 | −683.6 | 89.6 |
| 300 | −597.0 | −531.4 | −676.4 | 79.4 |
| 600 | −585.9 | −547.7 | −668.8 | 82.9 |

Fröhlich's coupling constant, the sum of s e²k/2ħω averaged over directions, is 18.82 for holes and 5.07 for electrons with these masses. The carriers' calculation uses its own bands' thermally averaged masses and one effective phonon, so its constants differ.

### Thermal expansion

The supercells keep the static lattice. In the calculation of compression and biaxial strain, VASP's relaxations under pressure changed this polymorph's gap by dE/d ln V = −4.84 eV. The calculation of thermal expansion and heat capacity works to first order in the phonons' Grüneisen tensors, in the structure search's learned potential, which isn't PET-MAD. It gave the volume's expansion coefficient, in 10⁻⁶/K, as 5.1 at 100 K, 16.7 at 200 K, 22.4 at 300 K, 25.1 at 400 K and 27.3 at 600 K. That is joined by straight lines from zero at 0 K and integrated. This leaves out the expansion by zero-point motion, and takes the cell to swell in the shape in which it shrinks under pressure.

| T (K) | ΔV/V | Shift of the gap (meV) |
| --- | --- | --- |
| 300 | 0.00330 | −4.84 eV × 0.00330 = −16.0 |
| 600 | 0.01091 | −4.84 eV × 0.01091 = −52.8 |

### Error bars and the sum

The sampling error is the standard error over the patterns. The error from the choice of levels is the difference from the wide groups' mean shifts, of −255.4 meV at 0 K, −501.3 meV at 300 K and −892.6 meV at 600 K. The error from the size is the difference between the two supercells' wide groups at 300 K, |−501.3 − (−508.9)| = 7.6 meV, or that difference's standard error of 51.3 meV if it is more. It includes the smaller supercell's sampling noise and its coarser sum over the electrons' wave vectors, and tests no direction in which the two are equally long. At another temperature it is multiplied by the ratio of the wide groups' shifts, capped at 2. The error from the amplitudes is the shift times |1/√r − 1| at 0 K, and times |1/r − 1| above.

| T (K) | Sampling (meV) | Choice of levels (meV) | Supercell's size, by the wider groups (meV) | Amplitudes (meV) | In quadrature (meV) | DFT's restoring work over the harmonic one |
| --- | --- | --- | --- | --- | --- | --- |
| 0 | 14.1 | 166.9 | 26.1 | 16.2 | 170.3 | 1.08 |
| 300 | 46.8 | 219.5 | 51.3 | 96.5 | 249.6 | 1.15 |
| 600 | 102.7 | 325.4 | 91.3 | 244.4 | 429.6 | 1.25 |

The parts add up as follows, and their bars in quadrature.

| T (K) | In the supercell (meV) | By longer polar waves (meV) | By expansion (meV) | In all (meV) |
| --- | --- | --- | --- | --- |
| 0 | −422 ± 170 | −600 ± 90 | 0 | −1022 ± 192 |
| 300 | −721 ± 250 | −597 ± 79 | −16 | −1334 ± 262 |
| 600 | −1218 ± 430 | −586 ± 83 | −53 | −1857 ± 437 |

Between 300 and 600 K the slope is (−1857 − (−1334))/300 = −1.743 meV/K. The patterns' own slopes in the supercell are −1.248, −1.892 and −1.833 meV/K, with a standard error of 0.205. The errors from the levels, the size and the amplitudes change between those temperatures by 0.353, 0.133 and 0.493 meV/K, and all four in quadrature give ±0.654 meV/K.

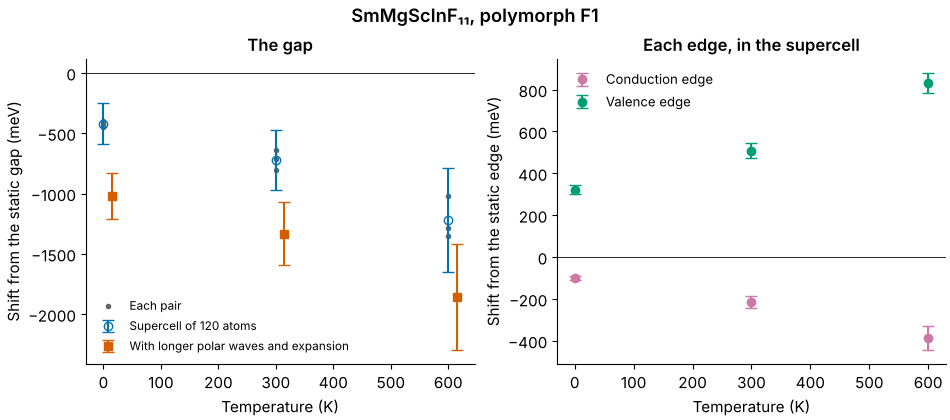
The gap's shift from its value with the atoms at rest, with its error bars (left), and each edge's shift in the main supercell, with its standard error (right). Points of one temperature are set a little apart.

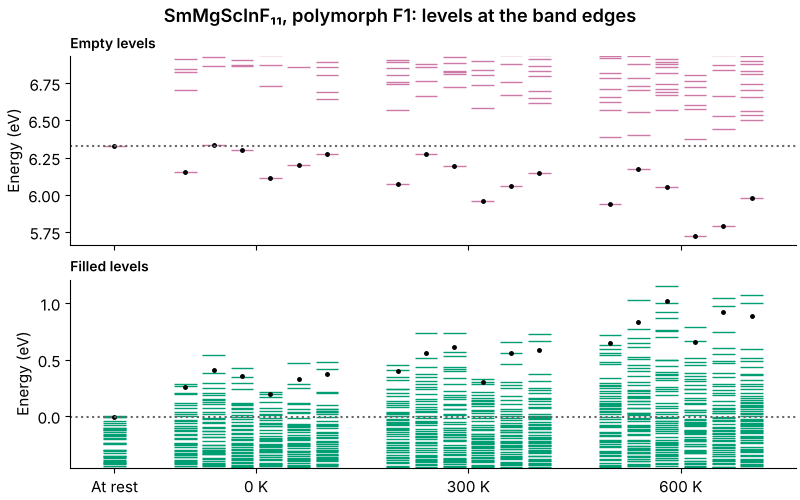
The levels at each band edge's wave vector in the main supercell, at rest and in each displaced arrangement that is used, measured from the highest filled level at rest. Black dots are the means that stand for the edges, and the dotted lines are those at rest.

### Limits

No bar covers the functional's error in the coupling, or the error of the expansion's part. Self-trapping and spin–orbit coupling are left out. Each edge is followed at one wave vector, and another may pass it.

The valence edge lies among many close levels, so its outermost ones pick out whichever sites the displacements favour. Reversal doesn't cancel that, and it grows with the supercell. Its wider group moves by +155, +288 and +505 meV, which that edge's standard errors don't cover, and the error from the choice of levels is one-sided, towards a smaller shift.

At 600 K DFT's restoring work is over 1.25 times the harmonic one. The amplitudes' error is then one-sided, towards a smaller shift.

Fröhlich's coupling constant is 18.8 for holes and 5.1 for electrons, from the masses at the very edges and summed over all polar phonons (thermally averaged masses and one effective phonon, as used for mobility, give other values). The longer polar waves are taken only to lowest order, which no bar covers.

The longer polar waves' part is for a free electron and a free hole, and would be smaller for a bound pair. Its bar is from halving and doubling the masses.

The expansion by zero-point motion is left out.

### Wall time and hardware

Phonons by finite displacements in PET-MAD, supercells of 120 and 60 atoms: 155 s of wall time on 16 virtual x86-64 CPUs (AMD EPYC), loading included

## Molecular dynamics of SmMgScInF11, polymorph F1

Classical molecular dynamics in a learned interatomic potential, by velocity Verlet with stochastic rescaling of the velocities and of the cell, which sample the constant-temperature, constant-pressure ensemble. It asks whether the structure survives heat, where it melts, and how its atoms move. The nuclei are classical, which overstates the heat capacity and the expansion of light or stiffly bound atoms near room temperature, and understates their motion. The potential has no explicit electrons. The runs last tens of picoseconds in small boxes, so surviving them shows that nothing happens quickly, and says nothing of slow decomposition.

Polymorph F1 has several orderings. Only F1-1 was run, and it stands for orderings that have 100% of the weight at 300 K. No run is long enough for the orderings to come to equilibrium, so each keeps the one that it began with unless atoms are seen to move.

### The box

Relaxed again in the learned potential, the cell has 60 atoms, with a = 6.691, b = 8.965 and c = 13.670 Å, α = 102.6°, β = 104.2° and γ = 90.0°. Its volume is 12.910 Å³ per atom, 0.2% more than in r²SCAN+rVV10. This is the smallest cell with its shortest edges, and all directions below refer to it.

| Atom | Element | x | y | z |
| --- | --- | --- | --- | --- |
| 1 | F | 0.8557 | 0.8312 | 0.3052 |
| 2 | F | 0.2960 | 0.8812 | 0.0548 |
| 3 | F | 0.1810 | 0.4393 | 0.6216 |
| 4 | F | 0.1443 | 0.1688 | 0.6948 |
| 5 | F | 0.5282 | 0.5875 | 0.2310 |
| 6 | F | 0.5594 | 0.0607 | 0.3784 |
| 7 | F | 0.9279 | 0.2824 | 0.4453 |
| 8 | F | 0.1715 | 0.9939 | 0.4766 |
| 9 | F | 0.5174 | 0.7824 | 0.4453 |
| 10 | F | 0.4406 | 0.9393 | 0.6216 |
| 11 | F | 0.4718 | 0.4125 | 0.7690 |
| 12 | F | 0.1157 | 0.6592 | 0.7680 |
| 13 | F | 0.6172 | 0.6842 | 0.0883 |
| 14 | F | 0.0130 | 0.6858 | 0.1024 |
| 15 | F | 0.3477 | 0.8408 | 0.2320 |
| 16 | F | 0.8033 | 0.4082 | 0.7027 |
| 17 | F | 0.3828 | 0.3158 | 0.9117 |
| 18 | F | 0.1584 | 0.0489 | 0.9170 |
| 19 | F | 0.2414 | 0.4511 | 0.0830 |
| 20 | F | 0.9870 | 0.3142 | 0.8976 |
| 21 | F | 0.2411 | 0.6188 | 0.9452 |
| 22 | F | 0.7028 | 0.0875 | 0.2310 |
| 23 | F | 0.4495 | 0.3312 | 0.3052 |
| 24 | F | 0.7589 | 0.3812 | 0.0548 |
| 25 | F | 0.4826 | 0.2176 | 0.5547 |
| 26 | F | 0.5505 | 0.6688 | 0.6948 |
| 27 | F | 0.1006 | 0.0918 | 0.2973 |
| 28 | F | 0.3051 | 0.4939 | 0.4766 |
| 29 | F | 0.8285 | 0.0061 | 0.5234 |
| 30 | F | 0.0721 | 0.7176 | 0.5547 |
| 31 | F | 0.8190 | 0.5607 | 0.3784 |
| 32 | F | 0.6949 | 0.5061 | 0.5234 |
| 33 | F | 0.8994 | 0.9082 | 0.7027 |
| 34 | F | 0.6523 | 0.1592 | 0.7680 |
| 35 | F | 0.0894 | 0.1858 | 0.1024 |
| 36 | F | 0.4710 | 0.1842 | 0.0883 |
| 37 | F | 0.8843 | 0.3408 | 0.2320 |
| 38 | F | 0.2972 | 0.9125 | 0.7690 |
| 39 | F | 0.9106 | 0.8142 | 0.8976 |
| 40 | F | 0.7586 | 0.5489 | 0.9170 |
| 41 | F | 0.8416 | 0.9511 | 0.0830 |
| 42 | F | 0.5290 | 0.8158 | 0.9117 |
| 43 | F | 0.7040 | 0.1188 | 0.9452 |
| 44 | F | 0.1967 | 0.5918 | 0.2973 |
| 45 | Mg | 0.0000 | 0.5000 | 0.5000 |
| 46 | Mg | 0.2204 | 0.2500 | 0.0000 |
| 47 | Mg | 0.5000 | 0.0000 | 0.5000 |
| 48 | Mg | 0.7796 | 0.7500 | 0.0000 |
| 49 | Sc | 0.3250 | 0.6700 | 0.1101 |
| 50 | Sc | 0.2149 | 0.8300 | 0.8899 |
| 51 | Sc | 0.7851 | 0.1700 | 0.1101 |
| 52 | Sc | 0.6750 | 0.3300 | 0.8899 |
| 53 | In | 0.1111 | 0.9438 | 0.6179 |
| 54 | In | 0.8889 | 0.0562 | 0.3821 |
| 55 | In | 0.5069 | 0.4438 | 0.6179 |
| 56 | In | 0.4931 | 0.5562 | 0.3821 |
| 57 | Sm | 0.1335 | 0.4129 | 0.7808 |
| 58 | Sm | 0.3527 | 0.0871 | 0.2192 |
| 59 | Sm | 0.6473 | 0.9129 | 0.7808 |
| 60 | Sm | 0.8665 | 0.5871 | 0.2192 |

It was repeated 2×2×1 times, which gives 240 atoms and a box 12.9 Å wide at its narrowest. The time step was 2 fs, set by the lightest atom.

### Heating until it flows

Three independent runs began at 100 K and were heated at 20 K/ps at zero pressure, with the cell free to change size and shape. The first run's table has every element. Each row is a mean over 2 ps. An element's order is the projection of its 20 strongest Bragg amplitudes on those of the crystal at rest, Re Σ F(hkl) F₀(hkl)* / Σ |F₀(hkl)|². Vibration lowers it gently, and melting takes it to 0. Its move is the mean squared shift, in Å², of its atoms' mean positions since two rows before. The order counts as lost from where its mean over the atoms stays under 0.25, which sliding layers or turning groups can bring about too. The box flows from where every element's move stays over 1.5 Å².

| T (K) | Enthalpy (meV/atom) | V (Å³/atom) | F order | Mg order | Sc order | In order | Sm order | Mean order | F move | Mg move | Sc move | In move | Sm move |
| --- | --- | --- | --- | --- | --- | --- | --- | --- | --- | --- | --- | --- | --- |
| 120 | 0.0 | 12.939 | 0.98 | 1.00 | 1.00 | 1.00 | 1.00 | 0.99 | 0.00 | 0.00 | 0.00 | 0.00 | 0.00 |
| 160 | 9.0 | 12.970 | 0.98 | 0.99 | 1.00 | 1.00 | 1.00 | 0.98 | 0.00 | 0.00 | 0.00 | 0.00 | 0.00 |
| 200 | 18.5 | 13.012 | 0.98 | 0.99 | 0.99 | 1.00 | 1.00 | 0.98 | 0.00 | 0.00 | 0.00 | 0.00 | 0.00 |
| 240 | 30.8 | 13.023 | 0.97 | 0.99 | 0.99 | 1.00 | 0.99 | 0.98 | 0.00 | 0.00 | 0.00 | 0.00 | 0.00 |
| 280 | 40.9 | 13.020 | 0.96 | 0.99 | 0.99 | 0.99 | 0.99 | 0.97 | 0.00 | 0.00 | 0.00 | 0.00 | 0.00 |
| 320 | 49.8 | 13.045 | 0.96 | 0.99 | 0.99 | 1.00 | 0.99 | 0.97 | 0.00 | 0.00 | 0.00 | 0.00 | 0.00 |
| 360 | 66.2 | 13.106 | 0.95 | 0.99 | 0.99 | 0.99 | 0.99 | 0.96 | 0.00 | 0.00 | 0.00 | 0.00 | 0.00 |
| 400 | 72.4 | 13.106 | 0.94 | 0.99 | 0.99 | 0.99 | 0.99 | 0.96 | 0.00 | 0.00 | 0.00 | 0.00 | 0.00 |
| 440 | 79.1 | 13.085 | 0.94 | 0.99 | 0.99 | 0.99 | 0.99 | 0.96 | 0.00 | 0.00 | 0.00 | 0.00 | 0.00 |
| 480 | 90.9 | 13.086 | 0.94 | 0.99 | 0.99 | 0.99 | 0.99 | 0.95 | 0.00 | 0.00 | 0.00 | 0.00 | 0.00 |
| 520 | 106.0 | 13.142 | 0.93 | 0.99 | 0.99 | 0.99 | 0.99 | 0.95 | 0.00 | 0.00 | 0.00 | 0.00 | 0.00 |
| 560 | 117.5 | 13.162 | 0.92 | 0.98 | 0.98 | 0.98 | 0.99 | 0.94 | 0.00 | 0.00 | 0.00 | 0.00 | 0.00 |
| 600 | 128.7 | 13.187 | 0.92 | 0.98 | 0.98 | 0.99 | 0.98 | 0.94 | 0.00 | 0.00 | 0.00 | 0.00 | 0.00 |
| 640 | 130.7 | 13.134 | 0.91 | 0.98 | 0.98 | 0.98 | 0.98 | 0.93 | 0.00 | 0.00 | 0.00 | 0.00 | 0.00 |
| 680 | 143.2 | 13.226 | 0.91 | 0.98 | 0.98 | 0.98 | 0.98 | 0.93 | 0.00 | 0.00 | 0.00 | 0.00 | 0.00 |
| 720 | 158.8 | 13.223 | 0.91 | 0.98 | 0.98 | 0.99 | 0.99 | 0.93 | 0.00 | 0.00 | 0.00 | 0.00 | 0.00 |
| 760 | 159.9 | 13.171 | 0.90 | 0.98 | 0.98 | 0.98 | 0.98 | 0.92 | 0.00 | 0.00 | 0.00 | 0.00 | 0.00 |
| 800 | 177.6 | 13.261 | 0.90 | 0.97 | 0.98 | 0.99 | 0.98 | 0.92 | 0.00 | 0.00 | 0.00 | 0.00 | 0.00 |
| 840 | 196.7 | 13.321 | 0.89 | 0.97 | 0.97 | 0.98 | 0.98 | 0.91 | 0.00 | 0.00 | 0.00 | 0.00 | 0.00 |
| 880 | 203.3 | 13.308 | 0.88 | 0.97 | 0.97 | 0.98 | 0.98 | 0.90 | 0.00 | 0.00 | 0.00 | 0.00 | 0.00 |
| 920 | 218.2 | 13.464 | 0.88 | 0.97 | 0.97 | 0.98 | 0.98 | 0.91 | 0.00 | 0.00 | 0.00 | 0.00 | 0.00 |
| 960 | 221.0 | 13.433 | 0.87 | 0.97 | 0.97 | 0.98 | 0.97 | 0.90 | 0.00 | 0.00 | 0.00 | 0.00 | 0.00 |
| 1000 | 240.8 | 13.420 | 0.86 | 0.96 | 0.97 | 0.98 | 0.98 | 0.89 | 0.00 | 0.00 | 0.00 | 0.00 | 0.00 |
| 1040 | 242.4 | 13.326 | 0.86 | 0.97 | 0.96 | 0.97 | 0.97 | 0.89 | 0.01 | 0.00 | 0.00 | 0.00 | 0.00 |
| 1080 | 250.7 | 13.569 | 0.85 | 0.96 | 0.96 | 0.98 | 0.97 | 0.88 | 0.01 | 0.00 | 0.00 | 0.00 | 0.00 |
| 1120 | 267.7 | 13.579 | 0.83 | 0.95 | 0.96 | 0.96 | 0.96 | 0.86 | 0.03 | 0.01 | 0.01 | 0.00 | 0.01 |
| 1160 | 292.9 | 13.601 | 0.82 | 0.96 | 0.95 | 0.97 | 0.96 | 0.86 | 0.01 | 0.00 | 0.00 | 0.01 | 0.00 |
| 1200 | 298.8 | 13.670 | 0.82 | 0.96 | 0.95 | 0.97 | 0.96 | 0.86 | 0.03 | 0.01 | 0.01 | 0.01 | 0.02 |
| 1240 | 308.7 | 13.694 | 0.80 | 0.94 | 0.94 | 0.96 | 0.96 | 0.84 | 0.08 | 0.02 | 0.01 | 0.01 | 0.02 |
| 1280 | 340.2 | 14.129 | 0.66 | 0.92 | 0.93 | 0.95 | 0.91 | 0.73 | 0.56 | 0.03 | 0.02 | 0.07 | 0.08 |
| 1320 | 340.4 | 14.290 | 0.60 | 0.93 | 0.92 | 0.93 | 0.91 | 0.69 | 1.44 | 0.03 | 0.04 | 0.11 | 0.12 |
| 1360 | 361.3 | 14.256 | 0.56 | 0.93 | 0.90 | 0.94 | 0.90 | 0.66 | 1.32 | 0.03 | 0.06 | 0.04 | 0.11 |
| 1400 | 367.5 | 14.460 | 0.62 | 0.93 | 0.90 | 0.94 | 0.92 | 0.70 | 1.29 | 0.03 | 0.03 | 0.03 | 0.06 |
| 1440 | 379.2 | 14.433 | 0.59 | 0.92 | 0.91 | 0.94 | 0.90 | 0.67 | 1.59 | 0.03 | 0.04 | 0.02 | 0.05 |
| 1480 | 396.8 | 14.464 | 0.58 | 0.93 | 0.92 | 0.93 | 0.89 | 0.67 | 1.65 | 0.02 | 0.02 | 0.03 | 0.03 |
| 1520 | 389.5 | 14.443 | 0.59 | 0.90 | 0.90 | 0.91 | 0.88 | 0.67 | 1.32 | 0.03 | 0.02 | 0.02 | 0.03 |
| 1560 | 404.3 | 14.465 | 0.57 | 0.92 | 0.89 | 0.94 | 0.90 | 0.66 | 1.96 | 0.02 | 0.02 | 0.03 | 0.04 |
| 1600 | 417.5 | 14.564 | 0.58 | 0.93 | 0.90 | 0.92 | 0.91 | 0.67 | 1.83 | 0.02 | 0.02 | 0.03 | 0.04 |
| 1640 | 441.4 | 14.464 | 0.55 | 0.90 | 0.90 | 0.93 | 0.90 | 0.64 | 1.95 | 0.04 | 0.04 | 0.05 | 0.05 |
| 1680 | 448.6 | 14.494 | 0.51 | 0.87 | 0.89 | 0.91 | 0.86 | 0.61 | 2.10 | 0.06 | 0.03 | 0.04 | 0.09 |
| 1720 | 475.3 | 14.692 | 0.50 | 0.87 | 0.86 | 0.88 | 0.85 | 0.60 | 2.63 | 0.05 | 0.05 | 0.07 | 0.09 |
| 1760 | 490.6 | 14.633 | 0.47 | 0.87 | 0.85 | 0.87 | 0.84 | 0.57 | 2.66 | 0.07 | 0.05 | 0.09 | 0.12 |
| 1800 | 496.7 | 14.870 | 0.46 | 0.86 | 0.87 | 0.89 | 0.86 | 0.57 | 3.32 | 0.06 | 0.06 | 0.06 | 0.08 |
| 1840 | 517.8 | 14.952 | 0.42 | 0.82 | 0.83 | 0.88 | 0.79 | 0.53 | 3.17 | 0.11 | 0.07 | 0.08 | 0.08 |
| 1880 | 573.4 | 15.051 | 0.24 | 0.59 | 0.64 | 0.62 | 0.64 | 0.34 | 4.45 | 0.89 | 0.45 | 0.44 | 0.33 |
| 1920 | 622.6 | 16.203 | 0.05 | 0.24 | 0.22 | 0.36 | 0.33 | 0.11 | 6.70 | 3.55 | 3.49 | 2.46 | 2.20 |
| 1960 | 650.5 | 16.549 | 0.01 | 0.15 | 0.06 | 0.21 | 0.14 | 0.05 | 9.91 | 4.68 | 5.25 | 4.81 | 4.63 |
| 2000 | 650.1 | 16.564 | -0.02 | 0.07 | 0.07 | 0.05 | 0.06 | 0.00 | 11.52 | 8.14 | 4.86 | 6.05 | 5.99 |
| 2040 | 663.1 | 16.530 | 0.02 | 0.01 | 0.12 | -0.05 | -0.01 | 0.02 | 15.65 | 11.63 | 9.86 | 6.94 | 11.24 |
| 2080 | 705.1 | 16.813 | 0.01 | 0.04 | -0.01 | 0.04 | 0.00 | 0.01 | 16.94 | 10.40 | 9.25 | 7.18 | 12.51 |
| 2120 | 713.5 | 17.946 | 0.02 | -0.03 | 0.01 | -0.03 | 0.00 | 0.02 | 18.37 | 15.73 | 9.26 | 14.08 | 10.19 |

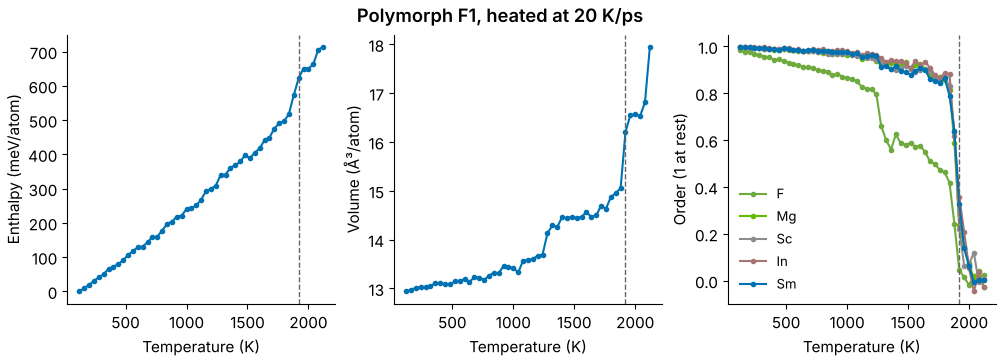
The enthalpy (from the first point), volume and each element's order as polymorph F1 is heated at 20 K/ps in the learned potential. The dashed line, at 1920 K, is where the order's mean over the atoms falls under 0.25 for good.

Heated at 20 K/ps, the crystal lost its order at about 1920 K and flowed from there. A perfect crystal with no surface superheats at this rate, so it would melt below where it flowed.

Another run, with the order's mean over the atoms, and the least move among the elements:

| T (K) | Enthalpy (meV/atom) | V (Å³/atom) | Mean order | Move |
| --- | --- | --- | --- | --- |
| 120 | 0.0 | 12.947 | 0.99 | 0.00 |
| 160 | 9.3 | 12.943 | 0.98 | 0.00 |
| 200 | 20.3 | 12.977 | 0.98 | 0.00 |
| 240 | 31.4 | 12.986 | 0.97 | 0.00 |
| 280 | 41.1 | 13.008 | 0.97 | 0.00 |
| 320 | 53.1 | 13.039 | 0.97 | 0.00 |
| 360 | 62.7 | 13.011 | 0.96 | 0.00 |
| 400 | 75.0 | 13.087 | 0.96 | 0.00 |
| 440 | 87.4 | 13.078 | 0.95 | 0.00 |
| 480 | 93.3 | 13.116 | 0.95 | 0.00 |
| 520 | 101.8 | 13.141 | 0.94 | 0.00 |
| 560 | 118.7 | 13.186 | 0.94 | 0.00 |
| 600 | 125.5 | 13.178 | 0.94 | 0.00 |
| 640 | 136.8 | 13.222 | 0.93 | 0.00 |
| 680 | 143.8 | 13.256 | 0.93 | 0.00 |
| 720 | 159.8 | 13.260 | 0.93 | 0.00 |
| 760 | 169.6 | 13.235 | 0.92 | 0.00 |
| 800 | 186.0 | 13.278 | 0.91 | 0.00 |
| 840 | 196.5 | 13.314 | 0.90 | 0.00 |
| 880 | 195.4 | 13.320 | 0.91 | 0.00 |
| 920 | 211.4 | 13.355 | 0.90 | 0.00 |
| 960 | 230.5 | 13.439 | 0.89 | 0.00 |
| 1000 | 238.7 | 13.398 | 0.89 | 0.00 |
| 1040 | 252.6 | 13.460 | 0.88 | 0.00 |
| 1080 | 278.1 | 13.697 | 0.85 | 0.01 |
| 1120 | 274.2 | 13.508 | 0.86 | 0.00 |
| 1160 | 293.6 | 13.667 | 0.85 | 0.01 |
| 1200 | 306.1 | 13.709 | 0.84 | 0.01 |
| 1240 | 316.6 | 13.641 | 0.84 | 0.01 |
| 1280 | 330.2 | 13.744 | 0.82 | 0.01 |
| 1320 | 335.0 | 13.912 | 0.79 | 0.02 |
| 1360 | 360.8 | 14.327 | 0.72 | 0.03 |
| 1400 | 391.4 | 14.262 | 0.64 | 0.04 |
| 1440 | 405.5 | 14.491 | 0.66 | 0.03 |
| 1480 | 403.4 | 14.556 | 0.64 | 0.04 |
| 1520 | 420.6 | 14.620 | 0.63 | 0.03 |
| 1560 | 417.9 | 14.396 | 0.65 | 0.03 |
| 1600 | 415.4 | 14.493 | 0.64 | 0.03 |
| 1640 | 469.0 | 14.636 | 0.60 | 0.03 |
| 1680 | 496.4 | 14.974 | 0.55 | 0.06 |
| 1720 | 519.4 | 15.178 | 0.50 | 0.13 |
| 1760 | 540.2 | 15.530 | 0.43 | 0.21 |
| 1800 | 525.9 | 15.225 | 0.41 | 0.22 |
| 1840 | 548.6 | 15.022 | 0.35 | 0.39 |
| 1880 | 587.1 | 15.392 | 0.21 | 0.93 |
| 1920 | 608.2 | 16.578 | 0.05 | 3.40 |
| 1960 | 629.9 | 16.965 | 0.01 | 3.71 |
| 2000 | 663.0 | 16.679 | 0.00 | 6.00 |
| 2040 | 677.6 | 17.001 | -0.01 | 7.81 |
| 2080 | 686.6 | 17.199 | 0.01 | 9.52 |

Another run, with the order's mean over the atoms, and the least move among the elements:

| T (K) | Enthalpy (meV/atom) | V (Å³/atom) | Mean order | Move |
| --- | --- | --- | --- | --- |
| 120 | 0.0 | 12.932 | 0.99 | 0.00 |
| 160 | 10.1 | 12.961 | 0.99 | 0.00 |
| 200 | 22.0 | 12.986 | 0.98 | 0.00 |
| 240 | 30.0 | 12.991 | 0.98 | 0.00 |
| 280 | 43.2 | 13.019 | 0.97 | 0.00 |
| 320 | 54.9 | 13.043 | 0.97 | 0.00 |
| 360 | 67.2 | 13.093 | 0.96 | 0.00 |
| 400 | 75.5 | 13.033 | 0.96 | 0.00 |
| 440 | 82.3 | 13.086 | 0.95 | 0.00 |
| 480 | 100.5 | 13.153 | 0.95 | 0.00 |
| 520 | 109.1 | 13.187 | 0.95 | 0.00 |
| 560 | 118.4 | 13.134 | 0.94 | 0.00 |
| 600 | 125.5 | 13.162 | 0.94 | 0.00 |
| 640 | 140.9 | 13.183 | 0.94 | 0.00 |
| 680 | 153.7 | 13.223 | 0.93 | 0.00 |
| 720 | 160.0 | 13.201 | 0.92 | 0.00 |
| 760 | 165.3 | 13.282 | 0.93 | 0.00 |
| 800 | 185.7 | 13.345 | 0.92 | 0.00 |
| 840 | 200.8 | 13.496 | 0.91 | 0.00 |
| 880 | 214.9 | 13.395 | 0.91 | 0.00 |
| 920 | 222.9 | 13.410 | 0.90 | 0.00 |
| 960 | 222.8 | 13.387 | 0.90 | 0.00 |
| 1000 | 236.7 | 13.376 | 0.90 | 0.00 |
| 1040 | 249.4 | 13.457 | 0.89 | 0.00 |
| 1080 | 271.5 | 13.726 | 0.87 | 0.01 |
| 1120 | 288.1 | 13.723 | 0.85 | 0.01 |
| 1160 | 295.2 | 13.838 | 0.78 | 0.02 |
| 1200 | 301.5 | 14.078 | 0.74 | 0.02 |
| 1240 | 319.3 | 14.363 | 0.73 | 0.02 |
| 1280 | 328.5 | 14.394 | 0.72 | 0.01 |
| 1320 | 327.4 | 14.390 | 0.73 | 0.00 |
| 1360 | 341.5 | 14.340 | 0.70 | 0.01 |
| 1400 | 358.7 | 14.381 | 0.69 | 0.01 |
| 1440 | 391.8 | 14.363 | 0.67 | 0.01 |
| 1480 | 395.2 | 14.392 | 0.63 | 0.03 |
| 1520 | 395.2 | 14.535 | 0.66 | 0.02 |
| 1560 | 405.9 | 14.650 | 0.67 | 0.04 |
| 1600 | 444.9 | 14.687 | 0.62 | 0.03 |
| 1640 | 452.7 | 14.568 | 0.55 | 0.07 |
| 1680 | 467.9 | 14.611 | 0.59 | 0.05 |
| 1720 | 474.3 | 14.588 | 0.60 | 0.07 |
| 1760 | 460.4 | 14.753 | 0.61 | 0.06 |
| 1800 | 488.6 | 14.676 | 0.55 | 0.05 |
| 1840 | 503.7 | 14.722 | 0.57 | 0.05 |
| 1880 | 549.7 | 15.090 | 0.47 | 0.13 |
| 1920 | 573.0 | 15.563 | 0.39 | 0.25 |
| 1960 | 607.3 | 15.957 | 0.13 | 1.13 |
| 2000 | 643.3 | 16.715 | 0.01 | 5.69 |
| 2040 | 672.5 | 16.520 | 0.01 | 7.39 |
| 2080 | 672.0 | 16.560 | 0.02 | 6.21 |
| 2120 | 699.2 | 16.440 | -0.01 | 7.42 |
| 2160 | 694.9 | 16.212 | 0.00 | 5.98 |

Read in the same way, the runs give:

| Run | Order lost (K) | Flows (K) |
| --- | --- | --- |
| 1 | 1920 | 1920 |
| 2 | 1880 | 1920 |
| 3 | 1960 | 2000 |

Over 3 independent heating runs the order was lost at 1920 ± 23 K. That error is the runs' scatter, and leaves out the potential's own. It is the standard error of the mean, or half the step between rows if that is larger.

### The crystal beside its own melt

A second copy of the box was melted, and cooled to 1360 K. That melt and the crystal were each followed there for 8 ps at zero pressure. The enthalpy is from the crystal at rest. Errors are from five blocks, and are doubled, since blocks so short are correlated.

|  | Enthalpy (meV/atom) | V (Å³/atom) |
| --- | --- | --- |
| Crystal | 397.0 ± 9.4 | 14.423 ± 0.061 |
| Melt | 474.7 ± 9.5 | 15.795 ± 0.266 |

So the heat of melting at that temperature is 474.7 − 397.0 = 78 ± 13 meV per atom, and the volume changes by 15.795/14.423 − 1 = 10%. A melt that is thick at that temperature may not have had time to settle, which those errors leave out.

A surface takes away the barrier to melting, so such a melt was stacked on a slab of the crystal 27.6 Å thick, cut across the c axis where that leaves the least dipole. That gave 720 atoms, 44.2 Å long, with two interfaces of 248 Å². Copies settled for 4 ps at each temperature and then ran for 40 ps at zero pressure. Melting takes up heat and freezing gives it out, so the enthalpy shows which side grows. The table has it in meV per atom, from the mean of each run's first three values.

| Time (ps) | 1100 K | 1230 K | 1370 K | 1510 K | 1650 K | 1780 K |
| --- | --- | --- | --- | --- | --- | --- |
| 1 | -3.9 | -0.6 | 1.0 | 7.3 | -7.4 | -19.0 |
| 3 | 1.9 | -0.4 | -0.7 | -2.0 | 3.2 | 7.5 |
| 5 | 2.0 | 1.0 | -0.2 | -5.3 | 4.2 | 11.5 |
| 7 | -5.9 | -6.0 | 5.2 | 4.6 | 25.3 | 6.8 |
| 9 | 0.8 | -5.2 | 6.2 | 3.0 | 22.0 | 1.8 |
| 11 | 2.8 | -4.8 | 7.8 | 11.1 | 28.6 | 11.1 |
| 13 | 2.3 | 0.8 | 8.1 | 11.2 | 14.0 | 4.2 |
| 15 | -0.8 | 10.4 | 18.4 | 15.5 | 21.7 | -6.3 |
| 17 | -8.6 | 1.0 | 11.8 | 18.5 | 21.0 | 1.3 |
| 19 | -13.3 | 0.4 | 16.3 | 16.2 | 14.6 | 11.3 |
| 21 | -12.5 | -2.7 | 9.5 | 21.5 | 17.0 | 10.8 |
| 23 | -12.4 | -0.3 | 10.3 | 15.6 | 25.9 | -8.4 |
| 25 | -3.6 | -1.3 | 11.0 | 23.4 | 29.0 | 6.2 |
| 27 | -2.0 | 0.7 | 13.9 | 30.8 | 16.1 | 9.6 |
| 29 | -5.4 | 2.9 | 8.5 | 32.4 | 12.8 | 4.6 |
| 31 | -15.6 | 17.6 | 11.0 | 27.3 | 16.1 | 10.3 |
| 33 | 4.3 | 0.9 | 7.6 | 20.9 | 28.9 | 10.7 |
| 35 | -2.2 | -0.8 | 6.4 | 18.4 | 12.2 | 18.8 |
| 37 | -7.5 | 3.6 | 0.6 | 23.5 | 28.3 | 7.3 |
| 39 | -4.5 | 4.9 | 8.8 | 17.9 | 26.2 | -6.2 |

The mean of the last three values, over the heat of melting of 78 meV per atom, is the run's rise, which is about the share of the box that melted between those times. It misses what melted sooner, so it can be small in a hot run whose slab has gone. Its error is from the scatter between successive values, taken 1.6 times since they are correlated. The table also gives the share of each element's atoms in the slab that ended within 1.5 Å of where they began, and the share of the melt's atoms within 0.7 Å of the crystal's lattice, carried on beyond its faces, at the start and at the end. A run melts if its rise is over 6% and over twice its error. If instead no element kept 30% of its places, its slab counts as gone, by melting while it settled, provided that a colder run melted. Otherwise it has only left its places, as sliding would do too. It grows if half the melt ends on the lattice, or if the enthalpy fell by 6% and the share on the lattice rose by 10 points, since a cold melt also gives out heat by relaxing.

| T (K) | Rise (%) | F kept (%) | Mg kept (%) | Sc kept (%) | In kept (%) | Sm kept (%) | Melt on the lattice (%) | Verdict |
| --- | --- | --- | --- | --- | --- | --- | --- | --- |
| 1100 | -6 ± 8 | 50 | 97 | 94 | 94 | 88 | 8 to 8 | steady |
| 1230 | 3 ± 8 | 27 | 91 | 84 | 88 | 81 | 4 to 8 | steady |
| 1370 | 7 ± 6 | 18 | 78 | 100 | 59 | 72 | 9 to 11 | steady |
| 1510 | 26 ± 7 | 1 | 0 | 0 | 0 | 0 | 7 to 8 | melts |
| 1650 | 29 ± 12 | 1 | 0 | 0 | 0 | 0 | 8 to 8 | melts |
| 1780 | 9 ± 13 | 0 | 0 | 0 | 0 | 0 | 3 to 6 | slab gone |

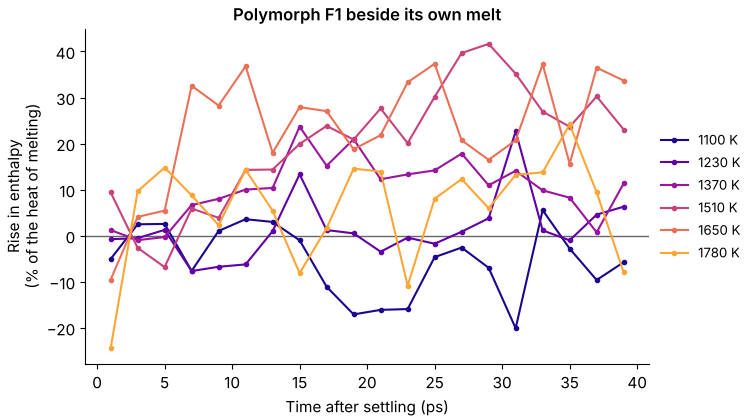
The enthalpy of a box of polymorph F1 and its melt against time, at 6 temperatures, from each run's start and as a share of the heat of melting. A rising line is melting, and a falling one is growth or a relaxing melt. A level line is a slab that neither melts nor grows, or one that has already gone. At 1780 K the slab had gone, but any rise from the run's start to its end is too small or too uncertain to show by itself that it melted.

Beside its own melt it melted from 1510 K, and at 1370 K did not clearly melt in 40 ps. It was never seen to grow, so the melting point may be well below 1510 K, and below runs in which the slab stood. A complex crystal grows far more slowly than it melts, and a slab this thin can melt a little below the bulk. This is melting to a liquid of the same composition, and a real sample may first split into other compounds, which takes longer than any of these runs.

### Runs at fixed temperatures

Independent runs began from the crystal at rest. Each settled for 10 ps and was measured for 20 ps at zero pressure, and then ran for 20 ps in its mean cell with a weak thermostat, so that the vibrations are undisturbed. The temperatures were chosen from the runs above. The enthalpy is measured from the crystal at rest, and errors are from five blocks.

| T set (K) | T found (K) | Enthalpy (meV/atom) | V (Å³/atom) | a (Å) | b (Å) | c (Å) | α (°) | β (°) | γ (°) |
| --- | --- | --- | --- | --- | --- | --- | --- | --- | --- |
| 300 | 303 | 79.2 ± 0.6 | 13.038 ± 0.009 | 6.708 ± 0.006 | 8.989 ± 0.006 | 13.735 ± 0.017 | 102.79 ± 0.08 | 104.02 ± 0.06 | 90.00 ± 0.10 |
| 550 | 546 | 144.0 ± 1.9 | 13.162 ± 0.021 | 6.732 ± 0.005 | 8.987 ± 0.016 | 13.810 ± 0.030 | 102.59 ± 0.26 | 104.01 ± 0.08 | 90.14 ± 0.14 |
| 775 | 768 | 205.2 ± 2.4 | 13.286 ± 0.011 | 6.751 ± 0.004 | 9.020 ± 0.016 | 13.863 ± 0.027 | 102.71 ± 0.18 | 104.12 ± 0.19 | 89.91 ± 0.27 |
| 1000 | 1023 | 280.4 ± 5.8 | 13.514 ± 0.030 | 6.779 ± 0.010 | 9.019 ± 0.023 | 14.014 ± 0.038 | 102.56 ± 0.32 | 103.85 ± 0.16 | 89.50 ± 0.29 |
| 1250 | 1249 | 354.1 ± 5.1 | 14.298 ± 0.018 | 6.869 ± 0.016 | 8.932 ± 0.021 | 14.563 ± 0.024 | 98.52 ± 0.41 | 103.42 ± 0.38 | 90.60 ± 0.54 |

A run that is still changing shows a drift. These are successive tenths of each measured stretch, as the enthalpy in meV per atom and V in Å³ per atom.

| Tenth | 300 K | 550 K | 775 K | 1000 K | 1250 K |
| --- | --- | --- | --- | --- | --- |
| 1 | 76.9, 13.042 | 150.0, 13.204 | 209.0, 13.228 | 263.0, 13.463 | 355.0, 14.310 |
| 2 | 78.3, 13.051 | 142.9, 13.225 | 210.6, 13.335 | 283.3, 13.428 | 340.0, 14.271 |
| 3 | 79.7, 12.998 | 147.2, 13.260 | 202.4, 13.289 | 289.7, 13.558 | 335.6, 14.221 |
| 4 | 79.0, 13.021 | 150.0, 13.157 | 210.7, 13.284 | 288.7, 13.505 | 344.7, 14.408 |
| 5 | 77.4, 13.064 | 139.2, 13.121 | 206.9, 13.280 | 289.5, 13.539 | 363.0, 14.213 |
| 6 | 79.0, 13.057 | 136.0, 13.096 | 214.0, 13.313 | 294.8, 13.605 | 365.1, 14.381 |
| 7 | 80.8, 13.047 | 146.2, 13.150 | 201.2, 13.229 | 298.6, 13.526 | 373.0, 14.290 |
| 8 | 79.6, 13.012 | 138.4, 13.136 | 197.7, 13.269 | 274.1, 13.633 | 362.3, 14.407 |
| 9 | 80.0, 13.040 | 143.5, 13.134 | 195.6, 13.314 | 261.1, 13.479 | 347.2, 14.227 |
| 10 | 81.2, 13.050 | 146.4, 13.132 | 203.9, 13.315 | 260.9, 13.406 | 354.9, 14.251 |

Straight lines were put through the runs at 300, 550, 775 and 1000 K. They take the two coldest runs, and further ones for as long as the framework stands, no element diffuses and the relaxed frame stays within 3 meV per atom of the coldest's (below). A line's slope is Σ (T − T̄) y / Σ (T − T̄)², where T is the temperature found and Σ (T − T̄)² = 283878 K². With y = ln V, the volume's expansion is 13.978/283878 = 49 ± 5 × 10⁻⁶/K. The same for a, b and c gives 14 ± 2, 6 ± 4 and 27 ± 4 × 10⁻⁶/K. With y the enthalpy in meV, the heat capacity is 79252/283878 = 0.2792 meV/K per atom, or 3.24 ± 0.09 k. The errors are from the blocks' errors, or from the points' scatter about the line where that is larger. These are means over that range with classical nuclei, and a classical harmonic crystal has exactly 3 k.

### Whether it survives

The last frame of each run was relaxed at 0 K, cell and all. A crystal that only vibrated returns to its starting energy, one that gathered defects ends above it, and an end below it is a lower structure or distortion that this box can hold. The framework counts as standing if the order's mean over the atoms is over 0.2 and some element's is over 0.3.

| T (K) | F order | Mg order | Sc order | In order | Sm order | Mean order | Relaxed energy (meV/atom) | Relaxed V (Å³/atom) | Atoms off their sites |
| --- | --- | --- | --- | --- | --- | --- | --- | --- | --- |
| 300 | 0.96 | 0.99 | 0.99 | 1.00 | 0.99 | 0.97 | 0.0 | 12.910 | 0 |
| 550 | 0.93 | 0.98 | 0.98 | 0.99 | 0.99 | 0.94 | 0.0 | 12.911 | 0 |
| 775 | 0.89 | 0.97 | 0.97 | 0.98 | 0.98 | 0.91 | 0.0 | 12.910 | 0 |
| 1000 | 0.87 | 0.97 | 0.97 | 0.99 | 0.98 | 0.89 | 0.0 | 12.910 | 0 |
| 1250 | 0.64 | 0.95 | 0.93 | 0.95 | 0.92 | 0.72 | 10.8 | 13.794 | 65 F |

The framework stood for 50 ps at 300, 550, 775, 1000 and 1250 K. Relaxed at 0 K, the last frame from 300, 550, 775 and 1000 K returned to the starting structure. That from 1250 K ended 10.8 meV per atom above the starting structure, with 65 atoms more than 0.7 Å from any starting site of their element. F diffused through the standing framework at 1250 K, with D = 3.6 × 10⁻⁶ cm²/s at 1250 K. F changed place at 1000 K without travelling far, whether by hops, by groups that turn or by a part that slid.

### Thermal motion

The atoms' paths were followed over the last 40 ps of each run.

The mean squared displacement of F, in Å²:

| Time (ps) | 300 K | 550 K | 775 K | 1000 K | 1250 K |
| --- | --- | --- | --- | --- | --- |
| 0.05 | 0.052 | 0.092 | 0.137 | 0.178 | 0.232 |
| 0.10 | 0.087 | 0.156 | 0.233 | 0.310 | 0.447 |
| 0.15 | 0.092 | 0.164 | 0.249 | 0.345 | 0.538 |
| 0.25 | 0.078 | 0.140 | 0.215 | 0.322 | 0.588 |
| 0.45 | 0.069 | 0.130 | 0.196 | 0.305 | 0.606 |
| 0.75 | 0.072 | 0.128 | 0.197 | 0.304 | 0.650 |
| 1.35 | 0.074 | 0.133 | 0.202 | 0.323 | 0.753 |
| 2.30 | 0.072 | 0.128 | 0.200 | 0.335 | 0.909 |
| 4.00 | 0.070 | 0.133 | 0.199 | 0.354 | 1.203 |
| 6.00 | 0.073 | 0.126 | 0.198 | 0.382 | 1.612 |
| 8.00 | 0.073 | 0.137 | 0.203 | 0.417 | 2.032 |
| 10.00 | 0.071 | 0.127 | 0.198 | 0.459 | 2.475 |
| 12.00 | 0.074 | 0.127 | 0.191 | 0.494 | 2.960 |
| 14.00 | 0.069 | 0.138 | 0.202 | 0.542 | 3.408 |
| 16.00 | 0.067 | 0.124 | 0.203 | 0.572 | 3.782 |

The mean squared displacement of Mg, in Å²:

| Time (ps) | 300 K | 550 K | 775 K | 1000 K | 1250 K |
| --- | --- | --- | --- | --- | --- |
| 0.05 | 0.033 | 0.061 | 0.093 | 0.124 | 0.161 |
| 0.10 | 0.039 | 0.072 | 0.112 | 0.155 | 0.217 |
| 0.15 | 0.042 | 0.080 | 0.125 | 0.177 | 0.253 |
| 0.25 | 0.039 | 0.076 | 0.119 | 0.181 | 0.272 |
| 0.45 | 0.036 | 0.073 | 0.111 | 0.172 | 0.270 |
| 0.75 | 0.032 | 0.064 | 0.104 | 0.160 | 0.263 |
| 1.35 | 0.037 | 0.072 | 0.109 | 0.172 | 0.266 |
| 2.30 | 0.037 | 0.069 | 0.106 | 0.169 | 0.262 |
| 4.00 | 0.036 | 0.069 | 0.113 | 0.163 | 0.271 |
| 6.00 | 0.038 | 0.068 | 0.105 | 0.170 | 0.278 |
| 8.00 | 0.039 | 0.072 | 0.104 | 0.152 | 0.266 |
| 10.00 | 0.038 | 0.068 | 0.105 | 0.168 | 0.268 |
| 12.00 | 0.039 | 0.070 | 0.107 | 0.170 | 0.261 |
| 14.00 | 0.039 | 0.070 | 0.107 | 0.168 | 0.271 |
| 16.00 | 0.037 | 0.065 | 0.112 | 0.151 | 0.279 |

The mean squared displacement of Sc, in Å²:

| Time (ps) | 300 K | 550 K | 775 K | 1000 K | 1250 K |
| --- | --- | --- | --- | --- | --- |
| 0.05 | 0.020 | 0.036 | 0.054 | 0.070 | 0.090 |
| 0.10 | 0.030 | 0.057 | 0.088 | 0.119 | 0.144 |
| 0.15 | 0.034 | 0.065 | 0.104 | 0.145 | 0.176 |
| 0.25 | 0.031 | 0.061 | 0.100 | 0.153 | 0.206 |
| 0.45 | 0.029 | 0.057 | 0.086 | 0.133 | 0.206 |
| 0.75 | 0.027 | 0.051 | 0.083 | 0.128 | 0.188 |
| 1.35 | 0.028 | 0.056 | 0.089 | 0.137 | 0.193 |
| 2.30 | 0.028 | 0.054 | 0.086 | 0.134 | 0.192 |
| 4.00 | 0.027 | 0.054 | 0.088 | 0.139 | 0.200 |
| 6.00 | 0.027 | 0.050 | 0.085 | 0.129 | 0.197 |
| 8.00 | 0.028 | 0.053 | 0.086 | 0.132 | 0.197 |
| 10.00 | 0.029 | 0.054 | 0.089 | 0.132 | 0.222 |
| 12.00 | 0.028 | 0.050 | 0.086 | 0.134 | 0.202 |
| 14.00 | 0.027 | 0.062 | 0.093 | 0.125 | 0.217 |
| 16.00 | 0.028 | 0.046 | 0.084 | 0.134 | 0.225 |

The mean squared displacement of In, in Å²:

| Time (ps) | 300 K | 550 K | 775 K | 1000 K | 1250 K |
| --- | --- | --- | --- | --- | --- |
| 0.05 | 0.012 | 0.023 | 0.033 | 0.043 | 0.055 |
| 0.10 | 0.029 | 0.054 | 0.079 | 0.106 | 0.134 |
| 0.15 | 0.035 | 0.069 | 0.102 | 0.144 | 0.184 |
| 0.25 | 0.038 | 0.076 | 0.110 | 0.171 | 0.231 |
| 0.45 | 0.027 | 0.055 | 0.078 | 0.134 | 0.223 |
| 0.75 | 0.027 | 0.055 | 0.084 | 0.135 | 0.200 |
| 1.35 | 0.028 | 0.057 | 0.083 | 0.143 | 0.205 |
| 2.30 | 0.028 | 0.055 | 0.083 | 0.145 | 0.202 |
| 4.00 | 0.026 | 0.059 | 0.084 | 0.139 | 0.212 |
| 6.00 | 0.028 | 0.051 | 0.083 | 0.139 | 0.205 |
| 8.00 | 0.029 | 0.065 | 0.087 | 0.138 | 0.208 |
| 10.00 | 0.025 | 0.052 | 0.083 | 0.142 | 0.212 |
| 12.00 | 0.029 | 0.057 | 0.086 | 0.139 | 0.210 |
| 14.00 | 0.026 | 0.061 | 0.086 | 0.140 | 0.218 |
| 16.00 | 0.025 | 0.055 | 0.080 | 0.121 | 0.218 |

The mean squared displacement of Sm, in Å²:

| Time (ps) | 300 K | 550 K | 775 K | 1000 K | 1250 K |
| --- | --- | --- | --- | --- | --- |
| 0.05 | 0.011 | 0.019 | 0.028 | 0.035 | 0.047 |
| 0.10 | 0.028 | 0.052 | 0.074 | 0.099 | 0.134 |
| 0.15 | 0.038 | 0.073 | 0.106 | 0.147 | 0.210 |
| 0.25 | 0.039 | 0.078 | 0.115 | 0.178 | 0.300 |
| 0.45 | 0.026 | 0.053 | 0.074 | 0.127 | 0.303 |
| 0.75 | 0.027 | 0.054 | 0.083 | 0.133 | 0.258 |
| 1.35 | 0.030 | 0.058 | 0.082 | 0.140 | 0.276 |
| 2.30 | 0.029 | 0.053 | 0.084 | 0.138 | 0.282 |
| 4.00 | 0.028 | 0.057 | 0.087 | 0.136 | 0.293 |
| 6.00 | 0.028 | 0.051 | 0.080 | 0.140 | 0.288 |
| 8.00 | 0.030 | 0.064 | 0.079 | 0.137 | 0.296 |
| 10.00 | 0.028 | 0.052 | 0.082 | 0.143 | 0.266 |
| 12.00 | 0.031 | 0.058 | 0.077 | 0.138 | 0.276 |
| 14.00 | 0.029 | 0.062 | 0.084 | 0.122 | 0.261 |
| 16.00 | 0.027 | 0.048 | 0.073 | 0.123 | 0.304 |

U is the variance of an atom's position along one direction, for the atoms that kept to one site, with their mean position over each picosecond within 1 Å of it, and B = 8π²U is the thermal factor that diffraction would measure. Their errors are from the scatter among copies of one site, and from how far the run was off its temperature, and are doubled, since the copies don't move independently. The counts and the furthest move compare an atom's mean position in the last picosecond with that in the first, so they leave out vibration and fast turning. D is a sixth of the slope of the mean squared displacement, between a tenth and four tenths of the run. It is resolved if it's over three times its error, from resampling the atoms, and ten atoms went beyond 2 Å, or if it's over twice its error and five went beyond 6 Å. The element then diffuses if two went beyond 6 Å, and otherwise D is an upper limit. Short of that, it changes place if any atom went beyond 2 Å, and strays if over a quarter of its atoms didn't keep to one site. Otherwise it vibrates, off its site if half its atoms ended over 0.5 Å from any.

| T (K) | Element | Atoms | Kept one site | Median from a site (Å) | U (Å²) | B (Å²) | Over 2 Å | Over 6 Å | Furthest (Å) | D (cm²/s) | Verdict |
| --- | --- | --- | --- | --- | --- | --- | --- | --- | --- | --- | --- |
| 300 | F | 176 | 176 | 0.02 | 0.0120 ± 0.0002 | 0.95 ± 0.02 | 0 | 0 | 0.1 | not resolved | vibrates |
| 300 | Mg | 16 | 16 | 0.02 | 0.0060 ± 0.0001 | 0.48 ± 0.01 | 0 | 0 | 0.0 | not resolved | vibrates |
| 300 | Sc | 16 | 16 | 0.01 | 0.0046 ± 0.0001 | 0.37 ± 0.01 | 0 | 0 | 0.0 | not resolved | vibrates |
| 300 | In | 16 | 16 | 0.02 | 0.0047 ± 0.0001 | 0.37 ± 0.01 | 0 | 0 | 0.0 | not resolved | vibrates |
| 300 | Sm | 16 | 16 | 0.02 | 0.0048 ± 0.0001 | 0.38 ± 0.01 | 0 | 0 | 0.0 | not resolved | vibrates |
| 550 | F | 176 | 176 | 0.04 | 0.0219 ± 0.0004 | 1.73 ± 0.03 | 0 | 0 | 0.1 | not resolved | vibrates |
| 550 | Mg | 16 | 16 | 0.02 | 0.0116 ± 0.0003 | 0.92 ± 0.02 | 0 | 0 | 0.1 | not resolved | vibrates |
| 550 | Sc | 16 | 16 | 0.03 | 0.0090 ± 0.0002 | 0.71 ± 0.02 | 0 | 0 | 0.0 | not resolved | vibrates |
| 550 | In | 16 | 16 | 0.04 | 0.0094 ± 0.0002 | 0.74 ± 0.02 | 0 | 0 | 0.1 | not resolved | vibrates |
| 550 | Sm | 16 | 16 | 0.04 | 0.0095 ± 0.0002 | 0.75 ± 0.02 | 0 | 0 | 0.1 | not resolved | vibrates |
| 775 | F | 176 | 176 | 0.05 | 0.0334 ± 0.0006 | 2.64 ± 0.05 | 0 | 0 | 0.2 | not resolved | vibrates |
| 775 | Mg | 16 | 16 | 0.03 | 0.0181 ± 0.0005 | 1.43 ± 0.04 | 0 | 0 | 0.1 | not resolved | vibrates |
| 775 | Sc | 16 | 16 | 0.04 | 0.0144 ± 0.0003 | 1.14 ± 0.03 | 0 | 0 | 0.1 | not resolved | vibrates |
| 775 | In | 16 | 16 | 0.05 | 0.0138 ± 0.0003 | 1.09 ± 0.03 | 0 | 0 | 0.1 | not resolved | vibrates |
| 775 | Sm | 16 | 16 | 0.05 | 0.0139 ± 0.0004 | 1.10 ± 0.03 | 0 | 0 | 0.1 | not resolved | vibrates |
| 1000 | F | 176 | 160 | 0.09 | 0.0501 ± 0.0024 | 3.96 ± 0.19 | 12 | 0 | 4.9 | at most 3.12e-7 ± 1.02e-7 | changes place |
| 1000 | Mg | 16 | 16 | 0.07 | 0.0275 ± 0.0015 | 2.17 ± 0.12 | 0 | 0 | 0.1 | not resolved | vibrates |
| 1000 | Sc | 16 | 16 | 0.05 | 0.0221 ± 0.0011 | 1.74 ± 0.09 | 0 | 0 | 0.2 | not resolved | vibrates |
| 1000 | In | 16 | 16 | 0.08 | 0.0232 ± 0.0015 | 1.83 ± 0.12 | 0 | 0 | 0.1 | not resolved | vibrates |
| 1000 | Sm | 16 | 16 | 0.09 | 0.0223 ± 0.0014 | 1.76 ± 0.11 | 0 | 0 | 0.2 | not resolved | vibrates |
| 1250 | F | 176 | 57 | 0.47 | 0.0869 ± 0.0016 | 6.87 ± 0.13 | 85 | 6 | 8.9 | 3.65e-6 ± 4.19e-7 | diffuses |
| 1250 | Mg | 16 | 16 | 0.15 | 0.0451 ± 0.0021 | 3.56 ± 0.17 | 0 | 0 | 0.3 | not resolved | vibrates |
| 1250 | Sc | 16 | 16 | 0.25 | 0.0328 ± 0.0016 | 2.59 ± 0.13 | 0 | 0 | 0.3 | not resolved | vibrates |
| 1250 | In | 16 | 16 | 0.44 | 0.0347 ± 0.0014 | 2.74 ± 0.11 | 0 | 0 | 0.2 | not resolved | vibrates |
| 1250 | Sm | 16 | 16 | 0.45 | 0.0471 ± 0.0014 | 3.72 ± 0.11 | 0 | 0 | 0.5 | not resolved | vibrates |

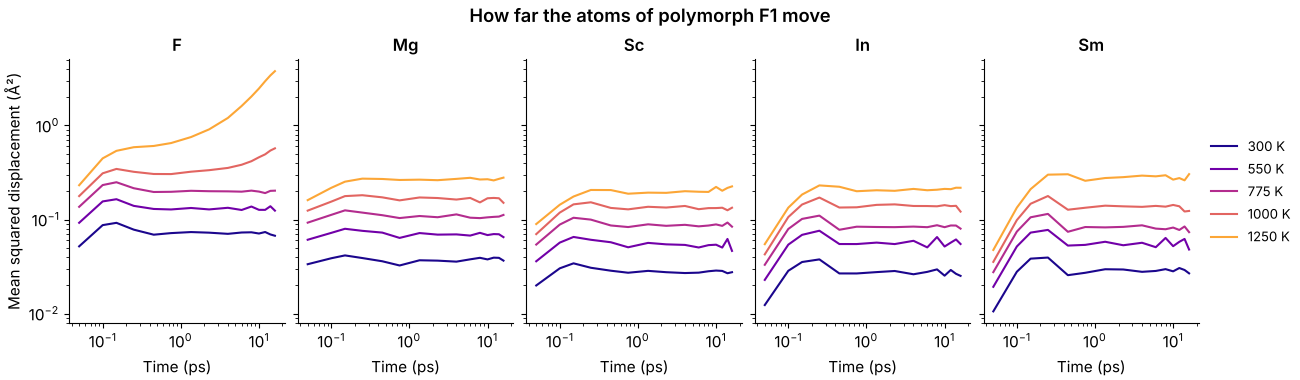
Each element's mean squared displacement against time in polymorph F1, with no defects put in. A level line is bounded motion, such as vibration or a group's turning, and one that keeps rising is hopping, diffusion or the sliding of layers or chains.

### Radial distributions

g(r) is the density of one element's atoms at a distance r from another's, over their mean density. It was gathered in the mean cell in steps of 0.05 Å, and is printed in steps of 0.1 Å from the first that isn't empty.

At 300 K:

| r (Å) | F–F | F–Mg | F–Sc | F–In | F–Sm | Mg–Mg | Mg–Sc | Mg–In | Mg–Sm | Sc–Sc | Sc–In | Sc–Sm | In–In | In–Sm | Sm–Sm |
| --- | --- | --- | --- | --- | --- | --- | --- | --- | --- | --- | --- | --- | --- | --- | --- |
| 1.75 | 0 | 0.08 | 0 | 0 | 0 | 0 | 0 | 0 | 0 | 0 | 0 | 0 | 0 | 0 | 0 |
| 1.85 | 0 | 3.03 | 0.34 | 0.01 | 0 | 0 | 0 | 0 | 0 | 0 | 0 | 0 | 0 | 0 | 0 |
| 1.95 | 0 | 8.99 | 5.40 | 1.84 | 0 | 0 | 0 | 0 | 0 | 0 | 0 | 0 | 0 | 0 | 0 |
| 2.05 | 0 | 6.07 | 8.34 | 6.97 | 0.07 | 0 | 0 | 0 | 0 | 0 | 0 | 0 | 0 | 0 | 0 |
| 2.15 | 0 | 2.08 | 6.27 | 7.15 | 2.22 | 0 | 0 | 0 | 0 | 0 | 0 | 0 | 0 | 0 | 0 |
| 2.25 | 0.01 | 0.65 | 2.11 | 4.32 | 6.77 | 0 | 0 | 0 | 0 | 0 | 0 | 0 | 0 | 0 | 0 |
| 2.35 | 0.27 | 0.23 | 0.39 | 1.22 | 5.89 | 0 | 0 | 0 | 0 | 0 | 0 | 0 | 0 | 0 | 0 |
| 2.45 | 1.35 | 0.07 | 0.06 | 0.16 | 3.39 | 0 | 0 | 0 | 0 | 0 | 0 | 0 | 0 | 0 | 0 |
| 2.55 | 2.09 | 0.01 | 0.01 | 0.02 | 1.57 | 0 | 0 | 0 | 0 | 0 | 0 | 0 | 0 | 0 | 0 |
| 2.65 | 2.18 | 0 | 0.01 | 0.01 | 0.56 | 0 | 0 | 0 | 0 | 0 | 0 | 0 | 0 | 0 | 0 |
| 2.75 | 2.38 | 0 | 0.03 | 0 | 0.13 | 0 | 0 | 0 | 0 | 0 | 0 | 0 | 0 | 0 | 0 |
| 2.85 | 2.42 | 0 | 0.10 | 0 | 0.04 | 0 | 0 | 0 | 0 | 0 | 0 | 0 | 0 | 0 | 0 |
| 2.95 | 2.25 | 0 | 0.23 | 0 | 0.01 | 0 | 0 | 0 | 0 | 0 | 0 | 0 | 0 | 0 | 0 |
| 3.05 | 1.83 | 0 | 0.29 | 0 | 0.01 | 0 | 0 | 0 | 0 | 0 | 0 | 0 | 0 | 0 | 0 |
| 3.15 | 1.40 | 0.03 | 0.37 | 0 | 0.02 | 0 | 0 | 0 | 0 | 0 | 0 | 0 | 0 | 0 | 0 |
| 3.25 | 0.99 | 0.13 | 0.26 | 0 | 0.06 | 0 | 0 | 0.13 | 0 | 0 | 0 | 0 | 0 | 0 | 0 |
| 3.35 | 0.69 | 0.48 | 0.13 | 0.01 | 0.12 | 0 | 0 | 1.41 | 0.17 | 0.27 | 0 | 0 | 0 | 0 | 0 |
| 3.45 | 0.52 | 1.09 | 0.05 | 0.11 | 0.22 | 0 | 0.03 | 5.49 | 2.17 | 2.86 | 0 | 0 | 0.94 | 0 | 0 |
| 3.55 | 0.51 | 1.60 | 0.10 | 0.31 | 0.25 | 0 | 0.67 | 4.41 | 6.40 | 6.64 | 0 | 1.12 | 5.86 | 0 | 0 |
| 3.65 | 0.59 | 1.36 | 0.33 | 0.52 | 0.30 | 0 | 6.49 | 1.16 | 3.17 | 2.38 | 0 | 8.61 | 4.73 | 1.01 | 0 |
| 3.75 | 0.64 | 0.79 | 0.86 | 0.74 | 0.39 | 0 | 13.42 | 0.22 | 0.43 | 0.20 | 0.14 | 11.98 | 0.56 | 5.04 | 0 |
| 3.85 | 0.68 | 0.63 | 1.36 | 0.98 | 0.64 | 0 | 9.32 | 2.49 | 1.49 | 0.03 | 1.46 | 7.00 | 0 | 4.26 | 0 |
| 3.95 | 0.85 | 0.87 | 1.57 | 1.44 | 1.07 | 0 | 2.50 | 7.20 | 4.01 | 0 | 4.13 | 3.62 | 0 | 0.48 | 0 |
| 4.05 | 1.03 | 1.28 | 1.56 | 1.46 | 1.57 | 0 | 0.32 | 5.31 | 3.44 | 0 | 3.25 | 0.57 | 0 | 0.11 | 0 |
| 4.15 | 0.90 | 1.54 | 1.39 | 1.43 | 1.74 | 0 | 0.01 | 2.99 | 0.75 | 0 | 0.74 | 0 | 0 | 1.66 | 0 |
| 4.25 | 0.84 | 1.59 | 1.40 | 1.41 | 1.78 | 0 | 0 | 1.02 | 0.03 | 0 | 0.08 | 0.18 | 0 | 8.14 | 0 |
| 4.35 | 0.80 | 1.78 | 1.81 | 1.46 | 1.78 | 0 | 0 | 0.19 | 0 | 0 | 0.01 | 1.23 | 0 | 6.48 | 0 |
| 4.45 | 0.74 | 2.13 | 2.18 | 1.69 | 1.69 | 0 | 0 | 0.02 | 0 | 0 | 0 | 3.10 | 0 | 0.60 | 0 |
| 4.55 | 0.74 | 2.08 | 2.33 | 2.12 | 1.53 | 0 | 0 | 0 | 0.05 | 0.02 | 0 | 2.40 | 0 | 0.01 | 0 |
| 4.65 | 0.86 | 1.77 | 2.18 | 2.10 | 1.52 | 0 | 0 | 0 | 0.43 | 0.43 | 0 | 0.76 | 0 | 0 | 0 |
| 4.75 | 1.02 | 1.32 | 1.47 | 1.64 | 1.70 | 0 | 0 | 0 | 1.74 | 1.91 | 0 | 0.06 | 0 | 0 | 0 |
| 4.85 | 1.09 | 0.87 | 0.92 | 1.16 | 1.82 | 0 | 0 | 0 | 2.36 | 2.48 | 0 | 0.01 | 0.02 | 0 | 0 |
| 4.95 | 1.16 | 0.47 | 0.73 | 0.78 | 1.73 | 0 | 0 | 0.03 | 1.97 | 1.56 | 0 | 0 | 0.06 | 0 | 0 |
| 5.05 | 1.22 | 0.22 | 0.56 | 0.63 | 1.54 | 0 | 0.02 | 0.55 | 1.75 | 1.11 | 0.18 | 0 | 0.73 | 0 | 0 |
| 5.15 | 1.24 | 0.15 | 0.33 | 0.68 | 1.02 | 0.07 | 0.30 | 1.58 | 2.24 | 2.42 | 0.98 | 0 | 4.49 | 0 | 0 |
| 5.25 | 1.17 | 0.22 | 0.13 | 0.64 | 0.57 | 0.80 | 1.14 | 2.15 | 1.53 | 2.44 | 2.31 | 0 | 8.62 | 0.03 | 0.04 |
| 5.35 | 1.08 | 0.30 | 0.12 | 0.46 | 0.28 | 2.54 | 1.98 | 1.31 | 0.37 | 2.91 | 1.67 | 0.01 | 6.23 | 0.35 | 0.47 |
| 5.45 | 1.03 | 0.63 | 0.29 | 0.24 | 0.17 | 2.92 | 1.55 | 1.00 | 0.31 | 4.20 | 0.41 | 0.01 | 2.01 | 1.58 | 2.77 |
| 5.55 | 1.04 | 1.06 | 0.77 | 0.26 | 0.28 | 3.50 | 0.66 | 1.75 | 1.32 | 3.07 | 0.08 | 0.29 | 0.22 | 2.64 | 6.04 |
| 5.65 | 1.06 | 1.30 | 1.05 | 0.60 | 0.47 | 3.84 | 1.49 | 1.68 | 2.91 | 2.61 | 0.36 | 1.06 | 0.01 | 2.99 | 6.76 |
| 5.75 | 1.08 | 1.40 | 1.16 | 1.05 | 0.62 | 2.76 | 1.91 | 0.56 | 3.32 | 3.93 | 1.30 | 1.95 | 0.08 | 1.86 | 3.07 |
| 5.85 | 1.08 | 1.31 | 1.21 | 1.28 | 0.91 | 2.14 | 0.96 | 0.05 | 1.42 | 2.53 | 1.74 | 1.16 | 0.55 | 0.42 | 0.61 |
| 5.95 | 1.05 | 1.13 | 1.23 | 1.26 | 0.92 | 1.08 | 0.13 | 0 | 0.28 | 0.55 | 0.97 | 0.22 | 2.60 | 0.03 | 0.03 |

At 550 K:

| r (Å) | F–F | F–Mg | F–Sc | F–In | F–Sm | Mg–Mg | Mg–Sc | Mg–In | Mg–Sm | Sc–Sc | Sc–In | Sc–Sm | In–In | In–Sm | Sm–Sm |
| --- | --- | --- | --- | --- | --- | --- | --- | --- | --- | --- | --- | --- | --- | --- | --- |
| 1.75 | 0 | 0.26 | 0 | 0 | 0 | 0 | 0 | 0 | 0 | 0 | 0 | 0 | 0 | 0 | 0 |
| 1.85 | 0 | 3.72 | 0.75 | 0.06 | 0 | 0 | 0 | 0 | 0 | 0 | 0 | 0 | 0 | 0 | 0 |
| 1.95 | 0 | 7.70 | 5.32 | 2.38 | 0 | 0 | 0 | 0 | 0 | 0 | 0 | 0 | 0 | 0 | 0 |
| 2.05 | 0 | 5.55 | 7.98 | 6.87 | 0.17 | 0 | 0 | 0 | 0 | 0 | 0 | 0 | 0 | 0 | 0 |
| 2.15 | 0 | 2.52 | 5.67 | 6.33 | 2.73 | 0 | 0 | 0 | 0 | 0 | 0 | 0 | 0 | 0 | 0 |
| 2.25 | 0.06 | 0.95 | 2.30 | 3.87 | 5.97 | 0 | 0 | 0 | 0 | 0 | 0 | 0 | 0 | 0 | 0 |
| 2.35 | 0.47 | 0.35 | 0.76 | 1.55 | 5.51 | 0 | 0 | 0 | 0 | 0 | 0 | 0 | 0 | 0 | 0 |
| 2.45 | 1.28 | 0.11 | 0.22 | 0.49 | 3.33 | 0 | 0 | 0 | 0 | 0 | 0 | 0 | 0 | 0 | 0 |
| 2.55 | 1.95 | 0.05 | 0.07 | 0.14 | 1.61 | 0 | 0 | 0 | 0 | 0 | 0 | 0 | 0 | 0 | 0 |
| 2.65 | 2.18 | 0.03 | 0.04 | 0.04 | 0.82 | 0 | 0 | 0 | 0 | 0 | 0 | 0 | 0 | 0 | 0 |
| 2.75 | 2.44 | 0.01 | 0.09 | 0.02 | 0.33 | 0 | 0 | 0 | 0 | 0 | 0 | 0 | 0 | 0 | 0 |
| 2.85 | 2.29 | 0 | 0.13 | 0.01 | 0.13 | 0 | 0 | 0 | 0 | 0 | 0 | 0 | 0 | 0 | 0 |
| 2.95 | 2.12 | 0.01 | 0.18 | 0.01 | 0.05 | 0 | 0 | 0 | 0 | 0 | 0 | 0 | 0 | 0 | 0 |
| 3.05 | 1.76 | 0.03 | 0.22 | 0 | 0.02 | 0 | 0 | 0 | 0 | 0 | 0 | 0 | 0 | 0 | 0 |
| 3.15 | 1.37 | 0.08 | 0.22 | 0.01 | 0.02 | 0 | 0 | 0.02 | 0 | 0 | 0 | 0 | 0 | 0 | 0 |
| 3.25 | 1.04 | 0.24 | 0.24 | 0.01 | 0.05 | 0 | 0 | 0.43 | 0.02 | 0 | 0 | 0 | 0 | 0 | 0 |
| 3.35 | 0.78 | 0.54 | 0.18 | 0.06 | 0.12 | 0 | 0 | 1.36 | 0.49 | 0.48 | 0 | 0 | 0.21 | 0 | 0 |
| 3.45 | 0.60 | 0.96 | 0.14 | 0.16 | 0.16 | 0 | 0.23 | 4.15 | 2.59 | 3.16 | 0 | 0.18 | 1.12 | 0.02 | 0 |
| 3.55 | 0.57 | 1.24 | 0.20 | 0.33 | 0.25 | 0 | 1.56 | 3.70 | 4.26 | 5.03 | 0 | 1.65 | 4.22 | 0.12 | 0 |
| 3.65 | 0.58 | 1.28 | 0.42 | 0.49 | 0.35 | 0 | 5.89 | 2.10 | 3.67 | 3.04 | 0.07 | 6.79 | 4.61 | 1.47 | 0 |
| 3.75 | 0.64 | 0.94 | 0.78 | 0.74 | 0.46 | 0 | 11.06 | 1.24 | 1.59 | 0.67 | 0.40 | 10.37 | 1.54 | 3.77 | 0 |
| 3.85 | 0.70 | 0.80 | 1.23 | 0.93 | 0.73 | 0 | 9.39 | 3.62 | 1.67 | 0.03 | 1.57 | 7.87 | 0.29 | 3.74 | 0 |
| 3.95 | 0.87 | 0.91 | 1.48 | 1.21 | 1.09 | 0 | 3.75 | 5.72 | 3.02 | 0.03 | 2.91 | 4.15 | 0.05 | 1.47 | 0 |
| 4.05 | 0.95 | 1.24 | 1.54 | 1.43 | 1.46 | 0 | 0.90 | 4.98 | 2.91 | 0 | 3.06 | 1.65 | 0 | 0.50 | 0 |
| 4.15 | 0.94 | 1.46 | 1.41 | 1.48 | 1.56 | 0 | 0.12 | 2.90 | 1.47 | 0 | 1.35 | 0.21 | 0 | 2.63 | 0 |
| 4.25 | 0.84 | 1.64 | 1.57 | 1.45 | 1.78 | 0 | 0.03 | 1.18 | 0.33 | 0 | 0.36 | 0.31 | 0 | 6.81 | 0 |
| 4.35 | 0.81 | 1.81 | 1.74 | 1.53 | 1.79 | 0 | 0 | 0.60 | 0.10 | 0 | 0.07 | 1.17 | 0 | 5.39 | 0 |
| 4.45 | 0.78 | 2.05 | 1.97 | 1.76 | 1.63 | 0 | 0 | 0.07 | 0.04 | 0.02 | 0.02 | 2.07 | 0 | 1.79 | 0 |
| 4.55 | 0.78 | 2.03 | 2.19 | 1.95 | 1.57 | 0 | 0 | 0.03 | 0.12 | 0.04 | 0 | 2.17 | 0 | 0.23 | 0 |
| 4.65 | 0.86 | 1.70 | 2.20 | 1.97 | 1.53 | 0 | 0 | 0.03 | 0.37 | 0.61 | 0.01 | 1.28 | 0 | 0.01 | 0 |
| 4.75 | 0.98 | 1.28 | 1.63 | 1.66 | 1.68 | 0 | 0 | 0.01 | 1.03 | 1.50 | 0 | 0.54 | 0 | 0 | 0 |
| 4.85 | 1.06 | 0.87 | 1.08 | 1.23 | 1.71 | 0 | 0 | 0.01 | 2.09 | 2.02 | 0 | 0.13 | 0.03 | 0 | 0 |
| 4.95 | 1.14 | 0.62 | 0.73 | 0.87 | 1.67 | 0 | 0.02 | 0.11 | 2.21 | 1.99 | 0.01 | 0.01 | 0.35 | 0 | 0 |
| 5.05 | 1.19 | 0.34 | 0.50 | 0.67 | 1.50 | 0 | 0.08 | 0.55 | 1.96 | 1.55 | 0.29 | 0 | 1.74 | 0.01 | 0 |
| 5.15 | 1.17 | 0.25 | 0.33 | 0.63 | 1.06 | 0.38 | 0.35 | 1.12 | 2.14 | 2.19 | 0.80 | 0 | 4.13 | 0.01 | 0.01 |
| 5.25 | 1.17 | 0.25 | 0.24 | 0.63 | 0.70 | 1.01 | 0.86 | 1.77 | 1.45 | 2.68 | 1.49 | 0 | 5.98 | 0.09 | 0.24 |
| 5.35 | 1.10 | 0.32 | 0.23 | 0.49 | 0.39 | 2.00 | 1.51 | 1.82 | 0.90 | 2.78 | 1.53 | 0.05 | 5.60 | 0.64 | 1.14 |
| 5.45 | 1.05 | 0.61 | 0.35 | 0.39 | 0.26 | 3.23 | 1.42 | 1.33 | 0.89 | 3.45 | 0.97 | 0.16 | 3.36 | 1.41 | 3.02 |
| 5.55 | 1.06 | 0.98 | 0.65 | 0.40 | 0.33 | 3.26 | 1.26 | 1.50 | 1.29 | 3.39 | 0.52 | 0.56 | 1.01 | 2.50 | 5.10 |
| 5.65 | 1.06 | 1.20 | 0.96 | 0.61 | 0.46 | 3.43 | 1.65 | 1.40 | 2.26 | 3.36 | 0.58 | 1.06 | 0.27 | 2.50 | 5.07 |
| 5.75 | 1.06 | 1.27 | 1.06 | 0.92 | 0.64 | 2.71 | 1.65 | 0.73 | 2.55 | 3.09 | 0.99 | 1.43 | 0.39 | 1.79 | 3.49 |
| 5.85 | 1.06 | 1.30 | 1.17 | 1.12 | 0.78 | 2.18 | 0.95 | 0.29 | 1.66 | 2.46 | 1.21 | 1.03 | 1.16 | 0.79 | 1.36 |
| 5.95 | 1.06 | 1.22 | 1.23 | 1.09 | 0.86 | 1.29 | 0.33 | 0.06 | 0.81 | 1.18 | 1.14 | 0.47 | 2.21 | 0.17 | 0.44 |

At 775 K:

| r (Å) | F–F | F–Mg | F–Sc | F–In | F–Sm | Mg–Mg | Mg–Sc | Mg–In | Mg–Sm | Sc–Sc | Sc–In | Sc–Sm | In–In | In–Sm | Sm–Sm |
| --- | --- | --- | --- | --- | --- | --- | --- | --- | --- | --- | --- | --- | --- | --- | --- |
| 1.65 | 0 | 0.03 | 0 | 0 | 0 | 0 | 0 | 0 | 0 | 0 | 0 | 0 | 0 | 0 | 0 |
| 1.75 | 0 | 0.74 | 0.02 | 0 | 0 | 0 | 0 | 0 | 0 | 0 | 0 | 0 | 0 | 0 | 0 |
| 1.85 | 0 | 3.55 | 0.98 | 0.19 | 0 | 0 | 0 | 0 | 0 | 0 | 0 | 0 | 0 | 0 | 0 |
| 1.95 | 0 | 6.45 | 5.46 | 2.84 | 0.01 | 0 | 0 | 0 | 0 | 0 | 0 | 0 | 0 | 0 | 0 |
| 2.05 | 0 | 5.45 | 7.32 | 6.43 | 0.46 | 0 | 0 | 0 | 0 | 0 | 0 | 0 | 0 | 0 | 0 |
| 2.15 | 0.01 | 2.85 | 5.10 | 6.05 | 3.03 | 0 | 0 | 0 | 0 | 0 | 0 | 0 | 0 | 0 | 0 |
| 2.25 | 0.13 | 1.15 | 2.47 | 3.43 | 5.39 | 0 | 0 | 0 | 0 | 0 | 0 | 0 | 0 | 0 | 0 |
| 2.35 | 0.58 | 0.47 | 1.05 | 1.68 | 5.08 | 0 | 0 | 0 | 0 | 0 | 0 | 0 | 0 | 0 | 0 |
| 2.45 | 1.25 | 0.26 | 0.48 | 0.70 | 3.27 | 0 | 0 | 0 | 0 | 0 | 0 | 0 | 0 | 0 | 0 |
| 2.55 | 1.90 | 0.10 | 0.19 | 0.24 | 1.80 | 0 | 0 | 0 | 0 | 0 | 0 | 0 | 0 | 0 | 0 |
| 2.65 | 2.16 | 0.07 | 0.11 | 0.14 | 0.86 | 0 | 0 | 0 | 0 | 0 | 0 | 0 | 0 | 0 | 0 |
| 2.75 | 2.31 | 0.05 | 0.11 | 0.05 | 0.46 | 0 | 0 | 0 | 0 | 0 | 0 | 0 | 0 | 0 | 0 |
| 2.85 | 2.21 | 0.03 | 0.14 | 0.04 | 0.20 | 0 | 0 | 0 | 0 | 0 | 0 | 0 | 0 | 0 | 0 |
| 2.95 | 2.05 | 0.05 | 0.17 | 0.02 | 0.11 | 0 | 0 | 0 | 0 | 0 | 0 | 0 | 0 | 0 | 0 |
| 3.05 | 1.74 | 0.06 | 0.20 | 0.01 | 0.06 | 0 | 0 | 0.02 | 0 | 0 | 0 | 0 | 0 | 0 | 0 |
| 3.15 | 1.38 | 0.14 | 0.20 | 0.01 | 0.05 | 0 | 0 | 0.10 | 0 | 0 | 0 | 0 | 0 | 0 | 0 |
| 3.25 | 1.05 | 0.32 | 0.18 | 0.03 | 0.07 | 0 | 0 | 0.49 | 0.04 | 0.11 | 0 | 0 | 0.04 | 0 | 0 |
| 3.35 | 0.85 | 0.60 | 0.19 | 0.08 | 0.13 | 0 | 0.05 | 1.50 | 0.78 | 0.78 | 0 | 0.03 | 0.28 | 0 | 0 |
| 3.45 | 0.68 | 0.76 | 0.19 | 0.15 | 0.19 | 0 | 0.36 | 2.96 | 2.32 | 2.52 | 0.03 | 0.45 | 1.56 | 0.03 | 0 |
| 3.55 | 0.60 | 1.10 | 0.26 | 0.33 | 0.23 | 0 | 2.50 | 3.37 | 3.35 | 3.77 | 0.06 | 1.83 | 3.58 | 0.41 | 0 |
| 3.65 | 0.60 | 1.14 | 0.45 | 0.49 | 0.34 | 0 | 6.02 | 2.48 | 3.65 | 3.05 | 0.18 | 5.97 | 3.46 | 1.51 | 0 |
| 3.75 | 0.62 | 1.00 | 0.80 | 0.71 | 0.50 | 0 | 8.94 | 2.34 | 2.17 | 1.38 | 0.79 | 9.05 | 2.26 | 2.97 | 0 |
| 3.85 | 0.72 | 0.92 | 1.14 | 0.99 | 0.75 | 0 | 7.85 | 3.78 | 2.06 | 0.56 | 1.55 | 7.91 | 0.70 | 3.28 | 0 |
| 3.95 | 0.83 | 1.04 | 1.30 | 1.10 | 1.06 | 0 | 4.60 | 5.30 | 2.78 | 0.15 | 2.59 | 4.81 | 0.18 | 1.89 | 0 |
| 4.05 | 0.92 | 1.15 | 1.51 | 1.27 | 1.34 | 0 | 1.94 | 4.47 | 2.67 | 0.02 | 2.34 | 1.93 | 0.02 | 1.46 | 0 |
| 4.15 | 0.93 | 1.37 | 1.57 | 1.46 | 1.58 | 0 | 0.52 | 2.58 | 1.37 | 0 | 1.31 | 0.91 | 0 | 3.37 | 0 |
| 4.25 | 0.87 | 1.64 | 1.60 | 1.55 | 1.66 | 0 | 0.19 | 1.43 | 0.74 | 0 | 0.76 | 0.58 | 0 | 5.77 | 0 |
| 4.35 | 0.85 | 1.83 | 1.71 | 1.60 | 1.69 | 0 | 0.04 | 0.93 | 0.17 | 0 | 0.25 | 1.09 | 0 | 4.58 | 0 |
| 4.45 | 0.81 | 1.99 | 1.89 | 1.82 | 1.70 | 0 | 0.02 | 0.26 | 0.15 | 0.04 | 0.05 | 1.62 | 0 | 2.30 | 0 |
| 4.55 | 0.80 | 1.88 | 2.02 | 1.90 | 1.59 | 0 | 0 | 0.14 | 0.26 | 0.19 | 0.01 | 1.75 | 0 | 0.51 | 0 |
| 4.65 | 0.86 | 1.63 | 1.99 | 1.80 | 1.62 | 0 | 0 | 0.06 | 0.50 | 0.64 | 0 | 1.49 | 0.02 | 0.06 | 0 |
| 4.75 | 0.94 | 1.30 | 1.68 | 1.61 | 1.69 | 0 | 0 | 0.01 | 1.00 | 1.21 | 0 | 0.72 | 0 | 0.01 | 0 |
| 4.85 | 1.03 | 0.94 | 1.22 | 1.23 | 1.64 | 0.02 | 0.02 | 0.05 | 1.46 | 1.75 | 0.02 | 0.35 | 0.13 | 0 | 0 |
| 4.95 | 1.11 | 0.66 | 0.79 | 0.94 | 1.50 | 0.05 | 0.06 | 0.23 | 1.94 | 1.79 | 0.09 | 0.09 | 0.53 | 0 | 0 |
| 5.05 | 1.16 | 0.45 | 0.58 | 0.73 | 1.38 | 0.08 | 0.22 | 0.61 | 2.23 | 2.04 | 0.29 | 0.04 | 1.49 | 0.03 | 0.05 |
| 5.15 | 1.18 | 0.36 | 0.41 | 0.60 | 1.09 | 0.52 | 0.49 | 1.26 | 1.83 | 2.32 | 0.67 | 0.01 | 3.42 | 0.10 | 0.19 |
| 5.25 | 1.14 | 0.32 | 0.30 | 0.60 | 0.80 | 0.91 | 0.75 | 1.24 | 1.68 | 2.33 | 1.25 | 0.02 | 5.11 | 0.23 | 0.46 |
| 5.35 | 1.10 | 0.40 | 0.28 | 0.53 | 0.53 | 1.98 | 1.06 | 1.56 | 1.15 | 2.88 | 1.41 | 0.07 | 5.03 | 0.75 | 1.05 |
| 5.45 | 1.08 | 0.64 | 0.41 | 0.47 | 0.38 | 2.76 | 1.33 | 1.55 | 1.19 | 2.87 | 1.09 | 0.23 | 3.69 | 1.17 | 2.53 |
| 5.55 | 1.05 | 0.89 | 0.65 | 0.49 | 0.37 | 3.27 | 1.46 | 1.42 | 1.48 | 3.50 | 0.83 | 0.55 | 2.13 | 1.84 | 4.17 |
| 5.65 | 1.07 | 1.09 | 0.85 | 0.63 | 0.49 | 2.89 | 1.58 | 1.22 | 1.99 | 3.68 | 0.74 | 0.94 | 0.93 | 2.25 | 4.98 |
| 5.75 | 1.06 | 1.21 | 1.03 | 0.81 | 0.60 | 2.66 | 1.29 | 0.94 | 2.10 | 3.03 | 0.95 | 1.17 | 0.77 | 2.07 | 3.57 |
| 5.85 | 1.06 | 1.23 | 1.12 | 1.02 | 0.73 | 2.32 | 0.96 | 0.47 | 1.69 | 2.37 | 1.14 | 1.13 | 1.32 | 1.03 | 1.99 |
| 5.95 | 1.05 | 1.23 | 1.18 | 1.07 | 0.85 | 1.42 | 0.64 | 0.16 | 0.98 | 1.29 | 1.02 | 0.61 | 1.68 | 0.42 | 0.73 |

At 1000 K:

| r (Å) | F–F | F–Mg | F–Sc | F–In | F–Sm | Mg–Mg | Mg–Sc | Mg–In | Mg–Sm | Sc–Sc | Sc–In | Sc–Sm | In–In | In–Sm | Sm–Sm |
| --- | --- | --- | --- | --- | --- | --- | --- | --- | --- | --- | --- | --- | --- | --- | --- |
| 1.65 | 0 | 0.01 | 0 | 0 | 0 | 0 | 0 | 0 | 0 | 0 | 0 | 0 | 0 | 0 | 0 |
| 1.75 | 0 | 0.97 | 0.05 | 0 | 0 | 0 | 0 | 0 | 0 | 0 | 0 | 0 | 0 | 0 | 0 |
| 1.85 | 0 | 3.91 | 1.38 | 0.22 | 0 | 0 | 0 | 0 | 0 | 0 | 0 | 0 | 0 | 0 | 0 |
| 1.95 | 0 | 5.92 | 5.17 | 3.02 | 0.07 | 0 | 0 | 0 | 0 | 0 | 0 | 0 | 0 | 0 | 0 |
| 2.05 | 0 | 4.69 | 6.86 | 6.30 | 0.64 | 0 | 0 | 0 | 0 | 0 | 0 | 0 | 0 | 0 | 0 |
| 2.15 | 0.02 | 2.73 | 5.01 | 5.74 | 3.09 | 0 | 0 | 0 | 0 | 0 | 0 | 0 | 0 | 0 | 0 |
| 2.25 | 0.18 | 1.51 | 2.60 | 3.24 | 5.20 | 0 | 0 | 0 | 0 | 0 | 0 | 0 | 0 | 0 | 0 |
| 2.35 | 0.58 | 0.76 | 1.25 | 1.71 | 4.70 | 0 | 0 | 0 | 0 | 0 | 0 | 0 | 0 | 0 | 0 |
| 2.45 | 1.26 | 0.41 | 0.61 | 0.80 | 3.22 | 0 | 0 | 0 | 0 | 0 | 0 | 0 | 0 | 0 | 0 |
| 2.55 | 1.80 | 0.17 | 0.32 | 0.48 | 1.82 | 0 | 0 | 0 | 0 | 0 | 0 | 0 | 0 | 0 | 0 |
| 2.65 | 2.09 | 0.09 | 0.16 | 0.21 | 0.94 | 0 | 0 | 0 | 0 | 0 | 0 | 0 | 0 | 0 | 0 |
| 2.75 | 2.22 | 0.07 | 0.13 | 0.12 | 0.53 | 0 | 0 | 0 | 0 | 0 | 0 | 0 | 0 | 0 | 0 |
| 2.85 | 2.21 | 0.05 | 0.12 | 0.04 | 0.32 | 0 | 0 | 0 | 0 | 0 | 0 | 0 | 0 | 0 | 0 |
| 2.95 | 2.00 | 0.09 | 0.16 | 0.04 | 0.14 | 0 | 0 | 0 | 0 | 0 | 0 | 0 | 0 | 0 | 0 |
| 3.05 | 1.72 | 0.14 | 0.20 | 0.03 | 0.12 | 0 | 0 | 0.02 | 0 | 0 | 0 | 0 | 0 | 0 | 0 |
| 3.15 | 1.40 | 0.22 | 0.19 | 0.03 | 0.10 | 0 | 0 | 0.06 | 0.06 | 0 | 0 | 0 | 0 | 0 | 0 |
| 3.25 | 1.10 | 0.32 | 0.16 | 0.04 | 0.07 | 0 | 0.04 | 0.47 | 0.11 | 0.11 | 0 | 0 | 0.04 | 0 | 0 |
| 3.35 | 0.88 | 0.52 | 0.16 | 0.09 | 0.13 | 0 | 0.12 | 1.32 | 0.52 | 1.07 | 0 | 0.05 | 0.32 | 0 | 0 |
| 3.45 | 0.73 | 0.71 | 0.22 | 0.18 | 0.12 | 0 | 0.76 | 2.13 | 2.11 | 2.34 | 0 | 0.46 | 0.61 | 0.13 | 0 |
| 3.55 | 0.65 | 0.85 | 0.27 | 0.28 | 0.25 | 0 | 2.36 | 2.97 | 2.81 | 3.90 | 0.13 | 1.88 | 2.59 | 0.43 | 0 |
| 3.65 | 0.65 | 0.98 | 0.46 | 0.46 | 0.35 | 0 | 5.67 | 2.95 | 3.13 | 2.61 | 0.38 | 4.97 | 3.30 | 1.43 | 0 |
| 3.75 | 0.69 | 0.98 | 0.74 | 0.66 | 0.57 | 0 | 8.23 | 3.25 | 2.98 | 1.50 | 0.73 | 7.47 | 2.62 | 2.99 | 0 |
| 3.85 | 0.73 | 0.99 | 1.01 | 0.86 | 0.77 | 0 | 7.63 | 3.71 | 2.31 | 0.68 | 1.33 | 7.61 | 1.39 | 3.26 | 0 |
| 3.95 | 0.81 | 1.09 | 1.29 | 1.06 | 0.99 | 0 | 4.55 | 4.77 | 2.46 | 0.16 | 1.92 | 5.42 | 0.62 | 1.97 | 0 |
| 4.05 | 0.88 | 1.21 | 1.40 | 1.27 | 1.19 | 0 | 2.51 | 4.22 | 2.41 | 0.15 | 2.05 | 3.18 | 0.27 | 1.87 | 0 |
| 4.15 | 0.91 | 1.47 | 1.55 | 1.37 | 1.49 | 0 | 1.13 | 3.15 | 1.65 | 0 | 1.64 | 1.46 | 0.09 | 3.30 | 0 |
| 4.25 | 0.87 | 1.65 | 1.64 | 1.56 | 1.70 | 0 | 0.26 | 1.58 | 0.96 | 0 | 1.04 | 0.77 | 0.02 | 5.21 | 0 |
| 4.35 | 0.87 | 1.77 | 1.79 | 1.66 | 1.72 | 0 | 0.12 | 0.97 | 0.41 | 0.06 | 0.46 | 0.87 | 0 | 4.59 | 0 |
| 4.45 | 0.84 | 1.90 | 1.84 | 1.83 | 1.76 | 0 | 0.01 | 0.52 | 0.24 | 0.14 | 0.17 | 1.24 | 0 | 2.34 | 0 |
| 4.55 | 0.81 | 1.78 | 2.03 | 1.88 | 1.63 | 0 | 0.01 | 0.14 | 0.19 | 0.17 | 0.05 | 1.52 | 0 | 0.85 | 0 |
| 4.65 | 0.87 | 1.63 | 1.94 | 1.83 | 1.63 | 0 | 0 | 0.07 | 0.35 | 0.43 | 0.04 | 1.26 | 0 | 0.13 | 0 |
| 4.75 | 0.91 | 1.33 | 1.69 | 1.62 | 1.62 | 0 | 0.04 | 0.02 | 0.67 | 1.12 | 0 | 1.05 | 0.04 | 0.08 | 0 |
| 4.85 | 1.01 | 1.02 | 1.33 | 1.25 | 1.52 | 0.02 | 0.04 | 0.11 | 1.18 | 1.44 | 0.01 | 0.60 | 0.29 | 0 | 0 |
| 4.95 | 1.08 | 0.81 | 0.96 | 0.99 | 1.47 | 0.08 | 0.05 | 0.20 | 1.82 | 1.86 | 0.04 | 0.45 | 0.69 | 0 | 0.02 |
| 5.05 | 1.12 | 0.54 | 0.64 | 0.74 | 1.31 | 0.14 | 0.15 | 0.43 | 1.91 | 2.18 | 0.20 | 0.19 | 1.50 | 0.02 | 0.05 |
| 5.15 | 1.14 | 0.42 | 0.46 | 0.63 | 1.10 | 0.39 | 0.29 | 0.96 | 2.19 | 2.40 | 0.49 | 0.06 | 2.66 | 0.05 | 0.26 |
| 5.25 | 1.11 | 0.37 | 0.32 | 0.62 | 0.89 | 1.08 | 0.53 | 1.20 | 1.94 | 2.28 | 1.04 | 0.05 | 4.05 | 0.27 | 0.47 |
| 5.35 | 1.11 | 0.43 | 0.33 | 0.53 | 0.66 | 1.97 | 0.88 | 1.53 | 1.61 | 2.72 | 1.13 | 0.13 | 4.61 | 0.65 | 1.62 |
| 5.45 | 1.09 | 0.55 | 0.40 | 0.53 | 0.48 | 2.69 | 1.30 | 1.60 | 1.36 | 3.08 | 1.25 | 0.34 | 3.96 | 1.27 | 2.40 |
| 5.55 | 1.09 | 0.77 | 0.58 | 0.56 | 0.43 | 2.75 | 1.47 | 1.44 | 1.51 | 3.43 | 1.00 | 0.65 | 2.79 | 1.77 | 3.65 |
| 5.65 | 1.07 | 1.01 | 0.76 | 0.57 | 0.53 | 2.96 | 1.73 | 1.37 | 1.61 | 3.77 | 1.10 | 0.91 | 1.83 | 2.20 | 4.34 |
| 5.75 | 1.07 | 1.09 | 0.93 | 0.81 | 0.62 | 3.05 | 1.44 | 0.96 | 2.03 | 3.20 | 1.05 | 0.92 | 1.32 | 1.83 | 3.55 |
| 5.85 | 1.07 | 1.24 | 1.08 | 0.92 | 0.71 | 2.44 | 1.12 | 0.59 | 1.69 | 2.42 | 0.97 | 0.96 | 1.44 | 1.07 | 2.24 |
| 5.95 | 1.05 | 1.20 | 1.12 | 1.01 | 0.80 | 1.56 | 0.74 | 0.25 | 1.10 | 1.29 | 0.73 | 0.70 | 1.84 | 0.63 | 1.22 |

At 1250 K:

| r (Å) | F–F | F–Mg | F–Sc | F–In | F–Sm | Mg–Mg | Mg–Sc | Mg–In | Mg–Sm | Sc–Sc | Sc–In | Sc–Sm | In–In | In–Sm | Sm–Sm |
| --- | --- | --- | --- | --- | --- | --- | --- | --- | --- | --- | --- | --- | --- | --- | --- |
| 1.65 | 0 | 0.08 | 0.01 | 0 | 0 | 0 | 0 | 0 | 0 | 0 | 0 | 0 | 0 | 0 | 0 |
| 1.75 | 0 | 1.15 | 0.17 | 0.01 | 0 | 0 | 0 | 0 | 0 | 0 | 0 | 0 | 0 | 0 | 0 |
| 1.85 | 0 | 3.75 | 2.06 | 0.62 | 0.01 | 0 | 0 | 0 | 0 | 0 | 0 | 0 | 0 | 0 | 0 |
| 1.95 | 0 | 5.47 | 5.55 | 3.71 | 0.09 | 0 | 0 | 0 | 0 | 0 | 0 | 0 | 0 | 0 | 0 |
| 2.05 | 0.01 | 4.64 | 6.36 | 6.78 | 1.14 | 0 | 0 | 0 | 0 | 0 | 0 | 0 | 0 | 0 | 0 |
| 2.15 | 0.11 | 2.90 | 4.69 | 5.59 | 3.60 | 0 | 0 | 0 | 0 | 0 | 0 | 0 | 0 | 0 | 0 |
| 2.25 | 0.33 | 1.65 | 2.66 | 3.21 | 4.88 | 0 | 0 | 0 | 0 | 0 | 0 | 0 | 0 | 0 | 0 |
| 2.35 | 0.74 | 0.96 | 1.34 | 1.54 | 4.28 | 0 | 0 | 0 | 0 | 0 | 0 | 0 | 0 | 0 | 0 |
| 2.45 | 1.22 | 0.59 | 0.72 | 0.89 | 2.76 | 0 | 0 | 0 | 0 | 0 | 0 | 0 | 0 | 0 | 0 |
| 2.55 | 1.62 | 0.42 | 0.30 | 0.48 | 1.63 | 0 | 0 | 0 | 0 | 0 | 0 | 0 | 0 | 0 | 0 |
| 2.65 | 1.88 | 0.24 | 0.21 | 0.26 | 0.93 | 0 | 0 | 0 | 0 | 0 | 0 | 0 | 0 | 0 | 0 |
| 2.75 | 1.96 | 0.23 | 0.12 | 0.13 | 0.62 | 0 | 0 | 0 | 0 | 0 | 0 | 0 | 0 | 0 | 0 |
| 2.85 | 1.91 | 0.17 | 0.07 | 0.09 | 0.40 | 0 | 0 | 0 | 0 | 0 | 0 | 0 | 0 | 0 | 0 |
| 2.95 | 1.84 | 0.21 | 0.06 | 0.05 | 0.28 | 0 | 0 | 0 | 0 | 0 | 0 | 0 | 0 | 0 | 0 |
| 3.05 | 1.60 | 0.21 | 0.04 | 0.05 | 0.25 | 0 | 0 | 0 | 0 | 0 | 0 | 0 | 0 | 0 | 0 |
| 3.15 | 1.39 | 0.26 | 0.04 | 0.04 | 0.19 | 0 | 0.02 | 0 | 0.06 | 0 | 0 | 0 | 0 | 0 | 0 |
| 3.25 | 1.18 | 0.25 | 0.05 | 0.04 | 0.17 | 0 | 0.06 | 0.04 | 0.12 | 0.12 | 0 | 0.02 | 0 | 0 | 0 |
| 3.35 | 0.95 | 0.26 | 0.07 | 0.07 | 0.18 | 0 | 0.17 | 0.23 | 0.61 | 0.04 | 0.08 | 0.06 | 0 | 0.04 | 0 |
| 3.45 | 0.81 | 0.29 | 0.08 | 0.12 | 0.18 | 0 | 0.45 | 0.43 | 1.27 | 0.07 | 0.52 | 0.32 | 0.07 | 0.18 | 0 |
| 3.55 | 0.74 | 0.29 | 0.15 | 0.16 | 0.24 | 0 | 1.20 | 1.10 | 1.96 | 0.17 | 1.42 | 0.77 | 0.20 | 0.54 | 0 |
| 3.65 | 0.70 | 0.39 | 0.24 | 0.23 | 0.33 | 0 | 2.70 | 2.56 | 2.86 | 0.35 | 2.13 | 2.25 | 0.42 | 2.25 | 0 |
| 3.75 | 0.78 | 0.56 | 0.39 | 0.37 | 0.41 | 0 | 4.88 | 4.58 | 3.38 | 0.97 | 2.67 | 3.89 | 0.58 | 3.50 | 0 |
| 3.85 | 0.88 | 0.68 | 0.62 | 0.58 | 0.64 | 0 | 6.86 | 6.32 | 3.34 | 1.81 | 2.09 | 4.51 | 1.23 | 4.88 | 0 |
| 3.95 | 0.99 | 0.90 | 0.90 | 0.82 | 0.88 | 0 | 5.31 | 6.07 | 3.04 | 2.71 | 1.60 | 5.00 | 2.27 | 4.42 | 0 |
| 4.05 | 1.01 | 1.23 | 1.21 | 1.15 | 1.06 | 0 | 4.90 | 4.60 | 2.25 | 2.60 | 0.70 | 4.72 | 2.47 | 4.13 | 0 |
| 4.15 | 0.97 | 1.51 | 1.51 | 1.45 | 1.39 | 0 | 2.93 | 3.04 | 1.56 | 1.19 | 0.41 | 4.06 | 2.01 | 4.40 | 0 |
| 4.25 | 0.94 | 1.83 | 1.84 | 1.75 | 1.59 | 0 | 1.67 | 1.89 | 1.03 | 0.54 | 0.15 | 3.45 | 0.97 | 3.84 | 0 |
| 4.35 | 0.88 | 2.16 | 1.94 | 1.99 | 1.75 | 0.02 | 0.93 | 1.04 | 0.64 | 0.23 | 0.06 | 1.81 | 0.29 | 2.24 | 0 |
| 4.45 | 0.86 | 2.34 | 2.15 | 2.21 | 1.99 | 0 | 0.57 | 0.48 | 0.38 | 0.07 | 0.04 | 0.76 | 0.07 | 0.97 | 0 |
| 4.55 | 0.83 | 2.22 | 2.22 | 2.14 | 1.99 | 0 | 0.23 | 0.27 | 0.24 | 0 | 0.02 | 0.34 | 0 | 0.23 | 0 |
| 4.65 | 0.83 | 1.96 | 2.03 | 2.04 | 1.95 | 0.04 | 0.14 | 0.15 | 0.07 | 0 | 0 | 0.07 | 0.02 | 0.12 | 0.02 |
| 4.75 | 0.84 | 1.54 | 1.80 | 1.84 | 1.65 | 0.04 | 0.05 | 0.06 | 0.09 | 0.06 | 0 | 0.09 | 0.11 | 0.11 | 0.02 |
| 4.85 | 0.88 | 1.23 | 1.44 | 1.48 | 1.41 | 0.09 | 0.03 | 0.07 | 0.06 | 0.14 | 0 | 0.14 | 0.14 | 0.18 | 0.09 |
| 4.95 | 0.92 | 0.85 | 1.16 | 1.16 | 1.14 | 0.12 | 0.05 | 0.05 | 0.23 | 0.42 | 0.02 | 0.40 | 0.35 | 0.18 | 0.09 |
| 5.05 | 0.92 | 0.64 | 0.88 | 0.88 | 0.98 | 0.35 | 0.04 | 0.06 | 0.36 | 0.74 | 0.03 | 0.63 | 0.64 | 0.50 | 0.38 |
| 5.15 | 0.96 | 0.47 | 0.65 | 0.65 | 0.75 | 0.69 | 0.14 | 0.14 | 0.61 | 1.43 | 0.05 | 0.75 | 1.51 | 0.88 | 0.58 |
| 5.25 | 1.00 | 0.36 | 0.47 | 0.51 | 0.67 | 1.34 | 0.35 | 0.29 | 1.41 | 2.61 | 0.16 | 1.26 | 2.38 | 1.01 | 1.17 |
| 5.35 | 1.05 | 0.32 | 0.42 | 0.39 | 0.60 | 1.91 | 0.60 | 0.69 | 1.88 | 3.34 | 0.32 | 1.63 | 3.44 | 1.36 | 1.56 |
| 5.45 | 1.04 | 0.38 | 0.40 | 0.41 | 0.63 | 2.60 | 1.00 | 0.92 | 2.20 | 4.79 | 0.43 | 1.70 | 4.18 | 1.56 | 2.64 |
| 5.55 | 1.08 | 0.54 | 0.51 | 0.47 | 0.65 | 2.89 | 1.35 | 1.53 | 2.91 | 4.93 | 0.94 | 1.55 | 4.99 | 1.60 | 3.44 |
| 5.65 | 1.09 | 0.76 | 0.62 | 0.57 | 0.71 | 3.21 | 1.83 | 1.76 | 2.80 | 4.20 | 1.15 | 1.28 | 4.79 | 1.34 | 3.32 |
| 5.75 | 1.10 | 0.97 | 0.82 | 0.71 | 0.81 | 2.76 | 1.67 | 1.67 | 2.98 | 4.49 | 1.62 | 0.79 | 4.11 | 1.00 | 2.68 |
| 5.85 | 1.14 | 1.17 | 0.92 | 0.87 | 0.94 | 2.07 | 1.48 | 1.45 | 2.32 | 2.55 | 1.67 | 0.61 | 2.78 | 0.67 | 2.31 |
| 5.95 | 1.14 | 1.26 | 1.00 | 0.94 | 0.98 | 1.63 | 1.01 | 0.99 | 1.71 | 1.64 | 1.36 | 0.39 | 1.74 | 0.45 | 1.51 |

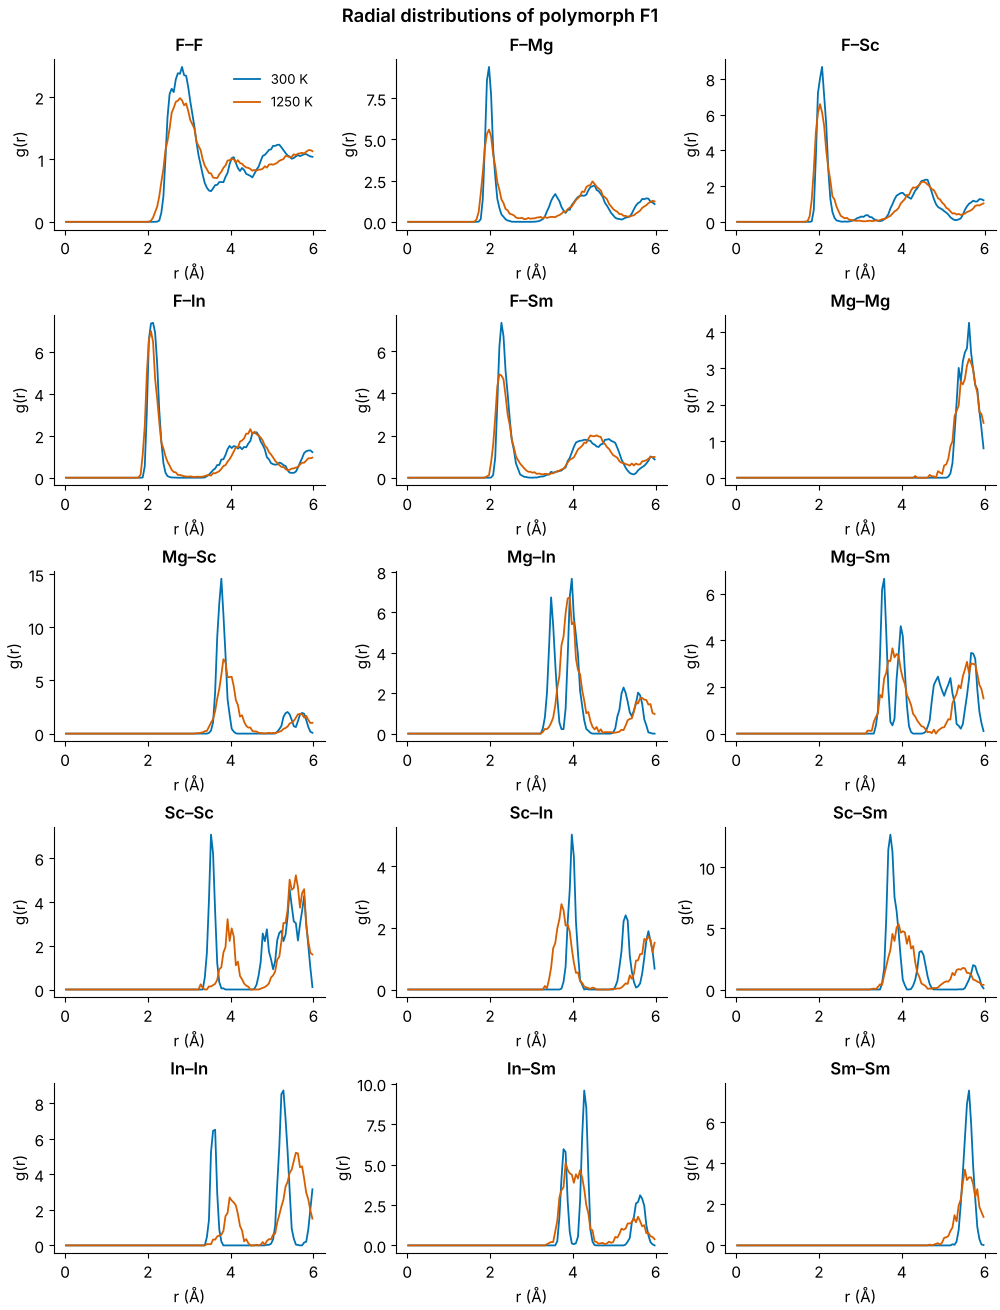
The radial distribution of each pair of elements in polymorph F1, at 300 and 1250 K.

The number of neighbours is the integral of 4πr²ρ g(r) out to the minimum after the first peak, on the finer steps. A peak under 0.8 doesn't count, and a pair is left out unless g(r), smoothed, then falls to under 1 and under 0.6 of the peak within the range gathered.

| T (K) | Pair | Peak (Å) | Height | Minimum (Å) | Of the second round the first | Of the first round the second |
| --- | --- | --- | --- | --- | --- | --- |
| 300 | F–F | 2.83 | 2.5 | 3.55 | 10.89 | 10.89 |
| 550 | F–F | 2.78 | 2.5 | 3.60 | 11.08 | 11.08 |
| 775 | F–F | 2.73 | 2.3 | 3.65 | 11.26 | 11.26 |
| 1000 | F–F | 2.83 | 2.2 | 3.65 | 11.10 | 11.10 |
| 1250 | F–F | 2.78 | 2.0 | 3.65 | 10.25 | 10.25 |
| 300 | F–Mg | 1.98 | 9.4 | 2.85 | 0.55 | 6.00 |
| 550 | F–Mg | 1.98 | 8.0 | 2.85 | 0.55 | 6.00 |
| 775 | F–Mg | 1.98 | 6.8 | 2.90 | 0.55 | 6.02 |
| 1000 | F–Mg | 1.98 | 6.0 | 2.90 | 0.55 | 6.02 |
| 1250 | F–Mg | 1.98 | 5.6 | 2.90 | 0.56 | 6.12 |
| 300 | F–Sc | 2.08 | 8.7 | 2.65 | 0.64 | 7.01 |
| 550 | F–Sc | 2.02 | 8.2 | 2.65 | 0.64 | 7.02 |
| 775 | F–Sc | 2.08 | 7.3 | 2.75 | 0.64 | 7.08 |
| 1000 | F–Sc | 2.02 | 7.2 | 2.85 | 0.65 | 7.15 |
| 1250 | F–Sc | 2.02 | 6.6 | 3.15 | 0.63 | 6.97 |
| 300 | F–In | 2.12 | 7.4 | 2.85 | 0.64 | 7.00 |
| 550 | F–In | 2.08 | 7.3 | 3.05 | 0.64 | 7.00 |
| 775 | F–In | 2.08 | 6.9 | 3.10 | 0.64 | 7.00 |
| 1000 | F–In | 2.08 | 6.5 | 3.10 | 0.63 | 6.97 |
| 1250 | F–In | 2.08 | 7.0 | 3.20 | 0.64 | 7.00 |
| 300 | F–Sm | 2.27 | 7.4 | 3.05 | 0.73 | 8.00 |
| 550 | F–Sm | 2.27 | 6.3 | 3.15 | 0.73 | 8.02 |
| 775 | F–Sm | 2.27 | 5.7 | 3.15 | 0.73 | 8.02 |
| 1000 | F–Sm | 2.27 | 5.3 | 3.25 | 0.73 | 8.02 |
| 1250 | F–Sm | 2.23 | 4.9 | 3.35 | 0.71 | 7.81 |
| 300 | Mg–Sc | 3.78 | 14.6 | 4.30 | 3.00 | 3.00 |
| 550 | Mg–Sc | 3.83 | 11.3 | 4.40 | 3.00 | 3.00 |
| 775 | Mg–Sc | 3.78 | 9.0 | 4.65 | 3.00 | 3.00 |
| 1000 | Mg–Sc | 3.78 | 8.7 | 4.60 | 3.00 | 3.00 |
| 1250 | Mg–Sc | 3.83 | 7.0 | 4.85 | 2.99 | 2.99 |
| 300 | Mg–In | 3.48 | 6.7 | 3.75 | 1.00 | 1.00 |
| 1000 | Mg–In | 3.93 | 4.9 | 4.75 | 3.00 | 3.00 |
| 1250 | Mg–In | 3.93 | 6.7 | 5.00 | 3.00 | 3.00 |
| 300 | Mg–Sm | 3.58 | 6.6 | 3.80 | 1.01 | 1.01 |
| 1000 | Mg–Sm | 3.68 | 3.3 | 4.55 | 2.01 | 2.01 |
| 1250 | Mg–Sm | 3.78 | 3.7 | 4.75 | 1.99 | 1.99 |
| 300 | Sc–Sc | 3.53 | 7.1 | 4.00 | 1.00 | 1.00 |
| 550 | Sc–Sc | 3.53 | 5.8 | 4.10 | 1.00 | 1.00 |
| 775 | Sc–Sc | 3.62 | 4.3 | 4.20 | 1.00 | 1.00 |
| 1000 | Sc–Sc | 3.58 | 3.9 | 4.25 | 1.00 | 1.00 |
| 1250 | Sc–Sc | 3.93 | 3.2 | 4.60 | 1.00 | 1.00 |
| 300 | Sc–In | 3.98 | 5.0 | 4.50 | 1.00 | 1.00 |
| 550 | Sc–In | 4.03 | 3.5 | 4.80 | 1.00 | 1.00 |
| 775 | Sc–In | 3.98 | 2.7 | 4.70 | 1.00 | 1.00 |
| 1000 | Sc–In | 3.98 | 2.1 | 4.80 | 1.00 | 1.00 |
| 1250 | Sc–In | 3.73 | 2.8 | 4.70 | 1.00 | 1.00 |
| 300 | Sc–Sm | 3.73 | 12.7 | 4.20 | 3.00 | 3.00 |
| 550 | Sc–Sm | 3.78 | 10.5 | 4.25 | 3.01 | 3.01 |
| 775 | Sc–Sm | 3.83 | 9.1 | 4.25 | 3.02 | 3.02 |
| 1000 | Sc–Sm | 3.83 | 8.0 | 5.25 | 4.00 | 4.00 |
| 1250 | Sc–Sm | 3.93 | 5.3 | 4.75 | 3.00 | 3.00 |
| 300 | In–In | 3.62 | 6.5 | 3.95 | 1.00 | 1.00 |
| 550 | In–In | 3.62 | 5.7 | 4.15 | 1.00 | 1.00 |
| 775 | In–In | 3.58 | 4.2 | 4.25 | 1.00 | 1.00 |
| 1000 | In–In | 3.62 | 3.4 | 4.40 | 1.00 | 1.00 |
| 1250 | In–In | 3.98 | 2.7 | 4.60 | 1.00 | 1.00 |
| 300 | In–Sm | 3.78 | 6.0 | 4.05 | 1.00 | 1.00 |
| 550 | In–Sm | 3.83 | 4.3 | 4.05 | 1.00 | 1.00 |
| 1250 | In–Sm | 3.83 | 5.1 | 4.75 | 3.01 | 3.01 |

### Vibrational spectra

Each element's spectrum is the power of the Fourier transform of its velocities, in overlapping windows of 4 ps, with the frequencies corrected for the time step. For comparison the 720 harmonic modes of the same box were found at 0 K by finite displacements, up to 19.5 THz, and none is imaginary beyond 0.3i THz. The difference between the two is from expansion and anharmonic motion.

The spectrum of F in 1/THz, smoothed by a Gaussian of σ = 0.15 THz, up to 22.4 THz and without the empty rows:

| THz | Harmonic | 300 K | 550 K | 775 K | 1000 K | 1250 K |
| --- | --- | --- | --- | --- | --- | --- |
| 0.12 | 0.004 | 0.000 | 0.000 | 0.000 | 0.000 | 0.003 |
| 0.38 | 0.000 | 0.000 | 0.000 | 0.000 | 0.001 | 0.004 |
| 0.62 | 0.000 | 0.000 | 0.001 | 0.001 | 0.002 | 0.008 |
| 0.88 | 0.002 | 0.002 | 0.002 | 0.002 | 0.004 | 0.014 |
| 1.12 | 0.008 | 0.006 | 0.007 | 0.006 | 0.009 | 0.023 |
| 1.38 | 0.008 | 0.010 | 0.011 | 0.011 | 0.014 | 0.032 |
| 1.62 | 0.015 | 0.014 | 0.015 | 0.018 | 0.021 | 0.042 |
| 1.88 | 0.028 | 0.026 | 0.025 | 0.027 | 0.031 | 0.053 |
| 2.12 | 0.034 | 0.040 | 0.039 | 0.038 | 0.042 | 0.063 |
| 2.38 | 0.040 | 0.048 | 0.047 | 0.048 | 0.050 | 0.069 |
| 2.62 | 0.060 | 0.057 | 0.053 | 0.058 | 0.060 | 0.073 |
| 2.88 | 0.054 | 0.061 | 0.063 | 0.067 | 0.070 | 0.080 |
| 3.12 | 0.059 | 0.067 | 0.075 | 0.075 | 0.076 | 0.088 |
| 3.38 | 0.079 | 0.075 | 0.082 | 0.081 | 0.078 | 0.092 |
| 3.62 | 0.078 | 0.082 | 0.084 | 0.084 | 0.086 | 0.095 |
| 3.88 | 0.086 | 0.094 | 0.091 | 0.091 | 0.094 | 0.098 |
| 4.12 | 0.093 | 0.105 | 0.096 | 0.098 | 0.097 | 0.099 |
| 4.38 | 0.107 | 0.117 | 0.103 | 0.102 | 0.102 | 0.100 |
| 4.62 | 0.126 | 0.120 | 0.111 | 0.106 | 0.103 | 0.101 |
| 4.88 | 0.116 | 0.104 | 0.109 | 0.107 | 0.100 | 0.099 |
| 5.12 | 0.098 | 0.093 | 0.104 | 0.102 | 0.093 | 0.096 |
| 5.38 | 0.112 | 0.091 | 0.096 | 0.093 | 0.087 | 0.092 |
| 5.62 | 0.094 | 0.083 | 0.085 | 0.085 | 0.084 | 0.091 |
| 5.88 | 0.069 | 0.076 | 0.076 | 0.080 | 0.083 | 0.092 |
| 6.12 | 0.064 | 0.070 | 0.073 | 0.079 | 0.086 | 0.089 |
| 6.38 | 0.065 | 0.068 | 0.073 | 0.080 | 0.088 | 0.085 |
| 6.62 | 0.066 | 0.071 | 0.078 | 0.083 | 0.085 | 0.082 |
| 6.88 | 0.074 | 0.075 | 0.080 | 0.084 | 0.083 | 0.080 |
| 7.12 | 0.072 | 0.076 | 0.077 | 0.082 | 0.081 | 0.077 |
| 7.38 | 0.055 | 0.077 | 0.077 | 0.078 | 0.080 | 0.074 |
| 7.62 | 0.064 | 0.078 | 0.079 | 0.079 | 0.079 | 0.072 |
| 7.88 | 0.082 | 0.080 | 0.081 | 0.078 | 0.075 | 0.067 |
| 8.12 | 0.080 | 0.086 | 0.079 | 0.073 | 0.070 | 0.062 |
| 8.38 | 0.088 | 0.082 | 0.072 | 0.068 | 0.066 | 0.058 |
| 8.62 | 0.072 | 0.068 | 0.064 | 0.063 | 0.063 | 0.055 |
| 8.88 | 0.057 | 0.058 | 0.059 | 0.059 | 0.062 | 0.054 |
| 9.12 | 0.068 | 0.054 | 0.055 | 0.058 | 0.061 | 0.053 |
| 9.38 | 0.052 | 0.053 | 0.054 | 0.057 | 0.059 | 0.051 |
| 9.62 | 0.049 | 0.054 | 0.054 | 0.056 | 0.058 | 0.050 |
| 9.88 | 0.062 | 0.053 | 0.056 | 0.055 | 0.058 | 0.049 |
| 10.12 | 0.048 | 0.053 | 0.057 | 0.056 | 0.057 | 0.047 |
| 10.38 | 0.046 | 0.054 | 0.056 | 0.057 | 0.058 | 0.046 |
| 10.62 | 0.048 | 0.051 | 0.055 | 0.058 | 0.061 | 0.045 |
| 10.88 | 0.047 | 0.052 | 0.058 | 0.059 | 0.062 | 0.046 |
| 11.12 | 0.059 | 0.058 | 0.062 | 0.061 | 0.062 | 0.045 |
| 11.38 | 0.082 | 0.063 | 0.066 | 0.063 | 0.061 | 0.043 |
| 11.62 | 0.068 | 0.063 | 0.065 | 0.063 | 0.059 | 0.042 |
| 11.88 | 0.062 | 0.058 | 0.061 | 0.061 | 0.057 | 0.041 |
| 12.12 | 0.055 | 0.056 | 0.059 | 0.057 | 0.056 | 0.041 |
| 12.38 | 0.049 | 0.059 | 0.058 | 0.054 | 0.053 | 0.041 |
| 12.62 | 0.056 | 0.059 | 0.056 | 0.052 | 0.050 | 0.041 |
| 12.88 | 0.061 | 0.059 | 0.053 | 0.053 | 0.048 | 0.040 |
| 13.12 | 0.069 | 0.055 | 0.052 | 0.051 | 0.047 | 0.038 |
| 13.38 | 0.049 | 0.052 | 0.052 | 0.048 | 0.045 | 0.037 |
| 13.62 | 0.050 | 0.051 | 0.049 | 0.044 | 0.041 | 0.037 |
| 13.88 | 0.055 | 0.047 | 0.044 | 0.040 | 0.037 | 0.038 |
| 14.12 | 0.052 | 0.041 | 0.040 | 0.037 | 0.035 | 0.039 |
| 14.38 | 0.039 | 0.036 | 0.036 | 0.034 | 0.033 | 0.037 |
| 14.62 | 0.038 | 0.033 | 0.031 | 0.033 | 0.032 | 0.035 |
| 14.88 | 0.031 | 0.031 | 0.029 | 0.033 | 0.031 | 0.034 |
| 15.12 | 0.033 | 0.028 | 0.029 | 0.032 | 0.031 | 0.033 |
| 15.38 | 0.033 | 0.027 | 0.030 | 0.031 | 0.032 | 0.033 |
| 15.62 | 0.018 | 0.029 | 0.031 | 0.031 | 0.032 | 0.032 |
| 15.88 | 0.025 | 0.033 | 0.032 | 0.030 | 0.031 | 0.031 |
| 16.12 | 0.039 | 0.035 | 0.032 | 0.030 | 0.031 | 0.032 |
| 16.38 | 0.036 | 0.036 | 0.032 | 0.030 | 0.031 | 0.031 |
| 16.62 | 0.029 | 0.036 | 0.033 | 0.032 | 0.030 | 0.030 |
| 16.88 | 0.044 | 0.033 | 0.033 | 0.032 | 0.030 | 0.028 |
| 17.12 | 0.031 | 0.032 | 0.031 | 0.031 | 0.029 | 0.027 |
| 17.38 | 0.021 | 0.032 | 0.029 | 0.028 | 0.026 | 0.025 |
| 17.62 | 0.034 | 0.031 | 0.027 | 0.024 | 0.023 | 0.024 |
| 17.88 | 0.038 | 0.029 | 0.024 | 0.020 | 0.019 | 0.021 |
| 18.12 | 0.030 | 0.026 | 0.020 | 0.016 | 0.015 | 0.018 |
| 18.38 | 0.025 | 0.019 | 0.015 | 0.012 | 0.012 | 0.016 |
| 18.62 | 0.022 | 0.012 | 0.011 | 0.011 | 0.010 | 0.014 |
| 18.88 | 0.017 | 0.008 | 0.009 | 0.009 | 0.009 | 0.012 |
| 19.12 | 0.005 | 0.007 | 0.007 | 0.008 | 0.008 | 0.011 |
| 19.38 | 0.004 | 0.005 | 0.006 | 0.006 | 0.007 | 0.009 |
| 19.62 | 0.006 | 0.003 | 0.005 | 0.005 | 0.006 | 0.008 |
| 19.88 | 0.001 | 0.003 | 0.004 | 0.005 | 0.005 | 0.007 |
| 20.12 | 0.000 | 0.002 | 0.003 | 0.004 | 0.004 | 0.006 |
| 20.38 | 0.000 | 0.002 | 0.003 | 0.004 | 0.004 | 0.006 |
| 20.62 | 0.000 | 0.002 | 0.002 | 0.003 | 0.004 | 0.005 |
| 20.88 | 0.000 | 0.001 | 0.002 | 0.003 | 0.003 | 0.005 |
| 21.12 | 0.000 | 0.001 | 0.002 | 0.003 | 0.003 | 0.004 |
| 21.38 | 0.000 | 0.001 | 0.002 | 0.002 | 0.003 | 0.004 |
| 21.62 | 0.000 | 0.001 | 0.001 | 0.002 | 0.002 | 0.003 |
| 21.88 | 0.000 | 0.001 | 0.001 | 0.002 | 0.002 | 0.003 |
| 22.12 | 0.000 | 0.001 | 0.001 | 0.002 | 0.002 | 0.003 |
| 22.38 | 0.000 | 0.001 | 0.001 | 0.002 | 0.002 | 0.003 |

The spectrum of Mg in 1/THz, smoothed by a Gaussian of σ = 0.15 THz, up to 22.4 THz and without the empty rows:

| THz | Harmonic | 300 K | 550 K | 775 K | 1000 K | 1250 K |
| --- | --- | --- | --- | --- | --- | --- |
| 0.12 | 0.005 | 0.000 | 0.000 | 0.000 | 0.000 | 0.000 |
| 0.38 | 0.000 | 0.000 | 0.000 | 0.000 | 0.000 | 0.001 |
| 0.62 | 0.000 | 0.000 | 0.000 | 0.001 | 0.001 | 0.003 |
| 0.88 | 0.000 | 0.001 | 0.002 | 0.002 | 0.003 | 0.008 |
| 1.12 | 0.004 | 0.005 | 0.007 | 0.005 | 0.008 | 0.012 |
| 1.38 | 0.008 | 0.008 | 0.010 | 0.008 | 0.010 | 0.016 |
| 1.62 | 0.008 | 0.008 | 0.010 | 0.011 | 0.012 | 0.019 |
| 1.88 | 0.009 | 0.010 | 0.013 | 0.015 | 0.017 | 0.024 |
| 2.12 | 0.013 | 0.017 | 0.020 | 0.020 | 0.022 | 0.030 |
| 2.38 | 0.020 | 0.025 | 0.025 | 0.024 | 0.025 | 0.032 |
| 2.62 | 0.033 | 0.029 | 0.026 | 0.028 | 0.028 | 0.036 |
| 2.88 | 0.020 | 0.026 | 0.026 | 0.033 | 0.032 | 0.045 |
| 3.12 | 0.017 | 0.026 | 0.031 | 0.039 | 0.038 | 0.050 |
| 3.38 | 0.028 | 0.034 | 0.040 | 0.044 | 0.045 | 0.051 |
| 3.62 | 0.033 | 0.044 | 0.045 | 0.048 | 0.049 | 0.050 |
| 3.88 | 0.048 | 0.051 | 0.049 | 0.049 | 0.046 | 0.055 |
| 4.12 | 0.042 | 0.049 | 0.048 | 0.047 | 0.042 | 0.059 |
| 4.38 | 0.034 | 0.049 | 0.047 | 0.047 | 0.044 | 0.060 |
| 4.62 | 0.042 | 0.056 | 0.050 | 0.048 | 0.046 | 0.062 |
| 4.88 | 0.069 | 0.065 | 0.057 | 0.053 | 0.048 | 0.064 |
| 5.12 | 0.100 | 0.071 | 0.064 | 0.059 | 0.052 | 0.066 |
| 5.38 | 0.107 | 0.066 | 0.062 | 0.058 | 0.057 | 0.067 |
| 5.62 | 0.059 | 0.052 | 0.056 | 0.054 | 0.062 | 0.073 |
| 5.88 | 0.042 | 0.046 | 0.056 | 0.055 | 0.068 | 0.080 |
| 6.12 | 0.040 | 0.049 | 0.055 | 0.061 | 0.078 | 0.082 |
| 6.38 | 0.038 | 0.056 | 0.058 | 0.069 | 0.086 | 0.086 |
| 6.62 | 0.050 | 0.064 | 0.071 | 0.083 | 0.090 | 0.087 |
| 6.88 | 0.079 | 0.074 | 0.079 | 0.095 | 0.088 | 0.088 |
| 7.12 | 0.092 | 0.075 | 0.077 | 0.089 | 0.083 | 0.085 |
| 7.38 | 0.064 | 0.070 | 0.076 | 0.082 | 0.082 | 0.085 |
| 7.62 | 0.045 | 0.068 | 0.080 | 0.089 | 0.083 | 0.087 |
| 7.88 | 0.047 | 0.075 | 0.084 | 0.096 | 0.082 | 0.085 |
| 8.12 | 0.057 | 0.087 | 0.088 | 0.093 | 0.082 | 0.082 |
| 8.38 | 0.088 | 0.091 | 0.090 | 0.086 | 0.085 | 0.082 |
| 8.62 | 0.079 | 0.088 | 0.083 | 0.079 | 0.090 | 0.085 |
| 8.88 | 0.088 | 0.080 | 0.076 | 0.078 | 0.095 | 0.090 |
| 9.12 | 0.066 | 0.074 | 0.074 | 0.078 | 0.101 | 0.092 |
| 9.38 | 0.054 | 0.072 | 0.074 | 0.082 | 0.110 | 0.092 |
| 9.62 | 0.074 | 0.069 | 0.076 | 0.089 | 0.116 | 0.095 |
| 9.88 | 0.062 | 0.069 | 0.086 | 0.099 | 0.119 | 0.100 |
| 10.12 | 0.035 | 0.077 | 0.105 | 0.114 | 0.124 | 0.102 |
| 10.38 | 0.040 | 0.104 | 0.125 | 0.125 | 0.129 | 0.104 |
| 10.62 | 0.088 | 0.132 | 0.140 | 0.130 | 0.124 | 0.110 |
| 10.88 | 0.146 | 0.152 | 0.150 | 0.130 | 0.107 | 0.116 |
| 11.12 | 0.178 | 0.160 | 0.144 | 0.119 | 0.095 | 0.113 |
| 11.38 | 0.191 | 0.151 | 0.124 | 0.109 | 0.090 | 0.103 |
| 11.62 | 0.171 | 0.135 | 0.110 | 0.101 | 0.083 | 0.091 |
| 11.88 | 0.153 | 0.109 | 0.094 | 0.085 | 0.076 | 0.078 |
| 12.12 | 0.110 | 0.086 | 0.075 | 0.070 | 0.072 | 0.066 |
| 12.38 | 0.078 | 0.074 | 0.065 | 0.066 | 0.065 | 0.060 |
| 12.62 | 0.079 | 0.064 | 0.063 | 0.066 | 0.058 | 0.054 |
| 12.88 | 0.063 | 0.060 | 0.064 | 0.063 | 0.057 | 0.047 |
| 13.12 | 0.070 | 0.060 | 0.068 | 0.059 | 0.054 | 0.040 |
| 13.38 | 0.048 | 0.064 | 0.069 | 0.055 | 0.050 | 0.035 |
| 13.62 | 0.056 | 0.071 | 0.062 | 0.049 | 0.043 | 0.030 |
| 13.88 | 0.111 | 0.064 | 0.049 | 0.041 | 0.033 | 0.027 |
| 14.12 | 0.104 | 0.046 | 0.036 | 0.034 | 0.027 | 0.025 |
| 14.38 | 0.063 | 0.034 | 0.030 | 0.028 | 0.025 | 0.024 |
| 14.62 | 0.034 | 0.027 | 0.026 | 0.026 | 0.023 | 0.023 |
| 14.88 | 0.022 | 0.022 | 0.022 | 0.022 | 0.022 | 0.021 |
| 15.12 | 0.019 | 0.020 | 0.018 | 0.019 | 0.019 | 0.019 |
| 15.38 | 0.033 | 0.017 | 0.016 | 0.019 | 0.019 | 0.018 |
| 15.62 | 0.013 | 0.014 | 0.016 | 0.019 | 0.019 | 0.018 |
| 15.88 | 0.007 | 0.014 | 0.016 | 0.019 | 0.019 | 0.017 |
| 16.12 | 0.011 | 0.015 | 0.017 | 0.018 | 0.019 | 0.017 |
| 16.38 | 0.012 | 0.018 | 0.016 | 0.019 | 0.019 | 0.016 |
| 16.62 | 0.012 | 0.019 | 0.017 | 0.020 | 0.019 | 0.016 |
| 16.88 | 0.018 | 0.017 | 0.018 | 0.021 | 0.021 | 0.017 |
| 17.12 | 0.013 | 0.017 | 0.019 | 0.021 | 0.021 | 0.016 |
| 17.38 | 0.005 | 0.020 | 0.021 | 0.022 | 0.022 | 0.015 |
| 17.62 | 0.019 | 0.026 | 0.023 | 0.022 | 0.022 | 0.015 |
| 17.88 | 0.026 | 0.033 | 0.028 | 0.020 | 0.020 | 0.014 |
| 18.12 | 0.026 | 0.037 | 0.027 | 0.017 | 0.017 | 0.012 |
| 18.38 | 0.038 | 0.031 | 0.022 | 0.015 | 0.014 | 0.012 |
| 18.62 | 0.052 | 0.019 | 0.017 | 0.014 | 0.012 | 0.011 |
| 18.88 | 0.040 | 0.013 | 0.014 | 0.012 | 0.011 | 0.010 |
| 19.12 | 0.014 | 0.012 | 0.012 | 0.011 | 0.009 | 0.008 |
| 19.38 | 0.011 | 0.009 | 0.009 | 0.009 | 0.009 | 0.008 |
| 19.62 | 0.016 | 0.006 | 0.007 | 0.008 | 0.008 | 0.007 |
| 19.88 | 0.002 | 0.005 | 0.006 | 0.006 | 0.007 | 0.007 |
| 20.12 | 0.000 | 0.004 | 0.005 | 0.006 | 0.006 | 0.006 |
| 20.38 | 0.000 | 0.003 | 0.004 | 0.005 | 0.005 | 0.005 |
| 20.62 | 0.000 | 0.003 | 0.004 | 0.004 | 0.004 | 0.005 |
| 20.88 | 0.000 | 0.002 | 0.003 | 0.004 | 0.004 | 0.005 |
| 21.12 | 0.000 | 0.002 | 0.003 | 0.004 | 0.004 | 0.004 |
| 21.38 | 0.000 | 0.002 | 0.003 | 0.003 | 0.004 | 0.004 |
| 21.62 | 0.000 | 0.002 | 0.002 | 0.003 | 0.003 | 0.004 |
| 21.88 | 0.000 | 0.002 | 0.002 | 0.003 | 0.003 | 0.003 |
| 22.12 | 0.000 | 0.001 | 0.002 | 0.002 | 0.003 | 0.003 |
| 22.38 | 0.000 | 0.001 | 0.002 | 0.002 | 0.003 | 0.003 |

The spectrum of Sc in 1/THz, smoothed by a Gaussian of σ = 0.15 THz, up to 22.4 THz and without the empty rows:

| THz | Harmonic | 300 K | 550 K | 775 K | 1000 K | 1250 K |
| --- | --- | --- | --- | --- | --- | --- |
| 0.12 | 0.010 | 0.000 | 0.000 | 0.000 | 0.000 | 0.001 |
| 0.38 | 0.001 | 0.000 | 0.000 | 0.000 | 0.001 | 0.002 |
| 0.62 | 0.000 | 0.000 | 0.001 | 0.001 | 0.002 | 0.007 |
| 0.88 | 0.001 | 0.003 | 0.004 | 0.003 | 0.007 | 0.015 |
| 1.12 | 0.008 | 0.009 | 0.014 | 0.009 | 0.015 | 0.023 |
| 1.38 | 0.014 | 0.014 | 0.019 | 0.017 | 0.021 | 0.030 |
| 1.62 | 0.015 | 0.017 | 0.019 | 0.025 | 0.029 | 0.036 |
| 1.88 | 0.020 | 0.024 | 0.026 | 0.036 | 0.042 | 0.041 |
| 2.12 | 0.029 | 0.033 | 0.040 | 0.047 | 0.054 | 0.047 |
| 2.38 | 0.034 | 0.041 | 0.048 | 0.055 | 0.059 | 0.050 |
| 2.62 | 0.045 | 0.043 | 0.052 | 0.062 | 0.058 | 0.055 |
| 2.88 | 0.028 | 0.046 | 0.060 | 0.068 | 0.061 | 0.058 |
| 3.12 | 0.034 | 0.057 | 0.074 | 0.075 | 0.066 | 0.058 |
| 3.38 | 0.077 | 0.069 | 0.084 | 0.074 | 0.072 | 0.061 |
| 3.62 | 0.098 | 0.074 | 0.078 | 0.069 | 0.076 | 0.063 |
| 3.88 | 0.086 | 0.072 | 0.070 | 0.071 | 0.074 | 0.061 |
| 4.12 | 0.058 | 0.071 | 0.069 | 0.074 | 0.074 | 0.058 |
| 4.38 | 0.061 | 0.085 | 0.074 | 0.076 | 0.073 | 0.060 |
| 4.62 | 0.089 | 0.096 | 0.077 | 0.074 | 0.066 | 0.063 |
| 4.88 | 0.079 | 0.081 | 0.074 | 0.069 | 0.060 | 0.066 |
| 5.12 | 0.064 | 0.063 | 0.068 | 0.062 | 0.059 | 0.069 |
| 5.38 | 0.072 | 0.055 | 0.057 | 0.056 | 0.060 | 0.070 |
| 5.62 | 0.052 | 0.048 | 0.049 | 0.056 | 0.060 | 0.071 |
| 5.88 | 0.048 | 0.047 | 0.052 | 0.060 | 0.064 | 0.077 |
| 6.12 | 0.044 | 0.052 | 0.062 | 0.069 | 0.075 | 0.084 |
| 6.38 | 0.055 | 0.059 | 0.070 | 0.077 | 0.083 | 0.087 |
| 6.62 | 0.058 | 0.067 | 0.079 | 0.084 | 0.081 | 0.085 |
| 6.88 | 0.072 | 0.072 | 0.087 | 0.086 | 0.080 | 0.083 |
| 7.12 | 0.084 | 0.081 | 0.087 | 0.084 | 0.081 | 0.082 |
| 7.38 | 0.073 | 0.094 | 0.083 | 0.082 | 0.082 | 0.084 |
| 7.62 | 0.081 | 0.091 | 0.079 | 0.086 | 0.081 | 0.090 |
| 7.88 | 0.091 | 0.087 | 0.082 | 0.090 | 0.077 | 0.093 |
| 8.12 | 0.081 | 0.096 | 0.085 | 0.085 | 0.072 | 0.090 |
| 8.38 | 0.079 | 0.100 | 0.078 | 0.079 | 0.069 | 0.084 |
| 8.62 | 0.081 | 0.091 | 0.070 | 0.072 | 0.069 | 0.083 |
| 8.88 | 0.088 | 0.082 | 0.068 | 0.069 | 0.071 | 0.084 |
| 9.12 | 0.114 | 0.072 | 0.064 | 0.067 | 0.072 | 0.084 |
| 9.38 | 0.069 | 0.062 | 0.063 | 0.062 | 0.070 | 0.080 |
| 9.62 | 0.045 | 0.062 | 0.066 | 0.063 | 0.068 | 0.078 |
| 9.88 | 0.061 | 0.068 | 0.066 | 0.066 | 0.068 | 0.073 |
| 10.12 | 0.065 | 0.071 | 0.065 | 0.066 | 0.069 | 0.065 |
| 10.38 | 0.061 | 0.070 | 0.065 | 0.064 | 0.071 | 0.060 |
| 10.62 | 0.072 | 0.065 | 0.064 | 0.067 | 0.071 | 0.058 |
| 10.88 | 0.084 | 0.059 | 0.062 | 0.071 | 0.071 | 0.062 |
| 11.12 | 0.053 | 0.055 | 0.066 | 0.074 | 0.075 | 0.069 |
| 11.38 | 0.055 | 0.062 | 0.073 | 0.073 | 0.076 | 0.066 |
| 11.62 | 0.061 | 0.072 | 0.076 | 0.068 | 0.068 | 0.058 |
| 11.88 | 0.089 | 0.063 | 0.070 | 0.061 | 0.062 | 0.054 |
| 12.12 | 0.061 | 0.054 | 0.063 | 0.055 | 0.060 | 0.057 |
| 12.38 | 0.050 | 0.060 | 0.060 | 0.051 | 0.058 | 0.058 |
| 12.62 | 0.058 | 0.062 | 0.057 | 0.051 | 0.056 | 0.054 |
| 12.88 | 0.057 | 0.059 | 0.053 | 0.055 | 0.055 | 0.050 |
| 13.12 | 0.076 | 0.053 | 0.053 | 0.057 | 0.056 | 0.048 |
| 13.38 | 0.062 | 0.049 | 0.056 | 0.059 | 0.056 | 0.047 |
| 13.62 | 0.050 | 0.050 | 0.057 | 0.059 | 0.052 | 0.041 |
| 13.88 | 0.072 | 0.050 | 0.057 | 0.056 | 0.046 | 0.037 |
| 14.12 | 0.051 | 0.053 | 0.057 | 0.050 | 0.044 | 0.037 |
| 14.38 | 0.044 | 0.054 | 0.054 | 0.046 | 0.044 | 0.037 |
| 14.62 | 0.063 | 0.053 | 0.048 | 0.044 | 0.041 | 0.038 |
| 14.88 | 0.051 | 0.048 | 0.042 | 0.043 | 0.037 | 0.038 |
| 15.12 | 0.048 | 0.044 | 0.041 | 0.042 | 0.036 | 0.036 |
| 15.38 | 0.051 | 0.043 | 0.042 | 0.038 | 0.037 | 0.035 |
| 15.62 | 0.030 | 0.042 | 0.042 | 0.034 | 0.035 | 0.035 |
| 15.88 | 0.044 | 0.042 | 0.040 | 0.032 | 0.031 | 0.033 |
| 16.12 | 0.042 | 0.041 | 0.034 | 0.031 | 0.029 | 0.031 |
| 16.38 | 0.038 | 0.041 | 0.030 | 0.027 | 0.028 | 0.027 |
| 16.62 | 0.037 | 0.038 | 0.025 | 0.024 | 0.026 | 0.025 |
| 16.88 | 0.050 | 0.029 | 0.022 | 0.024 | 0.024 | 0.024 |
| 17.12 | 0.036 | 0.022 | 0.021 | 0.024 | 0.022 | 0.023 |
| 17.38 | 0.010 | 0.020 | 0.023 | 0.023 | 0.021 | 0.021 |
| 17.62 | 0.007 | 0.022 | 0.024 | 0.021 | 0.022 | 0.019 |
| 17.88 | 0.016 | 0.027 | 0.025 | 0.019 | 0.021 | 0.017 |
| 18.12 | 0.029 | 0.029 | 0.025 | 0.016 | 0.018 | 0.015 |
| 18.38 | 0.029 | 0.024 | 0.019 | 0.012 | 0.013 | 0.013 |
| 18.62 | 0.030 | 0.017 | 0.014 | 0.011 | 0.011 | 0.012 |
| 18.88 | 0.031 | 0.013 | 0.011 | 0.010 | 0.009 | 0.010 |
| 19.12 | 0.006 | 0.011 | 0.008 | 0.008 | 0.008 | 0.008 |
| 19.38 | 0.008 | 0.007 | 0.006 | 0.006 | 0.007 | 0.007 |
| 19.62 | 0.013 | 0.004 | 0.005 | 0.005 | 0.006 | 0.006 |
| 19.88 | 0.001 | 0.003 | 0.004 | 0.004 | 0.005 | 0.005 |
| 20.12 | 0.000 | 0.003 | 0.004 | 0.004 | 0.005 | 0.005 |
| 20.38 | 0.000 | 0.002 | 0.003 | 0.004 | 0.004 | 0.004 |
| 20.62 | 0.000 | 0.002 | 0.003 | 0.003 | 0.004 | 0.004 |
| 20.88 | 0.000 | 0.001 | 0.002 | 0.003 | 0.003 | 0.004 |
| 21.12 | 0.000 | 0.001 | 0.002 | 0.002 | 0.003 | 0.003 |
| 21.38 | 0.000 | 0.001 | 0.002 | 0.002 | 0.003 | 0.003 |
| 21.62 | 0.000 | 0.001 | 0.001 | 0.002 | 0.003 | 0.003 |
| 21.88 | 0.000 | 0.001 | 0.001 | 0.002 | 0.002 | 0.002 |
| 22.12 | 0.000 | 0.001 | 0.001 | 0.002 | 0.002 | 0.002 |
| 22.38 | 0.000 | 0.001 | 0.001 | 0.002 | 0.002 | 0.002 |

The spectrum of In in 1/THz, smoothed by a Gaussian of σ = 0.15 THz, up to 22.4 THz and without the empty rows:

| THz | Harmonic | 300 K | 550 K | 775 K | 1000 K | 1250 K |
| --- | --- | --- | --- | --- | --- | --- |
| 0.12 | 0.025 | 0.000 | 0.000 | 0.000 | 0.000 | 0.002 |
| 0.38 | 0.002 | 0.000 | 0.000 | 0.001 | 0.002 | 0.006 |
| 0.62 | 0.000 | 0.001 | 0.002 | 0.003 | 0.005 | 0.020 |
| 0.88 | 0.002 | 0.009 | 0.014 | 0.010 | 0.020 | 0.048 |
| 1.12 | 0.027 | 0.033 | 0.046 | 0.029 | 0.048 | 0.077 |
| 1.38 | 0.048 | 0.053 | 0.064 | 0.057 | 0.076 | 0.101 |
| 1.62 | 0.050 | 0.063 | 0.076 | 0.095 | 0.118 | 0.124 |
| 1.88 | 0.080 | 0.100 | 0.139 | 0.141 | 0.174 | 0.143 |
| 2.12 | 0.157 | 0.163 | 0.216 | 0.171 | 0.199 | 0.149 |
| 2.38 | 0.193 | 0.184 | 0.202 | 0.165 | 0.171 | 0.142 |
| 2.62 | 0.164 | 0.158 | 0.139 | 0.143 | 0.138 | 0.144 |
| 2.88 | 0.107 | 0.130 | 0.123 | 0.136 | 0.140 | 0.155 |
| 3.12 | 0.094 | 0.134 | 0.143 | 0.147 | 0.154 | 0.169 |
| 3.38 | 0.154 | 0.144 | 0.151 | 0.158 | 0.157 | 0.170 |
| 3.62 | 0.134 | 0.144 | 0.145 | 0.164 | 0.155 | 0.149 |
| 3.88 | 0.147 | 0.148 | 0.142 | 0.160 | 0.146 | 0.133 |
| 4.12 | 0.113 | 0.149 | 0.131 | 0.148 | 0.141 | 0.136 |
| 4.38 | 0.110 | 0.148 | 0.135 | 0.148 | 0.149 | 0.141 |
| 4.62 | 0.148 | 0.152 | 0.148 | 0.168 | 0.162 | 0.140 |
| 4.88 | 0.165 | 0.158 | 0.159 | 0.195 | 0.169 | 0.134 |
| 5.12 | 0.167 | 0.181 | 0.184 | 0.192 | 0.157 | 0.128 |
| 5.38 | 0.214 | 0.193 | 0.188 | 0.160 | 0.134 | 0.126 |
| 5.62 | 0.221 | 0.165 | 0.156 | 0.133 | 0.120 | 0.119 |
| 5.88 | 0.161 | 0.139 | 0.126 | 0.113 | 0.109 | 0.108 |
| 6.12 | 0.169 | 0.119 | 0.102 | 0.093 | 0.097 | 0.096 |
| 6.38 | 0.103 | 0.091 | 0.080 | 0.076 | 0.085 | 0.087 |
| 6.62 | 0.054 | 0.075 | 0.074 | 0.071 | 0.074 | 0.078 |
| 6.88 | 0.069 | 0.075 | 0.072 | 0.072 | 0.066 | 0.067 |
| 7.12 | 0.081 | 0.075 | 0.066 | 0.066 | 0.059 | 0.058 |
| 7.38 | 0.071 | 0.066 | 0.058 | 0.054 | 0.050 | 0.050 |
| 7.62 | 0.053 | 0.051 | 0.048 | 0.046 | 0.040 | 0.045 |
| 7.88 | 0.039 | 0.039 | 0.040 | 0.038 | 0.034 | 0.042 |
| 8.12 | 0.027 | 0.036 | 0.035 | 0.033 | 0.034 | 0.040 |
| 8.38 | 0.031 | 0.037 | 0.032 | 0.031 | 0.032 | 0.038 |
| 8.62 | 0.028 | 0.034 | 0.031 | 0.029 | 0.028 | 0.035 |
| 8.88 | 0.031 | 0.032 | 0.030 | 0.027 | 0.027 | 0.033 |
| 9.12 | 0.040 | 0.031 | 0.027 | 0.026 | 0.026 | 0.032 |
| 9.38 | 0.038 | 0.030 | 0.023 | 0.025 | 0.025 | 0.029 |
| 9.62 | 0.041 | 0.027 | 0.022 | 0.023 | 0.023 | 0.025 |
| 9.88 | 0.036 | 0.024 | 0.021 | 0.022 | 0.023 | 0.024 |
| 10.12 | 0.018 | 0.021 | 0.020 | 0.021 | 0.023 | 0.023 |
| 10.38 | 0.013 | 0.021 | 0.019 | 0.020 | 0.022 | 0.022 |
| 10.62 | 0.018 | 0.019 | 0.020 | 0.020 | 0.021 | 0.020 |
| 10.88 | 0.017 | 0.019 | 0.021 | 0.019 | 0.019 | 0.019 |
| 11.12 | 0.018 | 0.020 | 0.020 | 0.017 | 0.016 | 0.018 |
| 11.38 | 0.025 | 0.017 | 0.017 | 0.016 | 0.015 | 0.017 |
| 11.62 | 0.019 | 0.014 | 0.014 | 0.015 | 0.014 | 0.016 |
| 11.88 | 0.014 | 0.012 | 0.012 | 0.013 | 0.013 | 0.014 |
| 12.12 | 0.013 | 0.010 | 0.010 | 0.011 | 0.012 | 0.013 |
| 12.38 | 0.006 | 0.009 | 0.009 | 0.011 | 0.012 | 0.013 |
| 12.62 | 0.006 | 0.009 | 0.009 | 0.010 | 0.011 | 0.012 |
| 12.88 | 0.007 | 0.008 | 0.009 | 0.011 | 0.010 | 0.011 |
| 13.12 | 0.007 | 0.009 | 0.010 | 0.011 | 0.011 | 0.011 |
| 13.38 | 0.006 | 0.009 | 0.010 | 0.010 | 0.011 | 0.010 |
| 13.62 | 0.010 | 0.009 | 0.009 | 0.010 | 0.010 | 0.010 |
| 13.88 | 0.011 | 0.009 | 0.009 | 0.010 | 0.010 | 0.010 |
| 14.12 | 0.009 | 0.007 | 0.008 | 0.010 | 0.010 | 0.010 |
| 14.38 | 0.004 | 0.006 | 0.008 | 0.010 | 0.010 | 0.010 |
| 14.62 | 0.004 | 0.007 | 0.007 | 0.010 | 0.011 | 0.011 |
| 14.88 | 0.003 | 0.007 | 0.008 | 0.010 | 0.011 | 0.011 |
| 15.12 | 0.004 | 0.008 | 0.010 | 0.011 | 0.011 | 0.011 |
| 15.38 | 0.007 | 0.009 | 0.011 | 0.011 | 0.012 | 0.011 |
| 15.62 | 0.004 | 0.011 | 0.012 | 0.012 | 0.012 | 0.011 |
| 15.88 | 0.010 | 0.012 | 0.012 | 0.012 | 0.012 | 0.011 |
| 16.12 | 0.017 | 0.013 | 0.013 | 0.012 | 0.012 | 0.011 |
| 16.38 | 0.018 | 0.015 | 0.013 | 0.012 | 0.011 | 0.010 |
| 16.62 | 0.012 | 0.015 | 0.013 | 0.012 | 0.010 | 0.009 |
| 16.88 | 0.018 | 0.014 | 0.012 | 0.011 | 0.010 | 0.008 |
| 17.12 | 0.015 | 0.012 | 0.010 | 0.009 | 0.009 | 0.008 |
| 17.38 | 0.009 | 0.010 | 0.008 | 0.007 | 0.007 | 0.008 |
| 17.62 | 0.014 | 0.007 | 0.006 | 0.006 | 0.006 | 0.007 |
| 17.88 | 0.011 | 0.005 | 0.005 | 0.005 | 0.005 | 0.006 |
| 18.12 | 0.005 | 0.004 | 0.004 | 0.004 | 0.004 | 0.005 |
| 18.38 | 0.004 | 0.003 | 0.003 | 0.003 | 0.004 | 0.004 |
| 18.62 | 0.001 | 0.002 | 0.002 | 0.003 | 0.003 | 0.004 |
| 18.88 | 0.001 | 0.002 | 0.002 | 0.003 | 0.002 | 0.004 |
| 19.12 | 0.000 | 0.002 | 0.002 | 0.002 | 0.002 | 0.003 |
| 19.38 | 0.001 | 0.001 | 0.002 | 0.002 | 0.002 | 0.003 |
| 19.62 | 0.001 | 0.001 | 0.001 | 0.002 | 0.002 | 0.003 |
| 19.88 | 0.000 | 0.001 | 0.001 | 0.001 | 0.001 | 0.002 |
| 20.12 | 0.000 | 0.001 | 0.001 | 0.001 | 0.001 | 0.002 |
| 20.38 | 0.000 | 0.001 | 0.001 | 0.001 | 0.001 | 0.002 |
| 20.62 | 0.000 | 0.001 | 0.001 | 0.001 | 0.001 | 0.002 |
| 20.88 | 0.000 | 0.000 | 0.001 | 0.001 | 0.001 | 0.002 |
| 21.12 | 0.000 | 0.000 | 0.001 | 0.001 | 0.001 | 0.001 |
| 21.38 | 0.000 | 0.000 | 0.000 | 0.001 | 0.001 | 0.001 |
| 21.62 | 0.000 | 0.000 | 0.000 | 0.001 | 0.001 | 0.001 |
| 21.88 | 0.000 | 0.000 | 0.000 | 0.001 | 0.001 | 0.001 |
| 22.12 | 0.000 | 0.000 | 0.000 | 0.001 | 0.001 | 0.001 |
| 22.38 | 0.000 | 0.000 | 0.000 | 0.000 | 0.001 | 0.001 |

The spectrum of Sm in 1/THz, smoothed by a Gaussian of σ = 0.15 THz, up to 22.4 THz and without the empty rows:

| THz | Harmonic | 300 K | 550 K | 775 K | 1000 K | 1250 K |
| --- | --- | --- | --- | --- | --- | --- |
| 0.12 | 0.033 | 0.000 | 0.000 | 0.000 | 0.000 | 0.004 |
| 0.38 | 0.002 | 0.000 | 0.001 | 0.001 | 0.002 | 0.014 |
| 0.62 | 0.000 | 0.001 | 0.002 | 0.003 | 0.006 | 0.044 |
| 0.88 | 0.004 | 0.012 | 0.019 | 0.012 | 0.026 | 0.103 |
| 1.12 | 0.038 | 0.043 | 0.060 | 0.039 | 0.062 | 0.169 |
| 1.38 | 0.065 | 0.069 | 0.087 | 0.084 | 0.104 | 0.214 |
| 1.62 | 0.071 | 0.089 | 0.109 | 0.145 | 0.172 | 0.231 |
| 1.88 | 0.115 | 0.153 | 0.193 | 0.223 | 0.260 | 0.246 |
| 2.12 | 0.219 | 0.252 | 0.299 | 0.267 | 0.307 | 0.252 |
| 2.38 | 0.300 | 0.301 | 0.306 | 0.256 | 0.268 | 0.225 |
| 2.62 | 0.307 | 0.264 | 0.229 | 0.224 | 0.205 | 0.188 |
| 2.88 | 0.177 | 0.200 | 0.188 | 0.209 | 0.188 | 0.161 |
| 3.12 | 0.134 | 0.194 | 0.206 | 0.199 | 0.187 | 0.147 |
| 3.38 | 0.225 | 0.200 | 0.208 | 0.185 | 0.181 | 0.148 |
| 3.62 | 0.163 | 0.178 | 0.195 | 0.190 | 0.177 | 0.160 |
| 3.88 | 0.187 | 0.187 | 0.200 | 0.197 | 0.169 | 0.165 |
| 4.12 | 0.176 | 0.200 | 0.182 | 0.184 | 0.164 | 0.153 |
| 4.38 | 0.173 | 0.192 | 0.155 | 0.159 | 0.167 | 0.146 |
| 4.62 | 0.171 | 0.167 | 0.140 | 0.148 | 0.159 | 0.135 |
| 4.88 | 0.156 | 0.136 | 0.133 | 0.156 | 0.141 | 0.109 |
| 5.12 | 0.134 | 0.129 | 0.131 | 0.146 | 0.116 | 0.090 |
| 5.38 | 0.160 | 0.133 | 0.119 | 0.111 | 0.090 | 0.077 |
| 5.62 | 0.153 | 0.113 | 0.092 | 0.082 | 0.074 | 0.066 |
| 5.88 | 0.095 | 0.081 | 0.066 | 0.067 | 0.064 | 0.057 |
| 6.12 | 0.064 | 0.057 | 0.051 | 0.057 | 0.056 | 0.049 |
| 6.38 | 0.056 | 0.044 | 0.042 | 0.048 | 0.047 | 0.045 |
| 6.62 | 0.030 | 0.039 | 0.039 | 0.043 | 0.042 | 0.041 |
| 6.88 | 0.032 | 0.037 | 0.036 | 0.041 | 0.038 | 0.037 |
| 7.12 | 0.042 | 0.037 | 0.033 | 0.037 | 0.035 | 0.033 |
| 7.38 | 0.031 | 0.034 | 0.031 | 0.031 | 0.032 | 0.031 |
| 7.62 | 0.032 | 0.030 | 0.029 | 0.029 | 0.030 | 0.031 |
| 7.88 | 0.025 | 0.028 | 0.030 | 0.029 | 0.027 | 0.032 |
| 8.12 | 0.020 | 0.029 | 0.029 | 0.027 | 0.026 | 0.030 |
| 8.38 | 0.032 | 0.029 | 0.025 | 0.026 | 0.024 | 0.026 |
| 8.62 | 0.032 | 0.025 | 0.021 | 0.024 | 0.023 | 0.024 |
| 8.88 | 0.023 | 0.019 | 0.019 | 0.022 | 0.021 | 0.024 |
| 9.12 | 0.019 | 0.017 | 0.018 | 0.020 | 0.020 | 0.023 |
| 9.38 | 0.012 | 0.017 | 0.017 | 0.019 | 0.019 | 0.021 |
| 9.62 | 0.013 | 0.018 | 0.017 | 0.018 | 0.017 | 0.018 |
| 9.88 | 0.018 | 0.019 | 0.018 | 0.017 | 0.017 | 0.016 |
| 10.12 | 0.018 | 0.020 | 0.019 | 0.016 | 0.016 | 0.015 |
| 10.38 | 0.021 | 0.019 | 0.018 | 0.015 | 0.016 | 0.014 |
| 10.62 | 0.018 | 0.016 | 0.015 | 0.014 | 0.016 | 0.012 |
| 10.88 | 0.015 | 0.013 | 0.013 | 0.013 | 0.015 | 0.012 |
| 11.12 | 0.012 | 0.012 | 0.013 | 0.012 | 0.014 | 0.011 |
| 11.38 | 0.015 | 0.012 | 0.012 | 0.012 | 0.013 | 0.010 |
| 11.62 | 0.013 | 0.012 | 0.011 | 0.011 | 0.011 | 0.008 |
| 11.88 | 0.014 | 0.009 | 0.010 | 0.010 | 0.010 | 0.008 |
| 12.12 | 0.009 | 0.008 | 0.009 | 0.008 | 0.009 | 0.008 |
| 12.38 | 0.005 | 0.007 | 0.007 | 0.007 | 0.008 | 0.007 |
| 12.62 | 0.004 | 0.007 | 0.006 | 0.006 | 0.007 | 0.007 |
| 12.88 | 0.006 | 0.006 | 0.006 | 0.006 | 0.007 | 0.006 |
| 13.12 | 0.007 | 0.006 | 0.006 | 0.006 | 0.006 | 0.006 |
| 13.38 | 0.005 | 0.006 | 0.005 | 0.005 | 0.006 | 0.005 |
| 13.62 | 0.006 | 0.005 | 0.005 | 0.005 | 0.005 | 0.005 |
| 13.88 | 0.006 | 0.004 | 0.004 | 0.005 | 0.004 | 0.005 |
| 14.12 | 0.005 | 0.004 | 0.004 | 0.004 | 0.004 | 0.005 |
| 14.38 | 0.003 | 0.003 | 0.003 | 0.004 | 0.004 | 0.004 |
| 14.62 | 0.002 | 0.003 | 0.003 | 0.004 | 0.004 | 0.004 |
| 14.88 | 0.002 | 0.003 | 0.003 | 0.003 | 0.004 | 0.004 |
| 15.12 | 0.002 | 0.003 | 0.003 | 0.003 | 0.004 | 0.003 |
| 15.38 | 0.003 | 0.003 | 0.003 | 0.003 | 0.004 | 0.003 |
| 15.62 | 0.002 | 0.003 | 0.003 | 0.003 | 0.003 | 0.003 |
| 15.88 | 0.003 | 0.003 | 0.003 | 0.003 | 0.003 | 0.003 |
| 16.12 | 0.004 | 0.003 | 0.003 | 0.003 | 0.003 | 0.003 |
| 16.38 | 0.004 | 0.003 | 0.003 | 0.003 | 0.003 | 0.003 |
| 16.62 | 0.003 | 0.003 | 0.003 | 0.003 | 0.003 | 0.003 |
| 16.88 | 0.003 | 0.002 | 0.003 | 0.003 | 0.003 | 0.003 |
| 17.12 | 0.002 | 0.003 | 0.003 | 0.003 | 0.003 | 0.003 |
| 17.38 | 0.002 | 0.003 | 0.003 | 0.003 | 0.003 | 0.003 |
| 17.62 | 0.002 | 0.003 | 0.003 | 0.002 | 0.003 | 0.002 |
| 17.88 | 0.003 | 0.003 | 0.002 | 0.002 | 0.002 | 0.002 |
| 18.12 | 0.003 | 0.002 | 0.002 | 0.002 | 0.002 | 0.002 |
| 18.38 | 0.002 | 0.002 | 0.001 | 0.001 | 0.001 | 0.002 |
| 18.62 | 0.001 | 0.001 | 0.001 | 0.001 | 0.001 | 0.001 |
| 18.88 | 0.001 | 0.001 | 0.001 | 0.001 | 0.001 | 0.001 |
| 19.12 | 0.000 | 0.001 | 0.001 | 0.001 | 0.001 | 0.001 |
| 19.38 | 0.001 | 0.001 | 0.001 | 0.001 | 0.001 | 0.001 |
| 19.62 | 0.001 | 0.000 | 0.001 | 0.001 | 0.001 | 0.001 |
| 19.88 | 0.000 | 0.000 | 0.000 | 0.001 | 0.001 | 0.001 |
| 20.12 | 0.000 | 0.000 | 0.000 | 0.001 | 0.001 | 0.001 |
| 20.38 | 0.000 | 0.000 | 0.000 | 0.000 | 0.001 | 0.001 |
| 20.62 | 0.000 | 0.000 | 0.000 | 0.000 | 0.000 | 0.001 |

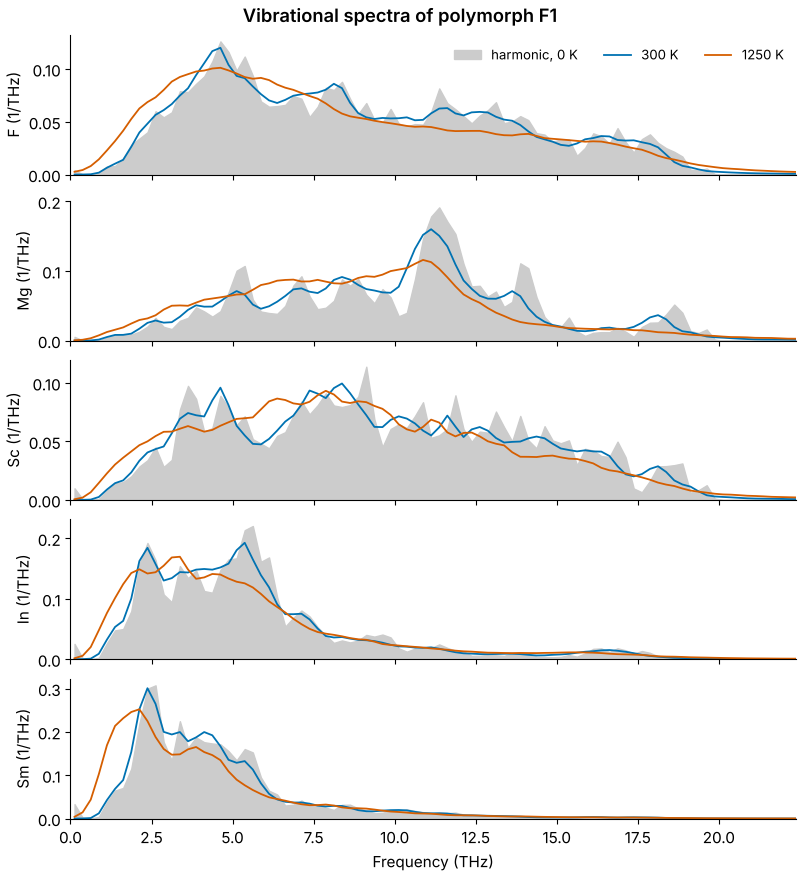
Each element's vibrational spectrum in polymorph F1, from its velocities at 300 and 1250 K, over the harmonic spectrum of the same box at 0 K (grey). Each curve has an area of 1.

Each element's mean frequency is the first moment of its spectrum before smoothing, from 0.2 THz to a quarter above the highest harmonic mode. Broad tails count in it, so it can rise while the peaks fall. The table has it in THz, with the error from the scatter between parts of the run, and its change from the harmonic one.

| Element | Harmonic | 300 K | 550 K | 775 K | 1000 K | 1250 K |
| --- | --- | --- | --- | --- | --- | --- |
| F | 8.93 | 8.84 ± 0.05 (−1.0%) | 8.79 ± 0.06 (−1.5%) | 8.73 ± 0.01 (−2.2%) | 8.66 ± 0.06 (−2.9%) | 8.32 ± 0.04 (−6.8%) |
| Mg | 10.20 | 9.94 ± 0.05 (−2.6%) | 9.81 ± 0.06 (−3.8%) | 9.67 ± 0.03 (−5.2%) | 9.54 ± 0.01 (−6.4%) | 9.07 ± 0.03 (−11.0%) |
| Sc | 9.56 | 9.42 ± 0.05 (−1.5%) | 9.25 ± 0.10 (−3.3%) | 9.06 ± 0.08 (−5.3%) | 9.05 ± 0.06 (−5.4%) | 8.93 ± 0.05 (−6.7%) |
| In | 5.61 | 5.57 ± 0.04 (−0.8%) | 5.40 ± 0.06 (−3.7%) | 5.47 ± 0.03 (−2.5%) | 5.35 ± 0.02 (−4.7%) | 5.41 ± 0.02 (−3.5%) |
| Sm | 4.49 | 4.46 ± 0.03 (−0.8%) | 4.33 ± 0.06 (−3.6%) | 4.38 ± 0.05 (−2.5%) | 4.29 ± 0.02 (−4.4%) | 4.03 ± 0.01 (−10.4%) |

## Valence photoemission of SmMgScInF11, polymorph F1

An X-ray ejects a valence electron from close to a nucleus, where its orbital is much as in the free atom. So the spectrum is the density of filled states, with each element's s, p, d and f parts weighted by that atomic shell's cross-section: I(E) = Σ (σ/s) × D(E), with s the share that is explained below. The weights fall at different rates as the photons harden, so two photon energies tell the orbitals apart.

The states are from r²SCAN, at a cutoff of 500 eV, on the structure that r²SCAN+rVV10 relaxed, and are repeated in LAK, a meta-GGA of another design, for an error bar. Their energies are Kohn–Sham levels, which put localised bands at too small a binding energy. Spin–orbit splitting, satellites, lifetimes and the angle of emission are left out. Spectra are broadened to 0.6 eV at half height.

A cross-section is for a whole electron, while D(E) counts only the part of each state that lies inside the atoms' spheres. So each cross-section is divided by the share of the free atom's orbital that lies inside the same sphere. That is rough where the share is small, as for a cation's empty outer shells.

Nothing bound by more than 34 eV is shown. The line of Sm 4f is missing too, since that shell is frozen, though it would lie among these bands and could be the tallest.

Ordering of polymorph F1: F1-1, C2/c, 60 atoms, standing for orderings with 100% of the polymorph's weight at 300 K. The 4f shell of Sm is frozen in the core, without spin.

For reference, ScF3, SmF3, InF3 and MgF2 are relaxed in the same way and put through the same calculation. They made up the lowest mixture of competing phases at 0 K in the learned potential of the structure search. DFT may favour another mixture, so a sample that split could hold other phases, with other spectra.

The cross-sections are calculated for free atoms in their ground configurations, in the Hartree–Fock–Slater model, without relativity. For each electron of a shell l they are σ = (4π²αω/3)[l R(l − 1)² + (l + 1) R(l + 1)²]/(2l + 1), with R the radial dipole integral to the continuum. Each orbital is given the cross-section of the element's outermost shell of that kind. Where the filled s or p shell beneath is in the valence too, states within 6 eV of that deep band's peak are given the deep shell's cross-section instead. A d or f part with no such shell in the valence is mostly the neighbours' tails, and gets no weight.

| Shell | Level in the free atom (eV) | Barns per electron at 1.5 keV | Barns per electron at 6 keV | Radius set for the sphere (Å) | Share inside it |
| --- | --- | --- | --- | --- | --- |
| F 2s | -35.9 | 1400 | 29.8 | 0.85 | 0.908 |
| F 2p | -17.0 | 126 | 0.679 | 0.85 | 0.846 |
| Mg 3s | -6.9 | 190 | 5.1 | 1.41 | 0.42 |
| Mg 3p | -3.6 | 13.9 | 0.0991 | 1.41 | 0.15 |
| Sc 4s | -5.9 | 209 | 8.92 | 1.45 | 0.264 |
| Sc 4p | -3.3 | 49.7 | 0.668 | 1.45 | 0.0837 |
| Sc 3p | -39.2 | 1440 | 19 | 1.45 | 0.995 |
| Sc 3d | -7.2 | 56.9 | 0.169 | 1.45 | 0.907 |
| In 5s | -10.2 | 504 | 34.4 | 1.42 | 0.597 |
| In 5p | -4.7 | 265 | 11.4 | 1.42 | 0.294 |
| In 4d | -26.2 | 3090 | 38.9 | 1.42 | 0.992 |
| Sm 6p | -2.8 | 72.8 | 4.03 | 1.45 | 0.0292 |
| Sm 5p | -26.8 | 1700 | 94 | 1.45 | 0.953 |
| Sm 5d | -4.7 | 682 | 14.4 | 1.45 | 0.61 |
| Sm 6s | -4.8 | 161 | 11.5 | 1.45 | 0.109 |

### SmMgScInF11, polymorph F1, ordering F1-1

In r²SCAN, on a 4×3×2 mesh, the highest filled level is at -1.0665 eV. The settings and the last cycles are below, and then, as a sample of VASP's projections, those of the highest filled band at the first k-point. The atoms are 44 F, 4 Mg, 4 Sc, 4 In, 4 Sm, in that order.

```
ENCUT = 500
ISMEAR = 0
SIGMA = 0.03
METAGGA = R2SCAN
LORBIT = 1
RWIGS = 0.85 1.41 1.45 1.42 1.45

       N       E                     dE             d eps       ncg     rms          rms(c)
DAV:   7    -0.646973926633E+03    0.34397E-05   -0.13880E-03 10064   0.249E-01    0.469E-02
DAV:   8    -0.646973869419E+03    0.57213E-04   -0.16746E-04  6256   0.201E-01
   1 F= -.64697387E+03 E0= -.64697387E+03  d E =-.139324E-53

band   228 # energy   -1.06651762 # occ.  2.00000000
ion      s     py     pz     px    dxy    dyz    dz2    dxz  x2-y2  fy3x2   fxyz   fyz2    fz3   fxz2   fzx2    fx3    tot
    1  0.000  0.011  0.000  0.000  0.000  0.000  0.000  0.000  0.000  0.000  0.000  0.000  0.000  0.000  0.000  0.000  0.011
    2  0.000  0.000  0.000  0.000  0.000  0.000  0.000  0.000  0.000  0.000  0.000  0.000  0.000  0.000  0.000  0.000  0.000
    3  0.000  0.000  0.023  0.004  0.000  0.000  0.000  0.000  0.000  0.000  0.000  0.000  0.000  0.000  0.000  0.000  0.026
    4  0.000  0.011  0.000  0.000  0.000  0.000  0.000  0.000  0.000  0.000  0.000  0.000  0.000  0.000  0.000  0.000  0.011
    5  0.000  0.000  0.003  0.001  0.000  0.000  0.000  0.000  0.000  0.000  0.000  0.000  0.000  0.000  0.000  0.000  0.004
    6  0.000  0.000  0.023  0.004  0.000  0.000  0.000  0.000  0.000  0.000  0.000  0.000  0.000  0.000  0.000  0.000  0.026
    7  0.000  0.095  0.001  0.003  0.000  0.000  0.000  0.000  0.000  0.000  0.000  0.000  0.000  0.000  0.000  0.000  0.099
    8  0.000  0.000  0.029  0.001  0.000  0.000  0.000  0.000  0.000  0.000  0.000  0.000  0.000  0.000  0.000  0.000  0.030
    9  0.000  0.095  0.001  0.003  0.000  0.000  0.000  0.000  0.000  0.000  0.000  0.000  0.000  0.000  0.000  0.000  0.099
   10  0.000  0.000  0.023  0.004  0.000  0.000  0.000  0.000  0.000  0.000  0.000  0.000  0.000  0.000  0.000  0.000  0.026
   11  0.000  0.000  0.003  0.001  0.000  0.000  0.000  0.000  0.000  0.000  0.000  0.000  0.000  0.000  0.000  0.000  0.004
   12  0.000  0.007  0.001  0.001  0.000  0.000  0.000  0.000  0.000  0.000  0.000  0.000  0.000  0.000  0.000  0.000  0.009
   13  0.000  0.000  0.000  0.000  0.000  0.000  0.000  0.000  0.000  0.000  0.000  0.000  0.000  0.000  0.000  0.000  0.000
   14  0.000  0.000  0.002  0.000  0.000  0.000  0.000  0.000  0.000  0.000  0.000  0.000  0.000  0.000  0.000  0.000  0.002
   15  0.000  0.007  0.001  0.001  0.000  0.000  0.000  0.000  0.000  0.000  0.000  0.000  0.000  0.000  0.000  0.000  0.009
   16  0.000  0.000  0.013  0.001  0.000  0.000  0.000  0.000  0.000  0.000  0.000  0.000  0.000  0.000  0.000  0.000  0.014
   17  0.000  0.000  0.000  0.000  0.000  0.000  0.000  0.000  0.000  0.000  0.000  0.000  0.000  0.000  0.000  0.000  0.000
   18  0.000  0.003  0.000  0.000  0.000  0.000  0.000  0.000  0.000  0.000  0.000  0.000  0.000  0.000  0.000  0.000  0.003
   19  0.000  0.003  0.000  0.000  0.000  0.000  0.000  0.000  0.000  0.000  0.000  0.000  0.000  0.000  0.000  0.000  0.003
   20  0.000  0.000  0.002  0.000  0.000  0.000  0.000  0.000  0.000  0.000  0.000  0.000  0.000  0.000  0.000  0.000  0.002
   21  0.000  0.000  0.000  0.000  0.000  0.000  0.000  0.000  0.000  0.000  0.000  0.000  0.000  0.000  0.000  0.000  0.000
   22  0.000  0.000  0.003  0.001  0.000  0.000  0.000  0.000  0.000  0.000  0.000  0.000  0.000  0.000  0.000  0.000  0.004
   23  0.000  0.011  0.000  0.000  0.000  0.000  0.000  0.000  0.000  0.000  0.000  0.000  0.000  0.000  0.000  0.000  0.011
   24  0.000  0.000  0.000  0.000  0.000  0.000  0.000  0.000  0.000  0.000  0.000  0.000  0.000  0.000  0.000  0.000  0.000
   25  0.000  0.095  0.001  0.003  0.000  0.000  0.000  0.000  0.000  0.000  0.000  0.000  0.000  0.000  0.000  0.000  0.099
   26  0.000  0.011  0.000  0.000  0.000  0.000  0.000  0.000  0.000  0.000  0.000  0.000  0.000  0.000  0.000  0.000  0.011
   27  0.000  0.000  0.013  0.001  0.000  0.000  0.000  0.000  0.000  0.000  0.000  0.000  0.000  0.000  0.000  0.000  0.014
   28  0.000  0.000  0.029  0.001  0.000  0.000  0.000  0.000  0.000  0.000  0.000  0.000  0.000  0.000  0.000  0.000  0.030
   29  0.000  0.000  0.029  0.001  0.000  0.000  0.000  0.000  0.000  0.000  0.000  0.000  0.000  0.000  0.000  0.000  0.030
   30  0.000  0.095  0.001  0.003  0.000  0.000  0.000  0.000  0.000  0.000  0.000  0.000  0.000  0.000  0.000  0.000  0.099
   31  0.000  0.000  0.023  0.004  0.000  0.000  0.000  0.000  0.000  0.000  0.000  0.000  0.000  0.000  0.000  0.000  0.026
   32  0.000  0.000  0.029  0.001  0.000  0.000  0.000  0.000  0.000  0.000  0.000  0.000  0.000  0.000  0.000  0.000  0.030
   33  0.000  0.000  0.013  0.001  0.000  0.000  0.000  0.000  0.000  0.000  0.000  0.000  0.000  0.000  0.000  0.000  0.014
   34  0.000  0.007  0.001  0.001  0.000  0.000  0.000  0.000  0.000  0.000  0.000  0.000  0.000  0.000  0.000  0.000  0.009
   35  0.000  0.000  0.002  0.000  0.000  0.000  0.000  0.000  0.000  0.000  0.000  0.000  0.000  0.000  0.000  0.000  0.002
   36  0.000  0.000  0.000  0.000  0.000  0.000  0.000  0.000  0.000  0.000  0.000  0.000  0.000  0.000  0.000  0.000  0.000
   37  0.000  0.007  0.001  0.001  0.000  0.000  0.000  0.000  0.000  0.000  0.000  0.000  0.000  0.000  0.000  0.000  0.009
   38  0.000  0.000  0.003  0.001  0.000  0.000  0.000  0.000  0.000  0.000  0.000  0.000  0.000  0.000  0.000  0.000  0.004
   39  0.000  0.000  0.002  0.000  0.000  0.000  0.000  0.000  0.000  0.000  0.000  0.000  0.000  0.000  0.000  0.000  0.002
   40  0.000  0.003  0.000  0.000  0.000  0.000  0.000  0.000  0.000  0.000  0.000  0.000  0.000  0.000  0.000  0.000  0.003
   41  0.000  0.003  0.000  0.000  0.000  0.000  0.000  0.000  0.000  0.000  0.000  0.000  0.000  0.000  0.000  0.000  0.003
   42  0.000  0.000  0.000  0.000  0.000  0.000  0.000  0.000  0.000  0.000  0.000  0.000  0.000  0.000  0.000  0.000  0.000
   43  0.000  0.000  0.000  0.000  0.000  0.000  0.000  0.000  0.000  0.000  0.000  0.000  0.000  0.000  0.000  0.000  0.000
   44  0.000  0.000  0.013  0.001  0.000  0.000  0.000  0.000  0.000  0.000  0.000  0.000  0.000  0.000  0.000  0.000  0.014
   45  0.000  0.000  0.000  0.000  0.000  0.000  0.000  0.000  0.000  0.000  0.000  0.000  0.000  0.000  0.000  0.000  0.001
   46  0.000  0.000  0.000  0.000  0.000  0.000  0.000  0.000  0.000  0.000  0.000  0.000  0.000  0.000  0.000  0.000  0.000
   47  0.000  0.000  0.000  0.000  0.000  0.000  0.000  0.000  0.000  0.000  0.000  0.000  0.000  0.000  0.000  0.000  0.001
   48  0.000  0.000  0.000  0.000  0.000  0.000  0.000  0.000  0.000  0.000  0.000  0.000  0.000  0.000  0.000  0.000  0.000
   49  0.000  0.000  0.000  0.000  0.000  0.000  0.000  0.000  0.000  0.000  0.000  0.000  0.000  0.000  0.000  0.000  0.000
   50  0.000  0.000  0.000  0.000  0.000  0.000  0.000  0.000  0.000  0.000  0.000  0.000  0.000  0.000  0.000  0.000  0.000
   51  0.000  0.000  0.000  0.000  0.000  0.000  0.000  0.000  0.000  0.000  0.000  0.000  0.000  0.000  0.000  0.000  0.000
   52  0.000  0.000  0.000  0.000  0.000  0.000  0.000  0.000  0.000  0.000  0.000  0.000  0.000  0.000  0.000  0.000  0.000
   53  0.000  0.000  0.000  0.000  0.000  0.000  0.000  0.000  0.000  0.000  0.000  0.000  0.000  0.000  0.000  0.000  0.001
   54  0.000  0.000  0.000  0.000  0.000  0.000  0.000  0.000  0.000  0.000  0.000  0.000  0.000  0.000  0.000  0.000  0.001
   55  0.000  0.000  0.000  0.000  0.000  0.000  0.000  0.000  0.000  0.000  0.000  0.000  0.000  0.000  0.000  0.000  0.001
   56  0.000  0.000  0.000  0.000  0.000  0.000  0.000  0.000  0.000  0.000  0.000  0.000  0.000  0.000  0.000  0.000  0.001
   57  0.000  0.000  0.000  0.000  0.000  0.000  0.000  0.000  0.000  0.000  0.000  0.000  0.000  0.000  0.000  0.000  0.000
   58  0.000  0.000  0.000  0.000  0.000  0.000  0.000  0.000  0.000  0.000  0.000  0.000  0.000  0.000  0.000  0.000  0.000
   59  0.000  0.000  0.000  0.000  0.000  0.000  0.000  0.000  0.000  0.000  0.000  0.000  0.000  0.000  0.000  0.000  0.000
   60  0.000  0.000  0.000  0.000  0.000  0.000  0.000  0.000  0.000  0.000  0.000  0.000  0.000  0.000  0.000  0.000  0.000
tot    0.001  0.463  0.288  0.048  0.001  0.002  0.001  0.001  0.000  0.000  0.000  0.001  0.000  0.000  0.000  0.000  0.806
```

In LAK, on a 4×3×2 mesh, the highest filled level is at -1.0152 eV. The settings and the last cycles are below, and then, as a sample of VASP's projections, those of the highest filled band at the first k-point. The atoms are 44 F, 4 Mg, 4 Sc, 4 In, 4 Sm, in that order.

```
ENCUT = 500
ISMEAR = 0
SIGMA = 0.03
METAGGA = LAK
LORBIT = 1
RWIGS = 0.85 1.41 1.45 1.42 1.45

       N       E                     dE             d eps       ncg     rms          rms(c)
DAV:   7    -0.126080776688E+02    0.43311E-03   -0.34060E-03 13256   0.352E-01    0.218E-01
DAV:   8    -0.126080388838E+02    0.38785E-04   -0.49162E-04  8920   0.279E-01
   1 F= -.12608039E+02 E0= -.12608039E+02  d E =-.861738E-54

band   228 # energy   -1.01516106 # occ.  2.00000000
ion      s     py     pz     px    dxy    dyz    dz2    dxz  x2-y2  fy3x2   fxyz   fyz2    fz3   fxz2   fzx2    fx3    tot
    1  0.000  0.011  0.000  0.000  0.000  0.000  0.000  0.000  0.000  0.000  0.000  0.000  0.000  0.000  0.000  0.000  0.011
    2  0.000  0.000  0.000  0.000  0.000  0.000  0.000  0.000  0.000  0.000  0.000  0.000  0.000  0.000  0.000  0.000  0.000
    3  0.000  0.000  0.024  0.004  0.000  0.000  0.000  0.000  0.000  0.000  0.000  0.000  0.000  0.000  0.000  0.000  0.028
    4  0.000  0.011  0.000  0.000  0.000  0.000  0.000  0.000  0.000  0.000  0.000  0.000  0.000  0.000  0.000  0.000  0.011
    5  0.000  0.000  0.003  0.001  0.000  0.000  0.000  0.000  0.000  0.000  0.000  0.000  0.000  0.000  0.000  0.000  0.004
    6  0.000  0.000  0.024  0.004  0.000  0.000  0.000  0.000  0.000  0.000  0.000  0.000  0.000  0.000  0.000  0.000  0.028
    7  0.000  0.094  0.001  0.003  0.000  0.000  0.000  0.000  0.000  0.000  0.000  0.000  0.000  0.000  0.000  0.000  0.098
    8  0.000  0.000  0.029  0.001  0.000  0.000  0.000  0.000  0.000  0.000  0.000  0.000  0.000  0.000  0.000  0.000  0.030
    9  0.000  0.094  0.001  0.003  0.000  0.000  0.000  0.000  0.000  0.000  0.000  0.000  0.000  0.000  0.000  0.000  0.098
   10  0.000  0.000  0.024  0.004  0.000  0.000  0.000  0.000  0.000  0.000  0.000  0.000  0.000  0.000  0.000  0.000  0.028
   11  0.000  0.000  0.003  0.001  0.000  0.000  0.000  0.000  0.000  0.000  0.000  0.000  0.000  0.000  0.000  0.000  0.004
   12  0.000  0.007  0.001  0.001  0.000  0.000  0.000  0.000  0.000  0.000  0.000  0.000  0.000  0.000  0.000  0.000  0.009
   13  0.000  0.000  0.000  0.000  0.000  0.000  0.000  0.000  0.000  0.000  0.000  0.000  0.000  0.000  0.000  0.000  0.000
   14  0.000  0.000  0.002  0.000  0.000  0.000  0.000  0.000  0.000  0.000  0.000  0.000  0.000  0.000  0.000  0.000  0.002
   15  0.000  0.007  0.001  0.001  0.000  0.000  0.000  0.000  0.000  0.000  0.000  0.000  0.000  0.000  0.000  0.000  0.009
   16  0.000  0.000  0.013  0.001  0.000  0.000  0.000  0.000  0.000  0.000  0.000  0.000  0.000  0.000  0.000  0.000  0.014
   17  0.000  0.000  0.000  0.000  0.000  0.000  0.000  0.000  0.000  0.000  0.000  0.000  0.000  0.000  0.000  0.000  0.000
   18  0.000  0.003  0.000  0.000  0.000  0.000  0.000  0.000  0.000  0.000  0.000  0.000  0.000  0.000  0.000  0.000  0.003
   19  0.000  0.003  0.000  0.000  0.000  0.000  0.000  0.000  0.000  0.000  0.000  0.000  0.000  0.000  0.000  0.000  0.003
   20  0.000  0.000  0.002  0.000  0.000  0.000  0.000  0.000  0.000  0.000  0.000  0.000  0.000  0.000  0.000  0.000  0.002
   21  0.000  0.000  0.000  0.000  0.000  0.000  0.000  0.000  0.000  0.000  0.000  0.000  0.000  0.000  0.000  0.000  0.000
   22  0.000  0.000  0.003  0.001  0.000  0.000  0.000  0.000  0.000  0.000  0.000  0.000  0.000  0.000  0.000  0.000  0.004
   23  0.000  0.011  0.000  0.000  0.000  0.000  0.000  0.000  0.000  0.000  0.000  0.000  0.000  0.000  0.000  0.000  0.011
   24  0.000  0.000  0.000  0.000  0.000  0.000  0.000  0.000  0.000  0.000  0.000  0.000  0.000  0.000  0.000  0.000  0.000
   25  0.000  0.094  0.001  0.003  0.000  0.000  0.000  0.000  0.000  0.000  0.000  0.000  0.000  0.000  0.000  0.000  0.098
   26  0.000  0.011  0.000  0.000  0.000  0.000  0.000  0.000  0.000  0.000  0.000  0.000  0.000  0.000  0.000  0.000  0.011
   27  0.000  0.000  0.013  0.001  0.000  0.000  0.000  0.000  0.000  0.000  0.000  0.000  0.000  0.000  0.000  0.000  0.014
   28  0.000  0.000  0.029  0.001  0.000  0.000  0.000  0.000  0.000  0.000  0.000  0.000  0.000  0.000  0.000  0.000  0.030
   29  0.000  0.000  0.029  0.001  0.000  0.000  0.000  0.000  0.000  0.000  0.000  0.000  0.000  0.000  0.000  0.000  0.030
   30  0.000  0.094  0.001  0.003  0.000  0.000  0.000  0.000  0.000  0.000  0.000  0.000  0.000  0.000  0.000  0.000  0.098
   31  0.000  0.000  0.024  0.004  0.000  0.000  0.000  0.000  0.000  0.000  0.000  0.000  0.000  0.000  0.000  0.000  0.028
   32  0.000  0.000  0.029  0.001  0.000  0.000  0.000  0.000  0.000  0.000  0.000  0.000  0.000  0.000  0.000  0.000  0.030
   33  0.000  0.000  0.013  0.001  0.000  0.000  0.000  0.000  0.000  0.000  0.000  0.000  0.000  0.000  0.000  0.000  0.014
   34  0.000  0.007  0.001  0.001  0.000  0.000  0.000  0.000  0.000  0.000  0.000  0.000  0.000  0.000  0.000  0.000  0.009
   35  0.000  0.000  0.002  0.000  0.000  0.000  0.000  0.000  0.000  0.000  0.000  0.000  0.000  0.000  0.000  0.000  0.002
   36  0.000  0.000  0.000  0.000  0.000  0.000  0.000  0.000  0.000  0.000  0.000  0.000  0.000  0.000  0.000  0.000  0.000
   37  0.000  0.007  0.001  0.001  0.000  0.000  0.000  0.000  0.000  0.000  0.000  0.000  0.000  0.000  0.000  0.000  0.009
   38  0.000  0.000  0.003  0.001  0.000  0.000  0.000  0.000  0.000  0.000  0.000  0.000  0.000  0.000  0.000  0.000  0.004
   39  0.000  0.000  0.002  0.000  0.000  0.000  0.000  0.000  0.000  0.000  0.000  0.000  0.000  0.000  0.000  0.000  0.002
   40  0.000  0.003  0.000  0.000  0.000  0.000  0.000  0.000  0.000  0.000  0.000  0.000  0.000  0.000  0.000  0.000  0.003
   41  0.000  0.003  0.000  0.000  0.000  0.000  0.000  0.000  0.000  0.000  0.000  0.000  0.000  0.000  0.000  0.000  0.003
   42  0.000  0.000  0.000  0.000  0.000  0.000  0.000  0.000  0.000  0.000  0.000  0.000  0.000  0.000  0.000  0.000  0.000
   43  0.000  0.000  0.000  0.000  0.000  0.000  0.000  0.000  0.000  0.000  0.000  0.000  0.000  0.000  0.000  0.000  0.000
   44  0.000  0.000  0.013  0.001  0.000  0.000  0.000  0.000  0.000  0.000  0.000  0.000  0.000  0.000  0.000  0.000  0.014
   45  0.000  0.000  0.000  0.000  0.000  0.000  0.000  0.000  0.000  0.000  0.000  0.000  0.000  0.000  0.000  0.000  0.001
   46  0.000  0.000  0.000  0.000  0.000  0.000  0.000  0.000  0.000  0.000  0.000  0.000  0.000  0.000  0.000  0.000  0.000
   47  0.000  0.000  0.000  0.000  0.000  0.000  0.000  0.000  0.000  0.000  0.000  0.000  0.000  0.000  0.000  0.000  0.001
   48  0.000  0.000  0.000  0.000  0.000  0.000  0.000  0.000  0.000  0.000  0.000  0.000  0.000  0.000  0.000  0.000  0.000
   49  0.000  0.000  0.000  0.000  0.000  0.000  0.000  0.000  0.000  0.000  0.000  0.000  0.000  0.000  0.000  0.000  0.000
   50  0.000  0.000  0.000  0.000  0.000  0.000  0.000  0.000  0.000  0.000  0.000  0.000  0.000  0.000  0.000  0.000  0.000
   51  0.000  0.000  0.000  0.000  0.000  0.000  0.000  0.000  0.000  0.000  0.000  0.000  0.000  0.000  0.000  0.000  0.000
   52  0.000  0.000  0.000  0.000  0.000  0.000  0.000  0.000  0.000  0.000  0.000  0.000  0.000  0.000  0.000  0.000  0.000
   53  0.000  0.000  0.000  0.000  0.000  0.000  0.000  0.000  0.000  0.000  0.000  0.000  0.000  0.000  0.000  0.000  0.001
   54  0.000  0.000  0.000  0.000  0.000  0.000  0.000  0.000  0.000  0.000  0.000  0.000  0.000  0.000  0.000  0.000  0.001
   55  0.000  0.000  0.000  0.000  0.000  0.000  0.000  0.000  0.000  0.000  0.000  0.000  0.000  0.000  0.000  0.000  0.001
   56  0.000  0.000  0.000  0.000  0.000  0.000  0.000  0.000  0.000  0.000  0.000  0.000  0.000  0.000  0.000  0.000  0.001
   57  0.000  0.000  0.000  0.000  0.000  0.000  0.000  0.000  0.000  0.000  0.000  0.000  0.000  0.000  0.000  0.000  0.000
   58  0.000  0.000  0.000  0.000  0.000  0.000  0.000  0.000  0.000  0.000  0.000  0.000  0.000  0.000  0.000  0.000  0.000
   59  0.000  0.000  0.000  0.000  0.000  0.000  0.000  0.000  0.000  0.000  0.000  0.000  0.000  0.000  0.000  0.000  0.000
   60  0.000  0.000  0.000  0.000  0.000  0.000  0.000  0.000  0.000  0.000  0.000  0.000  0.000  0.000  0.000  0.000  0.000
tot    0.001  0.458  0.293  0.048  0.001  0.001  0.001  0.001  0.000  0.000  0.000  0.001  0.000  0.000  0.000  0.000  0.805
```

The filled states of r²SCAN, per eV and atom, summed from VASP's projections with a Gaussian of standard deviation 0.15 eV, and the two spectra in barns per eV and atom, are below. Rows with next to no filled states are left out.

| Binding energy (eV) | F s | F p | Mg s | Mg p | Mg d | Mg f | Sc s | Sc p | Sc d | Sc f | In s | In p | In d | In f | Sm p | Sm d | At 1.5 keV | At 6 keV |
| --- | --- | --- | --- | --- | --- | --- | --- | --- | --- | --- | --- | --- | --- | --- | --- | --- | --- | --- |
| -0.4 | 0.000 | 0.004 | 0.000 | 0.000 | 0.000 | 0.000 | 0.000 | 0.000 | 0.000 | 0.000 | 0.000 | 0.000 | 0.000 | 0.000 | 0.000 | 0.000 | 10.4 | 0.075 |
| -0.2 | 0.000 | 0.098 | 0.000 | 0.000 | 0.000 | 0.000 | 0.000 | 0.000 | 0.000 | 0.000 | 0.000 | 0.000 | 0.000 | 0.000 | 0.000 | 0.000 | 38.8 | 0.288 |
| 0.0 | 0.000 | 0.515 | 0.000 | 0.000 | 0.001 | 0.002 | 0.000 | 0.000 | 0.001 | 0.000 | 0.000 | 0.000 | 0.003 | 0.002 | 0.001 | 0.000 | 92.7 | 0.716 |
| 0.2 | 0.000 | 0.932 | 0.000 | 0.001 | 0.002 | 0.003 | 0.000 | 0.001 | 0.003 | 0.001 | 0.000 | 0.000 | 0.006 | 0.003 | 0.001 | 0.001 | 158 | 1.3 |
| 0.4 | 0.000 | 1.218 | 0.000 | 0.002 | 0.003 | 0.004 | 0.000 | 0.002 | 0.004 | 0.003 | 0.000 | 0.001 | 0.010 | 0.003 | 0.003 | 0.003 | 216 | 1.96 |
| 0.6 | 0.000 | 1.280 | 0.001 | 0.003 | 0.005 | 0.004 | 0.000 | 0.003 | 0.005 | 0.003 | 0.000 | 0.001 | 0.018 | 0.004 | 0.005 | 0.005 | 256 | 2.57 |
| 0.8 | 0.001 | 1.247 | 0.001 | 0.004 | 0.007 | 0.004 | 0.000 | 0.004 | 0.006 | 0.004 | 0.001 | 0.002 | 0.022 | 0.004 | 0.007 | 0.007 | 271 | 2.93 |
| 1.0 | 0.001 | 1.224 | 0.001 | 0.005 | 0.009 | 0.004 | 0.001 | 0.004 | 0.008 | 0.004 | 0.001 | 0.002 | 0.018 | 0.004 | 0.006 | 0.008 | 261 | 2.93 |
| 1.2 | 0.001 | 1.081 | 0.001 | 0.006 | 0.008 | 0.003 | 0.001 | 0.004 | 0.010 | 0.005 | 0.000 | 0.003 | 0.014 | 0.003 | 0.005 | 0.009 | 236 | 2.7 |
| 1.4 | 0.001 | 0.912 | 0.001 | 0.007 | 0.006 | 0.003 | 0.001 | 0.004 | 0.011 | 0.006 | 0.001 | 0.004 | 0.011 | 0.002 | 0.005 | 0.008 | 207 | 2.47 |
| 1.6 | 0.001 | 0.799 | 0.002 | 0.007 | 0.007 | 0.002 | 0.001 | 0.006 | 0.013 | 0.006 | 0.001 | 0.005 | 0.008 | 0.002 | 0.005 | 0.007 | 185 | 2.36 |
| 1.8 | 0.002 | 0.717 | 0.003 | 0.007 | 0.007 | 0.002 | 0.002 | 0.007 | 0.016 | 0.005 | 0.001 | 0.006 | 0.006 | 0.001 | 0.005 | 0.008 | 174 | 2.41 |
| 2.0 | 0.002 | 0.747 | 0.002 | 0.008 | 0.009 | 0.003 | 0.003 | 0.009 | 0.022 | 0.005 | 0.001 | 0.008 | 0.005 | 0.001 | 0.006 | 0.010 | 175 | 2.57 |
| 2.2 | 0.002 | 0.745 | 0.003 | 0.010 | 0.009 | 0.003 | 0.003 | 0.011 | 0.024 | 0.004 | 0.001 | 0.012 | 0.005 | 0.002 | 0.006 | 0.011 | 178 | 2.76 |
| 2.4 | 0.002 | 0.718 | 0.003 | 0.011 | 0.009 | 0.003 | 0.004 | 0.011 | 0.024 | 0.003 | 0.001 | 0.016 | 0.004 | 0.002 | 0.005 | 0.011 | 177 | 2.9 |
| 2.6 | 0.002 | 0.683 | 0.004 | 0.011 | 0.007 | 0.003 | 0.004 | 0.009 | 0.024 | 0.002 | 0.002 | 0.019 | 0.004 | 0.001 | 0.005 | 0.011 | 170 | 2.89 |
| 2.8 | 0.002 | 0.623 | 0.004 | 0.010 | 0.006 | 0.002 | 0.004 | 0.007 | 0.023 | 0.002 | 0.002 | 0.017 | 0.003 | 0.001 | 0.004 | 0.011 | 158 | 2.7 |
| 3.0 | 0.002 | 0.556 | 0.005 | 0.010 | 0.004 | 0.001 | 0.006 | 0.006 | 0.026 | 0.001 | 0.002 | 0.014 | 0.002 | 0.001 | 0.002 | 0.011 | 142 | 2.43 |
| 3.2 | 0.001 | 0.513 | 0.007 | 0.010 | 0.003 | 0.001 | 0.006 | 0.006 | 0.025 | 0.001 | 0.002 | 0.012 | 0.002 | 0.001 | 0.002 | 0.011 | 123 | 2.12 |
| 3.4 | 0.001 | 0.382 | 0.007 | 0.009 | 0.002 | 0.001 | 0.006 | 0.004 | 0.018 | 0.001 | 0.003 | 0.008 | 0.001 | 0.001 | 0.002 | 0.008 | 97.3 | 1.73 |
| 3.6 | 0.001 | 0.225 | 0.008 | 0.007 | 0.001 | 0.000 | 0.005 | 0.003 | 0.011 | 0.001 | 0.003 | 0.003 | 0.001 | 0.000 | 0.001 | 0.004 | 70.7 | 1.38 |
| 3.8 | 0.001 | 0.154 | 0.011 | 0.004 | 0.001 | 0.000 | 0.004 | 0.002 | 0.008 | 0.001 | 0.008 | 0.001 | 0.000 | 0.000 | 0.000 | 0.002 | 56 | 1.39 |
| 4.0 | 0.002 | 0.136 | 0.008 | 0.002 | 0.001 | 0.000 | 0.002 | 0.001 | 0.005 | 0.000 | 0.021 | 0.001 | 0.000 | 0.000 | 0.001 | 0.002 | 55 | 1.77 |
| 4.2 | 0.002 | 0.144 | 0.005 | 0.002 | 0.001 | 0.000 | 0.002 | 0.001 | 0.003 | 0.000 | 0.036 | 0.001 | 0.000 | 0.000 | 0.001 | 0.003 | 55.6 | 2.09 |
| 4.4 | 0.002 | 0.113 | 0.003 | 0.001 | 0.001 | 0.000 | 0.001 | 0.000 | 0.002 | 0.000 | 0.033 | 0.000 | 0.000 | 0.000 | 0.001 | 0.002 | 44 | 1.77 |
| 4.6 | 0.000 | 0.029 | 0.001 | 0.000 | 0.000 | 0.000 | 0.000 | 0.000 | 0.000 | 0.000 | 0.008 | 0.000 | 0.000 | 0.000 | 0.000 | 0.001 | 23 | 0.953 |
| 4.8 | 0.000 | 0.002 | 0.000 | 0.000 | 0.000 | 0.000 | 0.000 | 0.000 | 0.000 | 0.000 | 0.000 | 0.000 | 0.000 | 0.000 | 0.000 | 0.000 | 7.29 | 0.305 |
| 10.4 | 0.000 | 0.000 | 0.000 | 0.000 | 0.000 | 0.000 | 0.000 | 0.000 | 0.000 | 0.000 | 0.000 | 0.000 | 0.017 | 0.000 | 0.000 | 0.000 | 546 | 6.92 |
| 10.6 | 0.004 | 0.006 | 0.000 | 0.000 | 0.000 | 0.000 | 0.000 | 0.000 | 0.000 | 0.000 | 0.000 | 0.000 | 0.340 | 0.000 | 0.000 | 0.000 | 1660 | 21 |
| 10.8 | 0.012 | 0.022 | 0.000 | 0.000 | 0.000 | 0.000 | 0.000 | 0.000 | 0.000 | 0.000 | 0.000 | 0.000 | 1.338 | 0.000 | 0.001 | 0.000 | 2820 | 35.6 |
| 11.0 | 0.009 | 0.020 | 0.000 | 0.000 | 0.000 | 0.000 | 0.000 | 0.000 | 0.000 | 0.000 | 0.000 | 0.000 | 1.168 | 0.000 | 0.001 | 0.000 | 2700 | 34.1 |
| 11.2 | 0.002 | 0.005 | 0.000 | 0.000 | 0.000 | 0.000 | 0.000 | 0.000 | 0.000 | 0.000 | 0.000 | 0.000 | 0.266 | 0.000 | 0.000 | 0.000 | 1470 | 18.6 |
| 11.4 | 0.000 | 0.000 | 0.000 | 0.000 | 0.000 | 0.000 | 0.000 | 0.000 | 0.000 | 0.000 | 0.000 | 0.000 | 0.017 | 0.000 | 0.000 | 0.000 | 460 | 5.81 |
| 16.0 | 0.002 | 0.000 | 0.000 | 0.000 | 0.000 | 0.000 | 0.000 | 0.000 | 0.000 | 0.000 | 0.000 | 0.000 | 0.000 | 0.000 | 0.023 | 0.000 | 249 | 13.1 |
| 16.2 | 0.025 | 0.004 | 0.000 | 0.000 | 0.000 | 0.000 | 0.000 | 0.000 | 0.000 | 0.000 | 0.000 | 0.000 | 0.001 | 0.000 | 0.292 | 0.000 | 656 | 34.6 |
| 16.4 | 0.065 | 0.011 | 0.000 | 0.000 | 0.000 | 0.000 | 0.000 | 0.001 | 0.000 | 0.000 | 0.000 | 0.000 | 0.002 | 0.000 | 0.792 | 0.000 | 973 | 51.4 |
| 16.6 | 0.038 | 0.007 | 0.000 | 0.000 | 0.000 | 0.000 | 0.000 | 0.000 | 0.000 | 0.000 | 0.000 | 0.000 | 0.001 | 0.000 | 0.510 | 0.000 | 815 | 43.1 |
| 16.8 | 0.005 | 0.001 | 0.000 | 0.000 | 0.000 | 0.000 | 0.000 | 0.000 | 0.000 | 0.000 | 0.000 | 0.000 | 0.000 | 0.000 | 0.077 | 0.000 | 386 | 20.5 |
| 17.0 | 0.000 | 0.000 | 0.000 | 0.000 | 0.000 | 0.000 | 0.000 | 0.000 | 0.000 | 0.000 | 0.000 | 0.000 | 0.000 | 0.000 | 0.002 | 0.000 | 103 | 5.48 |
| 20.2 | 0.008 | 0.000 | 0.000 | 0.000 | 0.000 | 0.000 | 0.000 | 0.000 | 0.000 | 0.000 | 0.000 | 0.000 | 0.000 | 0.000 | 0.000 | 0.000 | 130 | 2.75 |
| 20.4 | 0.154 | 0.000 | 0.000 | 0.001 | 0.001 | 0.001 | 0.000 | 0.008 | 0.001 | 0.000 | 0.000 | 0.001 | 0.001 | 0.000 | 0.001 | 0.000 | 406 | 8.6 |
| 20.6 | 0.583 | 0.000 | 0.002 | 0.005 | 0.004 | 0.002 | 0.000 | 0.027 | 0.003 | 0.001 | 0.001 | 0.003 | 0.004 | 0.001 | 0.004 | 0.001 | 781 | 16.6 |
| 20.8 | 0.650 | 0.000 | 0.001 | 0.004 | 0.004 | 0.002 | 0.001 | 0.024 | 0.004 | 0.002 | 0.001 | 0.002 | 0.005 | 0.001 | 0.005 | 0.001 | 1080 | 23.2 |
| 21.0 | 0.800 | 0.000 | 0.001 | 0.002 | 0.003 | 0.001 | 0.001 | 0.012 | 0.003 | 0.002 | 0.001 | 0.002 | 0.009 | 0.001 | 0.016 | 0.002 | 1290 | 28 |
| 21.2 | 0.929 | 0.000 | 0.001 | 0.002 | 0.002 | 0.001 | 0.001 | 0.011 | 0.003 | 0.001 | 0.002 | 0.003 | 0.009 | 0.001 | 0.024 | 0.002 | 1390 | 30.6 |
| 21.4 | 0.861 | 0.000 | 0.002 | 0.003 | 0.003 | 0.001 | 0.001 | 0.022 | 0.003 | 0.002 | 0.002 | 0.003 | 0.003 | 0.001 | 0.020 | 0.001 | 1330 | 29.4 |
| 21.6 | 0.704 | 0.000 | 0.002 | 0.003 | 0.002 | 0.001 | 0.001 | 0.025 | 0.004 | 0.001 | 0.002 | 0.002 | 0.001 | 0.000 | 0.019 | 0.001 | 1130 | 24.9 |
| 21.8 | 0.479 | 0.000 | 0.002 | 0.002 | 0.001 | 0.001 | 0.001 | 0.015 | 0.003 | 0.001 | 0.002 | 0.001 | 0.001 | 0.000 | 0.019 | 0.000 | 857 | 19.2 |
| 22.0 | 0.380 | 0.000 | 0.002 | 0.002 | 0.001 | 0.001 | 0.003 | 0.006 | 0.002 | 0.000 | 0.001 | 0.000 | 0.000 | 0.000 | 0.016 | 0.000 | 597 | 13.5 |
| 22.2 | 0.198 | 0.000 | 0.001 | 0.001 | 0.000 | 0.000 | 0.002 | 0.001 | 0.001 | 0.000 | 0.000 | 0.000 | 0.000 | 0.000 | 0.008 | 0.000 | 346 | 7.88 |
| 22.4 | 0.033 | 0.000 | 0.000 | 0.000 | 0.000 | 0.000 | 0.000 | 0.000 | 0.000 | 0.000 | 0.000 | 0.000 | 0.000 | 0.000 | 0.001 | 0.000 | 142 | 3.25 |
| 22.6 | 0.001 | 0.000 | 0.000 | 0.000 | 0.000 | 0.000 | 0.000 | 0.000 | 0.000 | 0.000 | 0.000 | 0.000 | 0.000 | 0.000 | 0.000 | 0.000 | 36.9 | 0.845 |
| 25.6 | 0.001 | 0.000 | 0.000 | 0.000 | 0.000 | 0.000 | 0.000 | 0.020 | 0.000 | 0.000 | 0.000 | 0.000 | 0.000 | 0.000 | 0.000 | 0.000 | 156 | 2.12 |
| 25.8 | 0.009 | 0.001 | 0.000 | 0.000 | 0.000 | 0.000 | 0.000 | 0.204 | 0.000 | 0.000 | 0.000 | 0.000 | 0.000 | 0.000 | 0.000 | 0.000 | 453 | 6.19 |
| 26.0 | 0.042 | 0.003 | 0.000 | 0.000 | 0.000 | 0.000 | 0.000 | 0.700 | 0.000 | 0.000 | 0.000 | 0.000 | 0.000 | 0.000 | 0.000 | 0.000 | 774 | 10.6 |
| 26.2 | 0.048 | 0.003 | 0.000 | 0.000 | 0.000 | 0.000 | 0.000 | 0.710 | 0.000 | 0.000 | 0.000 | 0.000 | 0.000 | 0.000 | 0.000 | 0.000 | 762 | 10.5 |
| 26.4 | 0.010 | 0.001 | 0.000 | 0.000 | 0.000 | 0.000 | 0.000 | 0.150 | 0.000 | 0.000 | 0.000 | 0.000 | 0.000 | 0.000 | 0.000 | 0.000 | 423 | 5.82 |
| 26.6 | 0.000 | 0.000 | 0.000 | 0.000 | 0.000 | 0.000 | 0.000 | 0.006 | 0.000 | 0.000 | 0.000 | 0.000 | 0.000 | 0.000 | 0.000 | 0.000 | 131 | 1.8 |

The peaks at 1.5 keV are below. A peak's place in LAK is the energy that has the same share of the electrons above it.

| Phase | Binding energy (eV) | In LAK (eV) | Height (b/eV per atom) | Made of |
| --- | --- | --- | --- | --- |
| F1-1 | 0.8 ± <0.1 | 0.8 | 271 | F p 68%, In d 21% |
| F1-1 | 10.9 ± 0.1 | 11.0 | 2960 | In d 99% |
| F1-1 | 16.4 ± 0.1 | 16.3 | 973 | Sm p 93% |
| F1-1 | 21.2 ± 0.6 | 21.8 | 1390 | F s 94% |
| F1-1 | 26.1 ± 0.4 | 26.5 | 824 | Sc p 94% |

### ScF3, a competing phase

In r²SCAN, on a 7×6×6 mesh, the highest filled level is at -2.0400 eV. The settings and the last cycles are below, and then, as a sample of VASP's projections, those of the highest filled band at the first k-point. The atoms are 6 F, 2 Sc, in that order.

```
ENCUT = 500
ISMEAR = 0
SIGMA = 0.03
METAGGA = R2SCAN
LORBIT = 1
RWIGS = 0.85 1.45

       N       E                     dE             d eps       ncg     rms          rms(c)
DAV:   7    -0.804153529635E+02    0.21870E-04   -0.11578E-04 16512   0.116E-01    0.409E-03
DAV:   8    -0.804153479905E+02    0.49730E-05   -0.48360E-06  8160   0.436E-02
   1 F= -.80415348E+02 E0= -.80415348E+02  d E =-.124671E-39

band    32 # energy   -2.06870713 # occ.  2.00000000
ion      s     py     pz     px    dxy    dyz    dz2    dxz  x2-y2  fy3x2   fxyz   fyz2    fz3   fxz2   fzx2    fx3    tot
    1  0.000  0.000  0.090  0.072  0.000  0.000  0.000  0.000  0.000  0.000  0.000  0.000  0.000  0.000  0.000  0.000  0.162
    2  0.000  0.000  0.081  0.072  0.000  0.000  0.000  0.000  0.000  0.000  0.000  0.000  0.000  0.000  0.000  0.000  0.154
    3  0.000  0.000  0.000  0.081  0.000  0.000  0.000  0.000  0.000  0.000  0.000  0.000  0.000  0.000  0.000  0.000  0.081
    4  0.000  0.000  0.090  0.072  0.000  0.000  0.000  0.000  0.000  0.000  0.000  0.000  0.000  0.000  0.000  0.000  0.162
    5  0.000  0.000  0.081  0.072  0.000  0.000  0.000  0.000  0.000  0.000  0.000  0.000  0.000  0.000  0.000  0.000  0.154
    6  0.000  0.000  0.000  0.081  0.000  0.000  0.000  0.000  0.000  0.000  0.000  0.000  0.000  0.000  0.000  0.000  0.081
    7  0.000  0.000  0.000  0.000  0.001  0.002  0.000  0.000  0.002  0.000  0.000  0.000  0.000  0.000  0.000  0.000  0.006
    8  0.000  0.000  0.000  0.000  0.002  0.002  0.000  0.000  0.002  0.000  0.000  0.000  0.000  0.000  0.000  0.000  0.006
tot    0.000  0.001  0.343  0.449  0.003  0.004  0.000  0.000  0.004  0.000  0.000  0.000  0.000  0.000  0.000  0.000  0.806
```

In LAK, on a 7×6×6 mesh, the highest filled level is at -2.0259 eV. The settings and the last cycles are below, and then, as a sample of VASP's projections, those of the highest filled band at the first k-point. The atoms are 6 F, 2 Sc, in that order.

```
ENCUT = 500
ISMEAR = 0
SIGMA = 0.03
METAGGA = LAK
LORBIT = 1
RWIGS = 0.85 1.45

       N       E                     dE             d eps       ncg     rms          rms(c)
DAV:   8    -0.501001994373E+02   -0.10225E-04   -0.34332E-05 10784   0.725E-02    0.134E-02
DAV:   9    -0.501002044467E+02   -0.50093E-05   -0.14258E-05  9336   0.588E-02
   1 F= -.50100204E+02 E0= -.50100204E+02  d E =-.340422E-13

band    32 # energy   -2.05471868 # occ.  2.00000000
ion      s     py     pz     px    dxy    dyz    dz2    dxz  x2-y2  fy3x2   fxyz   fyz2    fz3   fxz2   fzx2    fx3    tot
    1  0.000  0.000  0.094  0.071  0.000  0.000  0.000  0.000  0.000  0.000  0.000  0.000  0.000  0.000  0.000  0.000  0.165
    2  0.000  0.001  0.075  0.072  0.000  0.000  0.000  0.000  0.000  0.000  0.000  0.000  0.000  0.000  0.000  0.000  0.149
    3  0.000  0.001  0.001  0.081  0.000  0.000  0.000  0.000  0.000  0.000  0.000  0.000  0.000  0.000  0.000  0.000  0.083
    4  0.000  0.000  0.094  0.071  0.000  0.000  0.000  0.000  0.000  0.000  0.000  0.000  0.000  0.000  0.000  0.000  0.165
    5  0.000  0.001  0.075  0.072  0.000  0.000  0.000  0.000  0.000  0.000  0.000  0.000  0.000  0.000  0.000  0.000  0.149
    6  0.000  0.001  0.001  0.081  0.000  0.000  0.000  0.000  0.000  0.000  0.000  0.000  0.000  0.000  0.000  0.000  0.083
    7  0.000  0.000  0.000  0.000  0.001  0.002  0.000  0.000  0.003  0.000  0.000  0.000  0.000  0.000  0.000  0.000  0.006
    8  0.000  0.000  0.000  0.000  0.002  0.002  0.000  0.000  0.002  0.000  0.000  0.000  0.000  0.000  0.000  0.000  0.006
tot    0.000  0.004  0.341  0.448  0.003  0.004  0.000  0.000  0.004  0.000  0.000  0.000  0.000  0.000  0.000  0.000  0.805
```

The filled states of r²SCAN, per eV and atom, summed from VASP's projections with a Gaussian of standard deviation 0.15 eV, and the two spectra in barns per eV and atom, are below. Rows with next to no filled states are left out.

| Binding energy (eV) | F s | F p | Sc s | Sc p | Sc d | Sc f | At 1.5 keV | At 6 keV |
| --- | --- | --- | --- | --- | --- | --- | --- | --- |
| -0.4 | 0.000 | 0.008 | 0.000 | 0.000 | 0.000 | 0.000 | 20.2 | 0.12 |
| -0.2 | 0.000 | 0.201 | 0.000 | 0.001 | 0.001 | 0.001 | 76 | 0.448 |
| 0.0 | 0.001 | 1.155 | 0.002 | 0.006 | 0.007 | 0.013 | 173 | 1.02 |
| 0.2 | 0.001 | 2.123 | 0.002 | 0.013 | 0.018 | 0.035 | 253 | 1.5 |
| 0.4 | 0.002 | 1.825 | 0.002 | 0.014 | 0.025 | 0.037 | 259 | 1.55 |
| 0.6 | 0.002 | 1.234 | 0.002 | 0.015 | 0.028 | 0.025 | 218 | 1.34 |
| 0.8 | 0.002 | 1.046 | 0.002 | 0.017 | 0.037 | 0.022 | 183 | 1.2 |
| 1.0 | 0.002 | 0.897 | 0.003 | 0.026 | 0.041 | 0.020 | 176 | 1.23 |
| 1.2 | 0.002 | 1.001 | 0.004 | 0.053 | 0.050 | 0.022 | 191 | 1.44 |
| 1.4 | 0.002 | 1.139 | 0.007 | 0.074 | 0.065 | 0.022 | 209 | 1.66 |
| 1.6 | 0.002 | 1.094 | 0.010 | 0.065 | 0.085 | 0.017 | 211 | 1.76 |
| 1.8 | 0.002 | 1.028 | 0.014 | 0.048 | 0.104 | 0.012 | 199 | 1.77 |
| 2.0 | 0.001 | 0.927 | 0.019 | 0.037 | 0.115 | 0.009 | 182 | 1.79 |
| 2.2 | 0.001 | 0.728 | 0.027 | 0.027 | 0.112 | 0.006 | 167 | 1.92 |
| 2.4 | 0.001 | 0.723 | 0.044 | 0.018 | 0.144 | 0.004 | 157 | 2.08 |
| 2.6 | 0.001 | 0.735 | 0.053 | 0.008 | 0.167 | 0.002 | 131 | 1.88 |
| 2.8 | 0.000 | 0.305 | 0.023 | 0.002 | 0.072 | 0.000 | 79.6 | 1.18 |
| 3.0 | 0.000 | 0.030 | 0.002 | 0.000 | 0.007 | 0.000 | 30.3 | 0.457 |
| 3.2 | 0.000 | 0.001 | 0.000 | 0.000 | 0.000 | 0.000 | 6.77 | 0.103 |
| 19.4 | 0.002 | 0.000 | 0.000 | 0.000 | 0.000 | 0.000 | 110 | 2.2 |
| 19.6 | 0.079 | 0.000 | 0.000 | 0.015 | 0.000 | 0.001 | 437 | 8.77 |
| 19.8 | 0.587 | 0.000 | 0.000 | 0.108 | 0.002 | 0.010 | 1020 | 20.6 |
| 20.0 | 1.082 | 0.001 | 0.002 | 0.184 | 0.008 | 0.016 | 1510 | 30.5 |
| 20.2 | 0.939 | 0.001 | 0.004 | 0.127 | 0.015 | 0.011 | 1630 | 33.3 |
| 20.4 | 0.887 | 0.001 | 0.006 | 0.076 | 0.024 | 0.006 | 1580 | 32.6 |
| 20.6 | 1.028 | 0.001 | 0.012 | 0.044 | 0.034 | 0.003 | 1470 | 30.8 |
| 20.8 | 0.866 | 0.001 | 0.016 | 0.018 | 0.026 | 0.001 | 1150 | 24.2 |
| 21.0 | 0.290 | 0.000 | 0.008 | 0.004 | 0.007 | 0.000 | 629 | 13.4 |
| 21.2 | 0.029 | 0.000 | 0.001 | 0.000 | 0.000 | 0.000 | 220 | 4.69 |
| 21.4 | 0.001 | 0.000 | 0.000 | 0.000 | 0.000 | 0.000 | 46.5 | 0.996 |
| 24.6 | 0.000 | 0.000 | 0.000 | 0.004 | 0.000 | 0.000 | 148 | 1.98 |
| 24.8 | 0.001 | 0.001 | 0.000 | 0.133 | 0.000 | 0.000 | 599 | 8.01 |
| 25.0 | 0.015 | 0.008 | 0.000 | 0.966 | 0.000 | 0.000 | 1460 | 19.6 |
| 25.2 | 0.064 | 0.013 | 0.000 | 1.840 | 0.001 | 0.001 | 2290 | 31.2 |
| 25.4 | 0.146 | 0.009 | 0.000 | 1.926 | 0.001 | 0.002 | 2520 | 34.7 |
| 25.6 | 0.151 | 0.004 | 0.000 | 1.464 | 0.000 | 0.002 | 1950 | 27.1 |
| 25.8 | 0.041 | 0.001 | 0.000 | 0.368 | 0.000 | 0.001 | 999 | 14 |
| 26.0 | 0.002 | 0.000 | 0.000 | 0.020 | 0.000 | 0.000 | 312 | 4.38 |

The peaks at 1.5 keV are below. A peak's place in LAK is the energy that has the same share of the electrons above it.

| Phase | Binding energy (eV) | In LAK (eV) | Height (b/eV per atom) | Made of |
| --- | --- | --- | --- | --- |
| ScF3 | 0.3 ± <0.1 | 0.3 | 265 | F p 95% |
| ScF3 | 1.5 ± <0.1 | 1.5 | 212 | F p 76%, Sc p 18% |
| ScF3 | 20.2 ± 0.6 | 20.8 | 1630 | F s 89%, Sc p 11% |
| ScF3 | 25.4 ± 0.3 | 25.7 | 2520 | Sc p 93% |

### SmF3, a competing phase

In r²SCAN, on a 6×4×4 mesh, the highest filled level is at -0.7887 eV. The settings and the last cycles are below, and then, as a sample of VASP's projections, those of the highest filled band at the first k-point. The atoms are 12 F, 4 Sm, in that order.

```
ENCUT = 500
ISMEAR = 0
SIGMA = 0.03
METAGGA = R2SCAN
LORBIT = 1
RWIGS = 0.85 1.45

       N       E                     dE             d eps       ncg     rms          rms(c)
DAV:   6    -0.227950788725E+03    0.97626E-04   -0.50784E-05  5416   0.648E-02    0.276E-02
DAV:   7    -0.227950776766E+03    0.11959E-04   -0.10463E-04  7040   0.670E-02
   1 F= -.22795078E+03 E0= -.22795078E+03  d E =-.562040E-32

band    64 # energy   -0.79624268 # occ.  2.00000000
ion      s     py     pz     px    dxy    dyz    dz2    dxz  x2-y2    tot
    1  0.000  0.000  0.069  0.000  0.000  0.000  0.000  0.000  0.000  0.069
    2  0.000  0.000  0.069  0.000  0.000  0.000  0.000  0.000  0.000  0.069
    3  0.000  0.000  0.069  0.000  0.000  0.000  0.000  0.000  0.000  0.069
    4  0.000  0.000  0.069  0.000  0.000  0.000  0.000  0.000  0.000  0.069
    5  0.000  0.000  0.067  0.000  0.000  0.000  0.000  0.000  0.000  0.067
    6  0.000  0.000  0.067  0.000  0.000  0.000  0.000  0.000  0.000  0.067
    7  0.000  0.000  0.067  0.000  0.000  0.000  0.000  0.000  0.000  0.067
    8  0.000  0.000  0.067  0.000  0.000  0.000  0.000  0.000  0.000  0.067
    9  0.000  0.000  0.067  0.000  0.000  0.000  0.000  0.000  0.000  0.067
   10  0.000  0.000  0.067  0.000  0.000  0.000  0.000  0.000  0.000  0.067
   11  0.000  0.000  0.067  0.000  0.000  0.000  0.000  0.000  0.000  0.067
   12  0.000  0.000  0.067  0.000  0.000  0.000  0.000  0.000  0.000  0.067
   13  0.000  0.000  0.002  0.000  0.000  0.000  0.000  0.000  0.001  0.003
   14  0.000  0.000  0.002  0.000  0.000  0.000  0.000  0.000  0.001  0.003
   15  0.000  0.000  0.002  0.000  0.000  0.000  0.000  0.000  0.001  0.003
   16  0.000  0.000  0.002  0.000  0.000  0.000  0.000  0.000  0.001  0.003
tot    0.000  0.000  0.822  0.002  0.000  0.000  0.000  0.000  0.003  0.828
```

In LAK, on a 6×4×4 mesh, the highest filled level is at -0.7154 eV. The settings and the last cycles are below, and then, as a sample of VASP's projections, those of the highest filled band at the first k-point. The atoms are 12 F, 4 Sm, in that order.

```
ENCUT = 500
ISMEAR = 0
SIGMA = 0.03
METAGGA = LAK
LORBIT = 1
RWIGS = 0.85 1.45

       N       E                     dE             d eps       ncg     rms          rms(c)
DAV:   8     0.957933481774E+02   -0.25479E-04   -0.25960E-05  4464   0.510E-02    0.394E-03
DAV:   9     0.957933449597E+02   -0.32178E-05   -0.41741E-05  5344   0.229E-02
   1 F= 0.95793345E+02 E0= 0.95793345E+02  d E =-.809516E-14

band    64 # energy   -0.73019117 # occ.  2.00000000
ion      s     py     pz     px    dxy    dyz    dz2    dxz  x2-y2    tot
    1  0.000  0.000  0.069  0.000  0.000  0.000  0.000  0.000  0.000  0.069
    2  0.000  0.000  0.069  0.000  0.000  0.000  0.000  0.000  0.000  0.069
    3  0.000  0.000  0.069  0.000  0.000  0.000  0.000  0.000  0.000  0.069
    4  0.000  0.000  0.069  0.000  0.000  0.000  0.000  0.000  0.000  0.069
    5  0.000  0.000  0.067  0.000  0.000  0.000  0.000  0.000  0.000  0.068
    6  0.000  0.000  0.067  0.000  0.000  0.000  0.000  0.000  0.000  0.068
    7  0.000  0.000  0.067  0.000  0.000  0.000  0.000  0.000  0.000  0.068
    8  0.000  0.000  0.067  0.000  0.000  0.000  0.000  0.000  0.000  0.068
    9  0.000  0.000  0.067  0.000  0.000  0.000  0.000  0.000  0.000  0.068
   10  0.000  0.000  0.067  0.000  0.000  0.000  0.000  0.000  0.000  0.068
   11  0.000  0.000  0.067  0.000  0.000  0.000  0.000  0.000  0.000  0.068
   12  0.000  0.000  0.067  0.000  0.000  0.000  0.000  0.000  0.000  0.068
   13  0.000  0.000  0.002  0.000  0.000  0.000  0.000  0.000  0.001  0.003
   14  0.000  0.000  0.002  0.000  0.000  0.000  0.000  0.000  0.001  0.003
   15  0.000  0.000  0.002  0.000  0.000  0.000  0.000  0.000  0.001  0.003
   16  0.000  0.000  0.002  0.000  0.000  0.000  0.000  0.000  0.001  0.003
tot    0.000  0.000  0.821  0.002  0.000  0.000  0.000  0.000  0.003  0.827
```

The filled states of r²SCAN, per eV and atom, summed from VASP's projections with a Gaussian of standard deviation 0.15 eV, and the two spectra in barns per eV and atom, are below. Rows with next to no filled states are left out.

| Binding energy (eV) | F s | F p | Sm s | Sm p | Sm d | At 1.5 keV | At 6 keV |
| --- | --- | --- | --- | --- | --- | --- | --- |
| -0.4 | 0.000 | 0.006 | 0.000 | 0.000 | 0.000 | 14.6 | 0.13 |
| -0.2 | 0.000 | 0.145 | 0.000 | 0.000 | 0.000 | 53.7 | 0.511 |
| 0.0 | 0.000 | 0.776 | 0.000 | 0.003 | 0.002 | 122 | 1.28 |
| 0.2 | 0.000 | 1.260 | 0.001 | 0.009 | 0.005 | 188 | 2.23 |
| 0.4 | 0.001 | 1.265 | 0.001 | 0.013 | 0.010 | 224 | 3.08 |
| 0.6 | 0.001 | 1.178 | 0.001 | 0.017 | 0.014 | 244 | 3.85 |
| 0.8 | 0.001 | 1.217 | 0.001 | 0.022 | 0.021 | 267 | 4.69 |
| 1.0 | 0.002 | 1.335 | 0.002 | 0.028 | 0.032 | 290 | 5.44 |
| 1.2 | 0.002 | 1.247 | 0.003 | 0.027 | 0.037 | 298 | 5.83 |
| 1.4 | 0.002 | 1.209 | 0.004 | 0.026 | 0.042 | 291 | 5.84 |
| 1.6 | 0.002 | 1.099 | 0.005 | 0.023 | 0.045 | 272 | 5.59 |
| 1.8 | 0.002 | 0.876 | 0.005 | 0.020 | 0.038 | 245 | 5.24 |
| 2.0 | 0.002 | 0.805 | 0.006 | 0.021 | 0.036 | 223 | 4.96 |
| 2.2 | 0.002 | 0.706 | 0.006 | 0.018 | 0.035 | 210 | 4.75 |
| 2.4 | 0.002 | 0.689 | 0.008 | 0.015 | 0.041 | 207 | 4.68 |
| 2.6 | 0.002 | 0.732 | 0.010 | 0.015 | 0.051 | 208 | 4.65 |
| 2.8 | 0.002 | 0.673 | 0.011 | 0.012 | 0.053 | 194 | 4.32 |
| 3.0 | 0.001 | 0.551 | 0.010 | 0.008 | 0.049 | 157 | 3.46 |
| 3.2 | 0.000 | 0.318 | 0.006 | 0.004 | 0.031 | 101 | 2.2 |
| 3.4 | 0.000 | 0.083 | 0.002 | 0.001 | 0.008 | 46.5 | 1.01 |
| 3.6 | 0.000 | 0.007 | 0.000 | 0.000 | 0.001 | 14.1 | 0.307 |
| 15.2 | 0.000 | 0.000 | 0.000 | 0.001 | 0.000 | 53 | 2.73 |
| 15.4 | 0.004 | 0.000 | 0.000 | 0.029 | 0.000 | 236 | 12.2 |
| 15.6 | 0.038 | 0.001 | 0.000 | 0.260 | 0.000 | 639 | 33 |
| 15.8 | 0.091 | 0.004 | 0.000 | 0.664 | 0.000 | 1130 | 58.7 |
| 16.0 | 0.093 | 0.006 | 0.000 | 0.795 | 0.000 | 1500 | 78.6 |
| 16.2 | 0.075 | 0.009 | 0.000 | 0.858 | 0.000 | 1800 | 95.8 |
| 16.4 | 0.059 | 0.014 | 0.000 | 1.172 | 0.000 | 2140 | 115 |
| 16.6 | 0.039 | 0.022 | 0.000 | 1.559 | 0.000 | 2190 | 119 |
| 16.8 | 0.014 | 0.015 | 0.000 | 0.980 | 0.000 | 1590 | 86.9 |
| 17.0 | 0.002 | 0.003 | 0.000 | 0.180 | 0.000 | 737 | 40.3 |
| 17.2 | 0.000 | 0.000 | 0.000 | 0.008 | 0.000 | 204 | 11.2 |
| 20.4 | 0.008 | 0.000 | 0.000 | 0.000 | 0.000 | 171 | 3.74 |
| 20.6 | 0.182 | 0.000 | 0.000 | 0.003 | 0.001 | 592 | 13.1 |
| 20.8 | 0.904 | 0.000 | 0.001 | 0.016 | 0.006 | 1230 | 27.2 |
| 21.0 | 1.311 | 0.000 | 0.002 | 0.036 | 0.008 | 1600 | 36.1 |
| 21.2 | 0.897 | 0.000 | 0.002 | 0.045 | 0.005 | 1500 | 34.6 |
| 21.4 | 0.607 | 0.000 | 0.002 | 0.050 | 0.003 | 1280 | 30.8 |
| 21.6 | 0.721 | 0.000 | 0.004 | 0.077 | 0.002 | 1210 | 30.3 |
| 21.8 | 0.793 | 0.000 | 0.004 | 0.101 | 0.001 | 1070 | 27.3 |
| 22.0 | 0.329 | 0.000 | 0.001 | 0.047 | 0.001 | 667 | 17.2 |
| 22.2 | 0.035 | 0.000 | 0.000 | 0.005 | 0.000 | 258 | 6.72 |
| 22.4 | 0.001 | 0.000 | 0.000 | 0.000 | 0.000 | 58.8 | 1.54 |

The peaks at 1.5 keV are below. A peak's place in LAK is the energy that has the same share of the electrons above it.

| Phase | Binding energy (eV) | In LAK (eV) | Height (b/eV per atom) | Made of |
| --- | --- | --- | --- | --- |
| SmF3 | 1.2 ± <0.1 | 1.2 | 298 | F p 62%, Sm p 22%, Sm d 14% |
| SmF3 | 16.5 ± 0.1 | 16.4 | 2230 | Sm p 97% |
| SmF3 | 21.0 ± 0.6 | 21.6 | 1600 | F s 96% |

### InF3, a competing phase

In r²SCAN, on a 7×7×6 mesh, the highest filled level is at -1.7595 eV. The settings and the last cycles are below, and then, as a sample of VASP's projections, those of the highest filled band at the first k-point. The atoms are 6 F, 2 In, in that order.

```
ENCUT = 500
ISMEAR = 0
SIGMA = 0.03
METAGGA = R2SCAN
LORBIT = 1
RWIGS = 0.85 1.42

       N       E                     dE             d eps       ncg     rms          rms(c)
DAV:   9    -0.862487794231E+02    0.14213E-04   -0.37135E-05  8568   0.103E-01    0.305E-01
DAV:  10    -0.862487754721E+02    0.39510E-05   -0.14633E-05  7064   0.109E-01
   1 F= -.86248775E+02 E0= -.86248775E+02  d E =-.694237E-19

band    34 # energy   -1.75948328 # occ.  2.00000000
ion      s     py     pz     px    dxy    dyz    dz2    dxz  x2-y2  fy3x2   fxyz   fyz2    fz3   fxz2   fzx2    fx3    tot
    1  0.000  0.000  0.000  0.138  0.000  0.000  0.000  0.000  0.000  0.000  0.000  0.000  0.000  0.000  0.000  0.000  0.138
    2  0.000  0.000  0.000  0.113  0.000  0.000  0.000  0.000  0.000  0.000  0.000  0.000  0.000  0.000  0.000  0.000  0.113
    3  0.000  0.000  0.000  0.138  0.000  0.000  0.000  0.000  0.000  0.000  0.000  0.000  0.000  0.000  0.000  0.000  0.138
    4  0.000  0.000  0.000  0.113  0.000  0.000  0.000  0.000  0.000  0.000  0.000  0.000  0.000  0.000  0.000  0.000  0.113
    5  0.000  0.000  0.000  0.138  0.000  0.000  0.000  0.000  0.000  0.000  0.000  0.000  0.000  0.000  0.000  0.000  0.138
    6  0.000  0.000  0.000  0.138  0.000  0.000  0.000  0.000  0.000  0.000  0.000  0.000  0.000  0.000  0.000  0.000  0.138
    7  0.000  0.000  0.000  0.000  0.000  0.000  0.000  0.012  0.017  0.000  0.000  0.000  0.000  0.000  0.000  0.000  0.029
    8  0.000  0.000  0.000  0.000  0.000  0.000  0.000  0.012  0.017  0.000  0.000  0.000  0.000  0.000  0.000  0.000  0.029
tot    0.000  0.002  0.001  0.778  0.001  0.000  0.000  0.024  0.033  0.000  0.000  0.000  0.000  0.000  0.000  0.000  0.838
```

In LAK, on a 7×7×6 mesh, the highest filled level is at -1.7295 eV. The settings and the last cycles are below, and then, as a sample of VASP's projections, those of the highest filled band at the first k-point. The atoms are 6 F, 2 In, in that order.

```
ENCUT = 500
ISMEAR = 0
SIGMA = 0.03
METAGGA = LAK
LORBIT = 1
RWIGS = 0.85 1.42

       N       E                     dE             d eps       ncg     rms          rms(c)
DAV:  13     0.257077064287E+02    0.12492E-04   -0.37615E-06  6224   0.525E-02    0.301E-02
DAV:  14     0.257077015545E+02   -0.48742E-05   -0.19674E-06  6200   0.593E-02
   1 F= 0.25707702E+02 E0= 0.25707702E+02  d E =-.189891E-18

band    34 # energy   -1.72947571 # occ.  2.00000000
ion      s     py     pz     px    dxy    dyz    dz2    dxz  x2-y2  fy3x2   fxyz   fyz2    fz3   fxz2   fzx2    fx3    tot
    1  0.000  0.000  0.002  0.132  0.000  0.000  0.000  0.000  0.000  0.000  0.000  0.000  0.000  0.000  0.000  0.000  0.134
    2  0.000  0.000  0.000  0.125  0.000  0.000  0.000  0.000  0.000  0.000  0.000  0.000  0.000  0.000  0.000  0.000  0.125
    3  0.000  0.000  0.002  0.132  0.000  0.000  0.000  0.000  0.000  0.000  0.000  0.000  0.000  0.000  0.000  0.000  0.134
    4  0.000  0.000  0.000  0.125  0.000  0.000  0.000  0.000  0.000  0.000  0.000  0.000  0.000  0.000  0.000  0.000  0.125
    5  0.000  0.000  0.002  0.132  0.000  0.000  0.000  0.000  0.000  0.000  0.000  0.000  0.000  0.000  0.000  0.000  0.134
    6  0.000  0.000  0.002  0.132  0.000  0.000  0.000  0.000  0.000  0.000  0.000  0.000  0.000  0.000  0.000  0.000  0.134
    7  0.000  0.000  0.000  0.000  0.000  0.000  0.000  0.009  0.014  0.000  0.000  0.000  0.000  0.000  0.000  0.000  0.023
    8  0.000  0.000  0.000  0.000  0.000  0.000  0.000  0.009  0.014  0.000  0.000  0.000  0.000  0.000  0.000  0.000  0.023
tot    0.000  0.000  0.008  0.776  0.000  0.000  0.000  0.018  0.028  0.000  0.000  0.000  0.000  0.000  0.000  0.000  0.831
```

The filled states of r²SCAN, per eV and atom, summed from VASP's projections with a Gaussian of standard deviation 0.15 eV, and the two spectra in barns per eV and atom, are below. Rows with next to no filled states are left out.

| Binding energy (eV) | F s | F p | In s | In p | In d | In f | At 1.5 keV | At 6 keV |
| --- | --- | --- | --- | --- | --- | --- | --- | --- |
| -0.4 | 0.000 | 0.007 | 0.000 | 0.000 | 0.000 | 0.000 | 42.7 | 0.392 |
| -0.2 | 0.000 | 0.191 | 0.000 | 0.000 | 0.010 | 0.001 | 167 | 1.53 |
| 0.0 | 0.000 | 1.317 | 0.000 | 0.001 | 0.064 | 0.008 | 387 | 3.56 |
| 0.2 | 0.001 | 2.587 | 0.001 | 0.004 | 0.119 | 0.019 | 556 | 5.11 |
| 0.4 | 0.001 | 2.095 | 0.001 | 0.008 | 0.081 | 0.021 | 538 | 5.02 |
| 0.6 | 0.002 | 1.488 | 0.002 | 0.014 | 0.044 | 0.020 | 417 | 4.06 |
| 0.8 | 0.003 | 1.142 | 0.003 | 0.016 | 0.034 | 0.016 | 320 | 3.43 |
| 1.0 | 0.004 | 0.846 | 0.007 | 0.018 | 0.027 | 0.010 | 282 | 3.44 |
| 1.2 | 0.007 | 0.982 | 0.012 | 0.028 | 0.034 | 0.010 | 284 | 3.79 |
| 1.4 | 0.007 | 1.020 | 0.008 | 0.035 | 0.039 | 0.010 | 273 | 3.8 |
| 1.6 | 0.004 | 0.593 | 0.003 | 0.030 | 0.026 | 0.006 | 222 | 3.26 |
| 1.8 | 0.003 | 0.353 | 0.003 | 0.029 | 0.019 | 0.003 | 174 | 2.83 |
| 2.0 | 0.003 | 0.336 | 0.004 | 0.035 | 0.019 | 0.003 | 159 | 2.89 |
| 2.2 | 0.003 | 0.383 | 0.005 | 0.047 | 0.019 | 0.005 | 164 | 3.25 |
| 2.4 | 0.003 | 0.440 | 0.005 | 0.063 | 0.015 | 0.007 | 166 | 3.52 |
| 2.6 | 0.002 | 0.450 | 0.005 | 0.071 | 0.009 | 0.008 | 146 | 3.3 |
| 2.8 | 0.001 | 0.274 | 0.005 | 0.045 | 0.004 | 0.005 | 108 | 2.64 |
| 3.0 | 0.001 | 0.127 | 0.010 | 0.019 | 0.002 | 0.002 | 79.6 | 2.24 |
| 3.2 | 0.002 | 0.146 | 0.025 | 0.016 | 0.004 | 0.002 | 78.6 | 2.56 |
| 3.4 | 0.003 | 0.164 | 0.038 | 0.015 | 0.005 | 0.002 | 95.2 | 3.36 |
| 3.6 | 0.004 | 0.201 | 0.058 | 0.014 | 0.007 | 0.002 | 114 | 4.21 |
| 3.8 | 0.005 | 0.208 | 0.070 | 0.012 | 0.008 | 0.002 | 120 | 4.65 |
| 4.0 | 0.004 | 0.180 | 0.067 | 0.009 | 0.006 | 0.002 | 110 | 4.44 |
| 4.2 | 0.002 | 0.142 | 0.056 | 0.006 | 0.003 | 0.001 | 88.8 | 3.8 |
| 4.4 | 0.001 | 0.110 | 0.047 | 0.004 | 0.001 | 0.001 | 66.5 | 3.02 |
| 4.6 | 0.001 | 0.078 | 0.037 | 0.002 | 0.000 | 0.000 | 45.2 | 2.15 |
| 4.8 | 0.000 | 0.036 | 0.018 | 0.001 | 0.000 | 0.000 | 25 | 1.23 |
| 5.0 | 0.000 | 0.007 | 0.003 | 0.000 | 0.000 | 0.000 | 9.98 | 0.501 |
| 9.6 | 0.000 | 0.000 | 0.000 | 0.000 | 0.005 | 0.000 | 167 | 2.13 |
| 9.8 | 0.004 | 0.001 | 0.000 | 0.000 | 0.088 | 0.000 | 651 | 8.3 |
| 10.0 | 0.015 | 0.007 | 0.000 | 0.000 | 0.399 | 0.000 | 1920 | 24.4 |
| 10.2 | 0.023 | 0.018 | 0.001 | 0.001 | 0.960 | 0.000 | 4590 | 58.1 |
| 10.4 | 0.021 | 0.039 | 0.002 | 0.002 | 3.020 | 0.000 | 8030 | 102 |
| 10.6 | 0.016 | 0.056 | 0.002 | 0.002 | 4.228 | 0.000 | 9190 | 116 |
| 10.8 | 0.010 | 0.055 | 0.002 | 0.001 | 1.923 | 0.000 | 6770 | 85.5 |
| 11.0 | 0.005 | 0.046 | 0.001 | 0.001 | 0.822 | 0.000 | 3500 | 44.3 |
| 11.2 | 0.001 | 0.018 | 0.000 | 0.000 | 0.289 | 0.000 | 1420 | 18 |
| 11.4 | 0.000 | 0.002 | 0.000 | 0.000 | 0.031 | 0.000 | 444 | 5.6 |
| 11.6 | 0.000 | 0.000 | 0.000 | 0.000 | 0.001 | 0.000 | 92.9 | 1.17 |
| 20.4 | 0.004 | 0.000 | 0.000 | 0.000 | 0.000 | 0.000 | 220 | 4.64 |
| 20.6 | 0.161 | 0.000 | 0.000 | 0.003 | 0.003 | 0.001 | 899 | 19 |
| 20.8 | 1.359 | 0.002 | 0.002 | 0.023 | 0.031 | 0.010 | 2090 | 44 |
| 21.0 | 2.552 | 0.004 | 0.011 | 0.036 | 0.071 | 0.015 | 2800 | 59.2 |
| 21.2 | 1.459 | 0.003 | 0.021 | 0.014 | 0.037 | 0.006 | 2260 | 48 |
| 21.4 | 0.456 | 0.001 | 0.014 | 0.003 | 0.006 | 0.001 | 1150 | 24.7 |
| 21.6 | 0.075 | 0.000 | 0.003 | 0.000 | 0.000 | 0.000 | 391 | 8.45 |
| 21.8 | 0.004 | 0.000 | 0.000 | 0.000 | 0.000 | 0.000 | 88.8 | 1.94 |

The peaks at 1.5 keV are below. A peak's place in LAK is the energy that has the same share of the electrons above it.

| Phase | Binding energy (eV) | In LAK (eV) | Height (b/eV per atom) | Made of |
| --- | --- | --- | --- | --- |
| InF3 | 0.3 ± <0.1 | 0.3 | 570 | F p 53%, In d 46% |
| InF3 | 3.8 ± 0.1 | 3.7 | 120 | In s 44%, F p 24%, In d 18% |
| InF3 | 10.6 ± 0.1 | 10.7 | 9190 | In d 100% |
| InF3 | 21.0 ± 0.6 | 21.6 | 2800 | F s 94% |

### MgF2, a competing phase

In r²SCAN, on a 9×6×6 mesh, the highest filled level is at -1.1627 eV. The settings and the last cycles are below, and then, as a sample of VASP's projections, those of the highest filled band at the first k-point. The atoms are 4 F, 2 Mg, in that order.

```
ENCUT = 500
ISMEAR = 0
SIGMA = 0.03
METAGGA = R2SCAN
LORBIT = 1
RWIGS = 0.85 1.41

       N       E                     dE             d eps       ncg     rms          rms(c)
DAV:   6    -0.438673280477E+02   -0.63390E-05   -0.16594E-05  2800   0.427E-02    0.485E-03
DAV:   7    -0.438673283033E+02   -0.25561E-06   -0.89227E-07  2256   0.184E-02
   1 F= -.43867328E+02 E0= -.43867328E+02  d E =-.163159E-19

band    16 # energy   -1.16266984 # occ.  2.00000000
ion      s     py     pz     px    dxy    dyz    dz2    dxz  x2-y2    tot
    1  0.000  0.103  0.000  0.103  0.000  0.000  0.000  0.000  0.000  0.205
    2  0.000  0.103  0.000  0.103  0.000  0.000  0.000  0.000  0.000  0.205
    3  0.000  0.103  0.000  0.103  0.000  0.000  0.000  0.000  0.000  0.205
    4  0.000  0.103  0.000  0.103  0.000  0.000  0.000  0.000  0.000  0.205
    5  0.000  0.000  0.000  0.000  0.000  0.000  0.000  0.000  0.000  0.000
    6  0.000  0.000  0.000  0.000  0.000  0.000  0.000  0.000  0.000  0.000
tot    0.000  0.411  0.000  0.411  0.000  0.000  0.000  0.000  0.000  0.821
```

In LAK, on a 9×6×6 mesh, the highest filled level is at -1.1526 eV. The settings and the last cycles are below, and then, as a sample of VASP's projections, those of the highest filled band at the first k-point. The atoms are 4 F, 2 Mg, in that order.

```
ENCUT = 500
ISMEAR = 0
SIGMA = 0.03
METAGGA = LAK
LORBIT = 1
RWIGS = 0.85 1.41

       N       E                     dE             d eps       ncg     rms          rms(c)
DAV:   5    -0.308143554619E+02    0.10666E-03   -0.31052E-04  3856   0.290E-01    0.182E-02
DAV:   6    -0.308143605015E+02   -0.50396E-05   -0.11350E-05  2288   0.503E-02
   1 F= -.30814361E+02 E0= -.30814361E+02  d E =-.146921E-34

band    16 # energy   -1.15263006 # occ.  2.00000000
ion      s     py     pz     px    dxy    dyz    dz2    dxz  x2-y2    tot
    1  0.000  0.103  0.000  0.103  0.000  0.000  0.000  0.000  0.000  0.205
    2  0.000  0.103  0.000  0.103  0.000  0.000  0.000  0.000  0.000  0.205
    3  0.000  0.103  0.000  0.103  0.000  0.000  0.000  0.000  0.000  0.205
    4  0.000  0.103  0.000  0.103  0.000  0.000  0.000  0.000  0.000  0.205
    5  0.000  0.000  0.000  0.000  0.000  0.000  0.000  0.000  0.000  0.000
    6  0.000  0.000  0.000  0.000  0.000  0.000  0.000  0.000  0.000  0.000
tot    0.000  0.410  0.000  0.410  0.000  0.000  0.000  0.000  0.000  0.821
```

The filled states of r²SCAN, per eV and atom, summed from VASP's projections with a Gaussian of standard deviation 0.15 eV, and the two spectra in barns per eV and atom, are below. Rows with next to no filled states are left out.

| Binding energy (eV) | F s | F p | Mg s | Mg p | Mg d | At 1.5 keV | At 6 keV |
| --- | --- | --- | --- | --- | --- | --- | --- |
| -0.2 | 0.000 | 0.008 | 0.000 | 0.000 | 0.000 | 6.76 | 0.0373 |
| 0.0 | 0.000 | 0.073 | 0.000 | 0.000 | 0.000 | 25.6 | 0.141 |
| 0.2 | 0.000 | 0.326 | 0.000 | 0.001 | 0.002 | 68 | 0.377 |
| 0.4 | 0.000 | 0.913 | 0.001 | 0.006 | 0.010 | 127 | 0.706 |
| 0.6 | 0.001 | 1.378 | 0.002 | 0.012 | 0.022 | 168 | 0.942 |
| 0.8 | 0.000 | 1.160 | 0.002 | 0.014 | 0.027 | 174 | 0.977 |
| 1.0 | 0.001 | 0.920 | 0.002 | 0.019 | 0.043 | 172 | 0.98 |
| 1.2 | 0.001 | 1.316 | 0.004 | 0.038 | 0.093 | 187 | 1.08 |
| 1.4 | 0.001 | 1.415 | 0.006 | 0.060 | 0.098 | 193 | 1.13 |
| 1.6 | 0.001 | 1.057 | 0.008 | 0.066 | 0.056 | 172 | 1.06 |
| 1.8 | 0.002 | 0.834 | 0.012 | 0.065 | 0.032 | 146 | 0.953 |
| 2.0 | 0.002 | 0.736 | 0.015 | 0.062 | 0.023 | 128 | 0.897 |
| 2.2 | 0.003 | 0.665 | 0.018 | 0.052 | 0.022 | 117 | 0.869 |
| 2.4 | 0.003 | 0.606 | 0.019 | 0.043 | 0.027 | 108 | 0.845 |
| 2.6 | 0.003 | 0.555 | 0.021 | 0.045 | 0.027 | 103 | 0.837 |
| 2.8 | 0.002 | 0.548 | 0.024 | 0.058 | 0.024 | 101 | 0.879 |
| 3.0 | 0.002 | 0.510 | 0.034 | 0.056 | 0.021 | 103 | 1 |
| 3.2 | 0.002 | 0.488 | 0.061 | 0.045 | 0.019 | 106 | 1.18 |
| 3.4 | 0.002 | 0.493 | 0.079 | 0.042 | 0.016 | 101 | 1.23 |
| 3.6 | 0.002 | 0.343 | 0.063 | 0.027 | 0.010 | 78.7 | 1.01 |
| 3.8 | 0.001 | 0.160 | 0.034 | 0.011 | 0.005 | 47.7 | 0.64 |
| 4.0 | 0.000 | 0.055 | 0.014 | 0.002 | 0.002 | 22.2 | 0.31 |
| 4.2 | 0.000 | 0.012 | 0.003 | 0.000 | 0.001 | 7.88 | 0.114 |
| 4.4 | 0.000 | 0.001 | 0.000 | 0.000 | 0.000 | 2.02 | 0.03 |
| 20.6 | 0.014 | 0.000 | 0.000 | 0.000 | 0.001 | 279 | 5.92 |
| 20.8 | 0.325 | 0.000 | 0.001 | 0.006 | 0.011 | 915 | 19.4 |
| 21.0 | 1.469 | 0.000 | 0.003 | 0.033 | 0.046 | 1750 | 37.2 |
| 21.2 | 1.719 | 0.000 | 0.011 | 0.048 | 0.039 | 2080 | 44.1 |
| 21.4 | 1.092 | 0.000 | 0.021 | 0.033 | 0.014 | 1680 | 35.6 |
| 21.6 | 0.571 | 0.000 | 0.021 | 0.013 | 0.004 | 1020 | 21.7 |
| 21.8 | 0.237 | 0.000 | 0.013 | 0.004 | 0.001 | 497 | 10.6 |
| 22.0 | 0.056 | 0.000 | 0.004 | 0.001 | 0.000 | 188 | 4.01 |
| 22.2 | 0.004 | 0.000 | 0.000 | 0.000 | 0.000 | 51.4 | 1.09 |

The peaks at 1.5 keV are below. A peak's place in LAK is the energy that has the same share of the electrons above it.

| Phase | Binding energy (eV) | In LAK (eV) | Height (b/eV per atom) | Made of |
| --- | --- | --- | --- | --- |
| MgF2 | 1.3 ± <0.1 | 1.3 | 193 | F p 96% |
| MgF2 | 21.2 ± 0.6 | 21.8 | 2080 | F s 100% |

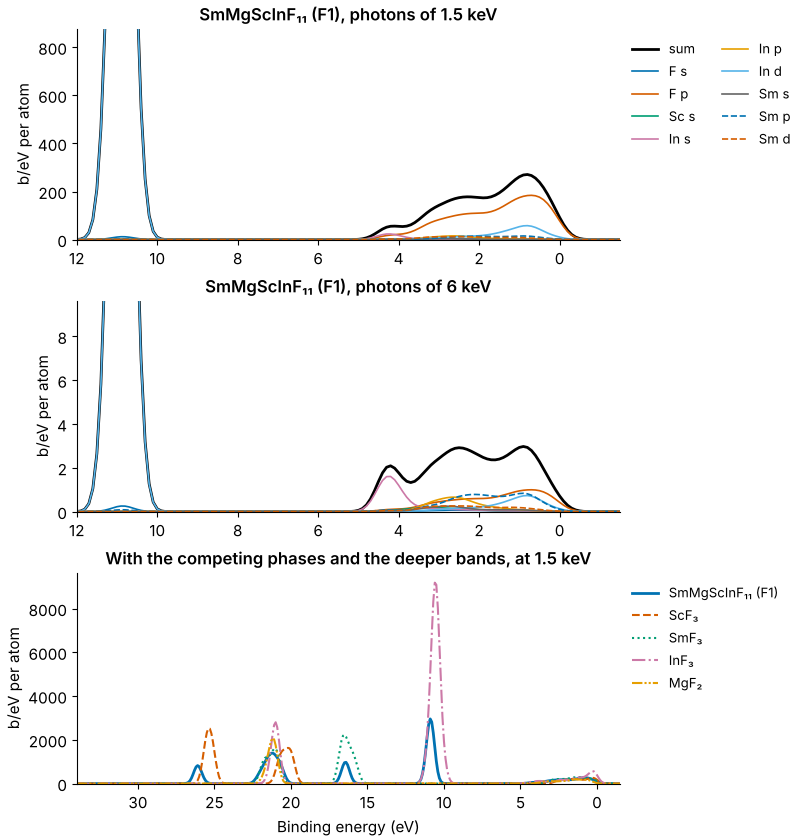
The valence photoemission of SmMgScInF11 (F1) in r²SCAN without spin–orbit coupling, by orbital at two photon energies, and beside its competing phases. Each crystal's energies are counted from its own valence top, or Fermi level if it has no gap, and lines are drawn 0.6 eV wide. The first two panels are scaled to the upper band, so a deeper peak may run off them.


Each is the whole time from the start to the converged result. Like runs can differ several times over from one machine to another.

```
```

